# Simulated properties of TiMn2Se4O2, polymorph S24

The nominal charges in TiMn2Se4O2 are Ti +4, Mn +4, Se -2 and O -2. A structure search gave the polymorphs and their orderings their names. “The learned potential” is the interatomic potential of that search. PET-MAD and PET-OMat are open learned potentials, and are named wherever they're used. Our DFT code, like VASP, is a plane-wave DFT code. These logs supplement a report on the compound, whose other calculations supply the inputs that aren't derived here.

S24, an ordered state, as relaxed in r²SCAN+rVV10 with no U, in fractional coordinates:
P1; a 3.699, b 7.111, c 13.987, α 96.7, β 95.2, γ 90.0
Ti 0.946 0.627 0.570
Ti 0.416 0.909 0.481
Mn 0.115 0.969 0.895
Mn 0.399 0.325 0.432
Mn 0.485 0.216 0.687
Mn 0.853 0.750 0.305
Se 0.621 0.157 0.109
Se 0.624 0.727 0.928
Se 0.346 0.515 0.286
Se 0.994 0.464 0.720
Se 0.638 0.218 0.953
Se 0.572 0.808 0.091
Se 0.996 0.979 0.716
Se 0.350 0.009 0.311
O 0.910 0.828 0.466
O 0.436 0.139 0.540
O 0.444 0.699 0.564
O 0.917 0.425 0.483
Ti has 5 Se/O at 1.74–2.56 Å; Mn has 5 Se/O at 2.07–2.65 Å; Se–Se contacts of 2.29–2.47 Å.
By those neighbours, the Ti polyhedra share corners and edges with one another and form chains; the Mn polyhedra share corners and edges with one another and form sheets. All the bonds between cations and anions together form isolated groups and sheets.

A calculation below may use another cell or other axes, or relax the structure again.

## The Hubbard U of TiMn2Se4O2, polymorph S24

Semilocal functionals spread the electrons of a partly filled d or f shell too far, because each electron partly repels itself. DFT+U adds a penalty on fractional occupations of that shell, and its strength U has to come from somewhere. Here it is calculated in two ways, in VASP 6.6.1 with r²SCAN.

The structure is polymorph S24. These are its lattice vectors in Å, and its atoms with their fractional coordinates:

```
   3.6983   -0.0005    0.0519
   0.0015    7.1103   -0.0861
   1.0770    1.8078   13.8278
1 O 0.0900 0.1719 0.4662
2 O 0.5637 0.8609 0.5396
3 O 0.5562 0.3007 0.5642
4 O 0.0832 0.5753 0.4834
5 Ti 0.0544 0.3733 0.5697
6 Ti 0.5844 0.0906 0.4813
7 Mn 0.8848 0.0313 0.8952
8 Mn 0.6008 0.6750 0.4319
9 Mn 0.5154 0.7842 0.6874
10 Mn 0.1472 0.2501 0.3047
11 Se 0.3786 0.8431 0.1095
12 Se 0.3759 0.2726 0.9276
13 Se 0.6542 0.4847 0.2864
14 Se 0.0056 0.5358 0.7202
15 Se 0.3620 0.7818 0.9529
16 Se 0.4282 0.1921 0.0908
17 Se 0.0038 0.0206 0.7161
18 Se 0.6496 0.9915 0.3105
```

### The U that matches a hybrid functional

A hybrid functional removes part of the same self-interaction error as a U does, with no parameter for each element. So one way to fix U is to ask at which value r²SCAN+U leaves the same moment on the open shell as HSE06 does. That moment measures how far the shell's electrons are shared with its neighbours. All these runs have the cell of 18 atoms, a 4×2×1 k-mesh and a cutoff of 500 eV, so that they can be compared directly. The U has Dudarev's form, in which it stands for U − J. Every run starts from the orbitals at U = 4 eV, directly or through its neighbours in U, and is restarted if it doesn't settle, sometimes from free atoms. The inputs shown are excerpts, and the cycles shown are the last start's last. HSE06 has PRECFOCK = Fast. In the tables of moments, ion 7 is Mn, ion 8 is Mn, ion 9 is Mn, ion 10 is Mn.

#### r²SCAN+U at U = 0 eV

```
DAV:   8    -0.260291050262E+03   -0.23946E-04   -0.30334E-04  4280   0.242E-01    0.303E-02
DAV:   9    -0.260291054846E+03   -0.45836E-05   -0.44505E-05  2592   0.120E-01
   1 F= -.26029105E+03 E0= -.26028354E+03  d E =-.150396E-01  mag=    18.4998

 magnetization (x)
# of ion       s       p       d       f       tot
    7        0.031   0.036   4.072  -0.000   4.139
    8        0.026   0.030   4.208   0.000   4.264
    9        0.031   0.033   3.987   0.000   4.051
   10        0.036   0.031   4.024   0.000   4.091
```

| Spin | Highest filled level (eV) | Lowest empty level (eV) |
| --- | --- | --- |
| 1 | 3.8287 | 3.9027 |
| 2 | 3.2998 | 4.0964 |

The number of filled bands differs between k-points. A band crosses the Fermi level on this mesh, so there is no gap.

#### r²SCAN+U at U = 2 eV

```
DAV:   8    -0.257311418057E+03   -0.36655E-04   -0.36158E-04  4463   0.255E-01    0.289E-02
DAV:   9    -0.257311426525E+03   -0.84680E-05   -0.48260E-05  2664   0.135E-01
   1 F= -.25731143E+03 E0= -.25730435E+03  d E =-.141527E-01  mag=    18.5000

 magnetization (x)
# of ion       s       p       d       f       tot
    7        0.033   0.035   4.216  -0.000   4.284
    8        0.026   0.029   4.306   0.000   4.362
    9        0.032   0.034   4.139   0.000   4.205
   10        0.036   0.031   4.159   0.000   4.227
```

| Spin | Highest filled level (eV) | Lowest empty level (eV) |
| --- | --- | --- |
| 1 | 3.6996 | 3.7825 |
| 2 | 3.2726 | 4.1160 |

The number of filled bands differs between k-points. A band crosses the Fermi level on this mesh, so there is no gap.

#### r²SCAN+U at U = 4 eV

```
ENCUT = 500
LASPH = True
LMAXMIX = 6
EDIFF = 1.8e-05
ISMEAR = 0
SIGMA = 0.1
ISPIN = 2
LDAU = True
LDAUTYPE = 2
LDAUL = -1 -1 2 -1
LDAUU = 0 0 4 0
LDAUJ = 0 0 0 0
METAGGA = R2SCAN
ISTART = 0
ICHARG = 2
```

```
DAV:  18    -0.254699472430E+03    0.47430E-04   -0.62570E-05  2808   0.136E-01    0.140E-02
DAV:  19    -0.254699468465E+03    0.39652E-05   -0.58516E-05  2736   0.837E-02
   1 F= -.25469947E+03 E0= -.25469260E+03  d E =-.137388E-01  mag=    18.4998

 magnetization (x)
# of ion       s       p       d       f       tot
    7        0.033   0.035   4.320  -0.000   4.388
    8        0.026   0.029   4.382   0.000   4.437
    9        0.033   0.034   4.257   0.000   4.323
   10        0.036   0.031   4.266   0.000   4.334
```

| Spin | Highest filled level (eV) | Lowest empty level (eV) |
| --- | --- | --- |
| 1 | 3.6412 | 3.7009 |
| 2 | 3.2596 | 4.1348 |

The number of filled bands differs between k-points. A band crosses the Fermi level on this mesh, so there is no gap.

#### r²SCAN+U at U = 6 eV

```
DAV:  10    -0.252378255221E+03    0.38896E-04   -0.44112E-05  2518   0.992E-02    0.847E-03
DAV:  11    -0.252378253561E+03    0.16604E-05   -0.14467E-05  2288   0.825E-02
   1 F= -.25237825E+03 E0= -.25237112E+03  d E =-.142765E-01  mag=    18.5000

 magnetization (x)
# of ion       s       p       d       f       tot
    7        0.033   0.035   4.397   0.000   4.465
    8        0.026   0.028   4.442   0.000   4.496
    9        0.033   0.033   4.346   0.000   4.412
   10        0.036   0.031   4.350   0.000   4.417
```

| Spin | Highest filled level (eV) | Lowest empty level (eV) |
| --- | --- | --- |
| 1 | 3.6057 | 3.6490 |
| 2 | 3.2638 | 4.1616 |

The number of filled bands differs between k-points. A band crosses the Fermi level on this mesh, so there is no gap.

#### r²SCAN+U at U = 8 eV

```
DAV:  10    -0.250288754912E+03    0.38290E-04   -0.89366E-05  2952   0.132E-01    0.957E-03
DAV:  11    -0.250288749948E+03    0.49646E-05   -0.20706E-05  2320   0.842E-02
   1 F= -.25028875E+03 E0= -.25028114E+03  d E =-.152125E-01  mag=    18.5000

 magnetization (x)
# of ion       s       p       d       f       tot
    7        0.033   0.034   4.457   0.000   4.524
    8        0.026   0.027   4.491   0.000   4.544
    9        0.033   0.033   4.414   0.000   4.480
   10        0.036   0.030   4.416   0.000   4.482
```

| Spin | Highest filled level (eV) | Lowest empty level (eV) |
| --- | --- | --- |
| 1 | 3.5822 | 3.6135 |
| 2 | 3.2739 | 4.1886 |

The number of filled bands differs between k-points. A band crosses the Fermi level on this mesh, so there is no gap.

#### r²SCAN+U at U = 10 eV

```
DAV:  11    -0.248387348999E+03    0.30896E-04   -0.52188E-05  2656   0.131E-01    0.742E-03
DAV:  12    -0.248387354313E+03   -0.53145E-05   -0.12645E-05  2139   0.766E-02
   1 F= -.24838735E+03 E0= -.24837932E+03  d E =-.160778E-01  mag=    18.5000

 magnetization (x)
# of ion       s       p       d       f       tot
    7        0.033   0.034   4.504   0.000   4.571
    8        0.025   0.027   4.532   0.000   4.584
    9        0.033   0.032   4.469   0.000   4.534
   10        0.036   0.030   4.470   0.000   4.535
```

| Spin | Highest filled level (eV) | Lowest empty level (eV) |
| --- | --- | --- |
| 1 | 3.5645 | 3.5863 |
| 2 | 3.2844 | 4.2118 |

The number of filled bands differs between k-points. A band crosses the Fermi level on this mesh, so there is no gap.

#### HSE06

```
ENCUT = 500
LASPH = True
LMAXMIX = 6
EDIFF = 7.2e-05
ISMEAR = 0
SIGMA = 0.1
ISPIN = 2
GGA = PE
LHFCALC = True
HFSCREEN = 0.20787
PRECFOCK = Fast
ISTART = 1
ICHARG = 0
```

```
DAV:   7    -0.167383636705E+03   -0.10192E-03   -0.11685E-03  4264   0.414E-01    0.188E-01
DAV:   8    -0.167383662482E+03   -0.25778E-04   -0.41042E-04  3288   0.424E-01
   1 F= -.16738366E+03 E0= -.16737797E+03  d E =-.113887E-01  mag=    18.5000

 magnetization (x)
# of ion       s       p       d       f       tot
    7        0.025   0.034   4.207  -0.000   4.266
    8        0.021   0.028   4.308   0.000   4.357
    9        0.026   0.033   4.133   0.000   4.192
   10        0.030   0.029   4.151   0.000   4.211
```

| Spin | Highest filled level (eV) | Lowest empty level (eV) |
| --- | --- | --- |
| 1 | 3.5573 | 3.6805 |
| 2 | 3.0160 | 4.0748 |

The number of filled bands differs between k-points. A band crosses the Fermi level on this mesh, so there is no gap.

#### Matching

Every run is a metal, so the gap fixes no U.

Mn's mean moment is 4.1997 μB in HSE06, and 4.0728 and 4.2050 at U = 0 and 2 eV. So U = 0 + 2 × (4.1997 − 4.0728) / (4.2050 − 4.0728) = 1.92 eV. Atom by atom the same working gives 1.87, 2.05, 1.92, 1.88, and those that match have a standard deviation of 0.07 eV. The moment changes by 0.0661 μB per eV there, so its last printed digit is worth 0.02 eV. In quadrature these give ± 0.07 eV, which is numerical only.

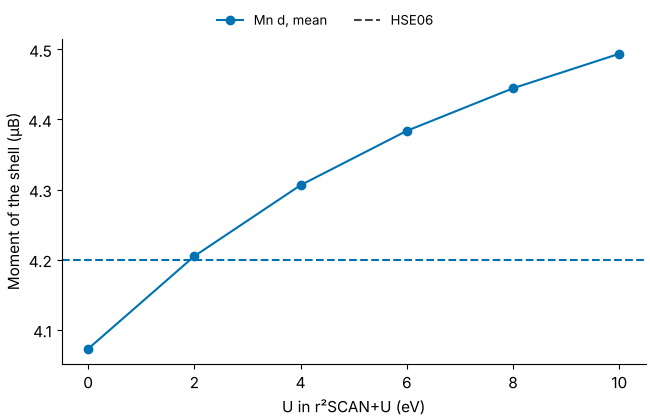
The open shell's moment in r²SCAN+U against U. The dashed lines are HSE06's values on the same cell and k-mesh.

### Linear response

The exact energy is straight between whole numbers of electrons, and a semilocal functional's is curved. DFT+U assumes that the same should hold for one shell. Linear response measures that curvature. The levels of one atom's shell are lowered by a small amount α, and the shell's electrons N are counted. With the density held the answer is χ₀ = dN/dα, which comes from the orbitals mixing anew, and in a metal also from their refilling. Once the density is self-consistent it is χ, which the electrons' repulsion has made smaller. Then U = 1/χ − 1/χ₀. In VASP the shift is LDAUTYPE = 3, whose LDAUU and LDAUJ lower the two spins' levels. It can't be joined with a U, so the state that answers is plain r²SCAN's. A meta-GGA's potential depends on the kinetic-energy density too, so that is held along with the density. The occupation matrices are held with them, which is why the bare count is read from the table of charges. Only the shifted atom's own answer is inverted, and not the matrix over all sites.

#### Mn (atom 8), in a cell of 18 atoms

The cell is the primitive one, which puts the shifted atom's nearest image 3.7 Å away, and the k-mesh is 7×4×2. The shifted atom is made a species of its own, so these outputs number the ions anew, with it as ion 1. Of the other Mn, ion 16 lies 7.39 Å from it, ion 17 lies 3.73 Å from it, ion 18 lies 4.11 Å from it.

The main lines of the ground state's input and its cycles, both from its last start if it needed several, the shell's occupation matrix for each spin, and the charges and moments:

```
ENCUT = 500
LASPH = True
LMAXMIX = 6
EDIFF = 3.6e-07
ISMEAR = 0
SIGMA = 0.1
ISPIN = 2
METAGGA = R2SCAN
LDAU = True
LDAUTYPE = 3
LDAUL = 2 -1 -1 -1 2
LDAUU = 0 0 0 0 0
LDAUJ = 0 0 0 0 0
ISTART = 0
ICHARG = 2
```

```
       N       E                     dE             d eps       ncg     rms          rms(c)
DAV:   1     0.319611529280E+04    0.31961E+04   -0.65898E+04 14704   0.165E+03
DAV:   2     0.428392915996E+03   -0.27677E+04   -0.26475E+04 20465   0.103E+03
DAV:   3    -0.205490887670E+03   -0.63388E+03   -0.58240E+03 24179   0.579E+02
DAV:   4    -0.320712188839E+03   -0.11522E+03   -0.10903E+03 25148   0.325E+02
DAV:   5    -0.339197510362E+03   -0.18485E+02   -0.17699E+02 25200   0.153E+02
DAV:   6    -0.342914957978E+03   -0.37174E+01   -0.35661E+01 25200   0.711E+01    0.470E+01
DAV:   7    -0.262996582754E+03    0.79918E+02   -0.95385E+01 21896   0.132E+02    0.184E+01
DAV:   8    -0.259844612662E+03    0.31520E+01   -0.29379E+01 24728   0.504E+01    0.936E+00
DAV:   9    -0.259982294026E+03   -0.13768E+00   -0.67072E+00 24960   0.243E+01    0.598E+00
DAV:  10    -0.260139605527E+03   -0.15731E+00   -0.16355E+00 24016   0.138E+01    0.376E+00
DAV:  11    -0.260174472245E+03   -0.34867E-01   -0.69768E-01 23664   0.778E+00    0.220E+00
DAV:  12    -0.260205214489E+03   -0.30742E-01   -0.19952E-01 24248   0.537E+00    0.797E-01
DAV:  13    -0.260214509649E+03   -0.92952E-02   -0.48980E-02 24560   0.233E+00    0.466E-01
DAV:  14    -0.260216429674E+03   -0.19200E-02   -0.88109E-03 24848   0.112E+00    0.265E-01
DAV:  15    -0.260217793304E+03   -0.13636E-02   -0.42128E-03 24616   0.583E-01    0.135E-01
DAV:  16    -0.260217741753E+03    0.51552E-04   -0.11069E-03 23192   0.432E-01    0.574E-02
DAV:  17    -0.260217754887E+03   -0.13134E-04   -0.40075E-04 24624   0.215E-01    0.327E-02
DAV:  18    -0.260217755414E+03   -0.52715E-06   -0.74681E-05 24792   0.876E-02    0.166E-02
DAV:  19    -0.260217741652E+03    0.13762E-04   -0.24163E-05 22144   0.430E-02    0.110E-02
DAV:  20    -0.260217743069E+03   -0.14169E-05   -0.13920E-05 22408   0.334E-02    0.637E-03
DAV:  21    -0.260217740545E+03    0.25237E-05   -0.25057E-06 17904   0.210E-02    0.248E-03
DAV:  22    -0.260217738039E+03    0.25068E-05   -0.10222E-06 14464   0.115E-02    0.190E-03
DAV:  23    -0.260217737289E+03    0.74969E-06   -0.31056E-07 11856   0.954E-03    0.852E-04
DAV:  24    -0.260217736414E+03    0.87458E-06   -0.24346E-07 11816   0.826E-03    0.546E-04
DAV:  25    -0.260217736042E+03    0.37250E-06   -0.15582E-07 11584   0.671E-03    0.305E-04
DAV:  26    -0.260217735583E+03    0.45851E-06   -0.12678E-07 11344   0.571E-03    0.268E-04
DAV:  27    -0.260217735411E+03    0.17236E-06   -0.95701E-08 11048   0.532E-03
   1 F= -.26021774E+03 E0= -.26020881E+03  d E =-.178487E-01  mag=    18.3168
```

```
spin component  1
  0.8967  0.0006  0.0003  0.0040 -0.0001
  0.0006  0.8675 -0.0103  0.0007  0.0030
  0.0003 -0.0103  0.8896 -0.0000  0.0006
  0.0040  0.0007 -0.0000  0.8911  0.0001
 -0.0001  0.0030  0.0006  0.0001  0.9027
spin component  2
  0.0302 -0.0012 -0.0005 -0.0089  0.0003
 -0.0012  0.0843  0.0176 -0.0007 -0.0157
 -0.0005  0.0176  0.0312 -0.0003 -0.0152
 -0.0089 -0.0007 -0.0003  0.0321  0.0007
  0.0003 -0.0157 -0.0152  0.0007  0.0523
```

```
 total charge
# of ion       s       p       d       f       tot
    1        2.101   6.067   4.655   0.010  12.833
   16        2.120   6.074   4.656   0.005  12.855
   17        2.120   6.084   4.621   0.007  12.832
   18        2.122   6.079   4.639   0.007  12.847

 magnetization (x)
# of ion       s       p       d       f       tot
    1        0.026   0.030   4.202   0.000   4.257
   16        0.031   0.035   4.072  -0.000   4.138
   17        0.031   0.033   3.962   0.000   4.026
   18        0.036   0.031   3.995   0.000   4.062
```

The two traces add to 4.4476 + 0.2301 = 4.6777 d electrons. The table of charges is a slightly different projection, and has 4.655. A run with the density held has this input, and a self-consistent one ICHARG = 1 in place of 11:

```
ENCUT = 500
LASPH = True
LMAXMIX = 6
EDIFF = 3.6e-07
ISMEAR = 0
SIGMA = 0.1
ISPIN = 2
METAGGA = R2SCAN
LDAU = True
LDAUTYPE = 3
LDAUL = 2 -1 -1 -1 2
LDAUU = 0.1 0.0 0.0 0.0 0.0
LDAUJ = 0.1 0.0 0.0 0.0 0.0
ISTART = 1
ICHARG = 11
```

With the density held, and LDAUU = 0 and LDAUJ = 0, which should give back the ground state:

```
DAV:   5    -0.260217735343E+03   -0.29977E-08   -0.31116E-08  8336   0.266E-03
DAV:   6    -0.260217735346E+03   -0.27067E-08   -0.25401E-08  8240   0.262E-03
   1 F= -.26021774E+03 E0= -.26020881E+03  d E =-.178489E-01  mag=    18.3168

 total charge
# of ion       s       p       d       f       tot
    1        2.101   6.067   4.655   0.010  12.833
   16        2.120   6.074   4.656   0.005  12.855
   17        2.120   6.084   4.621   0.007  12.832
   18        2.122   6.079   4.639   0.007  12.847

 magnetization (x)
# of ion       s       p       d       f       tot
    1        0.026   0.030   4.202   0.000   4.257
   16        0.031   0.035   4.072  -0.000   4.138
   17        0.031   0.033   3.962   0.000   4.026
   18        0.036   0.031   3.995   0.000   4.062
```

With the density held, and LDAUU = 0.1 and LDAUJ = 0.1:

```
DAV:   5    -0.260686305119E+03   -0.56658E-07   -0.56617E-07  9800   0.102E-02
DAV:   6    -0.260686305158E+03   -0.38490E-07   -0.39198E-07  9208   0.709E-03
   1 F= -.26068631E+03 E0= -.26067728E+03  d E =-.180477E-01  mag=    18.3168

 total charge
# of ion       s       p       d       f       tot
    1        2.101   6.067   4.671   0.010  12.849
   16        2.120   6.074   4.656   0.005  12.854
   17        2.120   6.084   4.620   0.007  12.831
   18        2.122   6.079   4.639   0.007  12.847

 magnetization (x)
# of ion       s       p       d       f       tot
    1        0.026   0.030   4.207   0.000   4.262
   16        0.031   0.035   4.072  -0.000   4.138
   17        0.031   0.033   3.961   0.000   4.025
   18        0.036   0.031   3.996   0.000   4.062
```

With the density held, and LDAUU = -0.1 and LDAUJ = -0.1:

```
DAV:   5    -0.259750759586E+03   -0.60070E-07   -0.60547E-07  9720   0.103E-02
DAV:   6    -0.259750759628E+03   -0.42281E-07   -0.42025E-07  9192   0.738E-03
   1 F= -.25975076E+03 E0= -.25974197E+03  d E =-.175818E-01  mag=    18.3168

 total charge
# of ion       s       p       d       f       tot
    1        2.101   6.067   4.639   0.010  12.817
   16        2.120   6.074   4.657   0.005  12.856
   17        2.120   6.084   4.622   0.007  12.833
   18        2.122   6.079   4.640   0.007  12.848

 magnetization (x)
# of ion       s       p       d       f       tot
    1        0.026   0.030   4.196   0.000   4.251
   16        0.031   0.035   4.072  -0.000   4.138
   17        0.031   0.033   3.963   0.000   4.027
   18        0.036   0.031   3.995   0.000   4.062
```

Self-consistent, with LDAUU = 0.1 and LDAUJ = 0.1:

```
DAV:   9    -0.260685800213E+03   -0.50516E-06   -0.12116E-07  8344   0.587E-03    0.382E-04
DAV:  10    -0.260685800500E+03   -0.28729E-06   -0.93992E-08  8231   0.504E-03
   1 F= -.26068580E+03 E0= -.26067687E+03  d E =-.178535E-01  mag=    18.3173

spin component  1
  0.8972  0.0006  0.0003  0.0039 -0.0001
  0.0006  0.8691 -0.0099  0.0006  0.0026
  0.0003 -0.0099  0.8902 -0.0000  0.0004
  0.0039  0.0006 -0.0000  0.8917  0.0001
 -0.0001  0.0026  0.0004  0.0001  0.9032
spin component  2
  0.0305 -0.0012 -0.0005 -0.0089  0.0003
 -0.0012  0.0851  0.0178 -0.0007 -0.0158
 -0.0005  0.0178  0.0315 -0.0003 -0.0153
 -0.0089 -0.0007 -0.0003  0.0324  0.0007
  0.0003 -0.0158 -0.0153  0.0007  0.0528
```

The traces are 4.4514 + 0.2323 = 4.6837.

Self-consistent, with LDAUU = -0.1 and LDAUJ = -0.1:

```
DAV:   9    -0.259750282742E+03    0.39471E-06   -0.12574E-07  8376   0.516E-03    0.352E-04
DAV:  10    -0.259750282387E+03    0.35470E-06   -0.94781E-08  8256   0.558E-03
   1 F= -.25975028E+03 E0= -.25974136E+03  d E =-.178413E-01  mag=    18.3164

spin component  1
  0.8962  0.0006  0.0003  0.0041 -0.0002
  0.0006  0.8659 -0.0106  0.0007  0.0033
  0.0003 -0.0106  0.8890 -0.0000  0.0007
  0.0041  0.0007 -0.0000  0.8905  0.0000
 -0.0002  0.0033  0.0007  0.0000  0.9021
spin component  2
  0.0300 -0.0012 -0.0005 -0.0088  0.0003
 -0.0012  0.0834  0.0175 -0.0007 -0.0156
 -0.0005  0.0175  0.0309 -0.0003 -0.0151
 -0.0088 -0.0007 -0.0003  0.0318  0.0007
  0.0003 -0.0156 -0.0151  0.0007  0.0518
```

The traces are 4.4437 + 0.2279 = 4.6716.

With the density held, and LDAUU = 0.05 and LDAUJ = 0.05:

```
DAV:   5    -0.260451823616E+03   -0.54963E-07   -0.55450E-07  8952   0.897E-03
DAV:   6    -0.260451823659E+03   -0.42288E-07   -0.41996E-07  8392   0.783E-03
   1 F= -.26045182E+03 E0= -.26044285E+03  d E =-.179562E-01  mag=    18.3168

 total charge
# of ion       s       p       d       f       tot
    1        2.101   6.067   4.663   0.010  12.841
   16        2.120   6.074   4.656   0.005  12.855
   17        2.120   6.084   4.620   0.007  12.831
   18        2.122   6.079   4.639   0.007  12.847

 magnetization (x)
# of ion       s       p       d       f       tot
    1        0.026   0.030   4.204   0.000   4.260
   16        0.031   0.035   4.072  -0.000   4.138
   17        0.031   0.033   3.961   0.000   4.026
   18        0.036   0.031   3.995   0.000   4.062
```

With the density held, and LDAUU = -0.05 and LDAUJ = -0.05:

```
DAV:   5    -0.259984045023E+03   -0.55719E-07   -0.55737E-07  8888   0.902E-03
DAV:   6    -0.259984045065E+03   -0.42834E-07   -0.42385E-07  8432   0.786E-03
   1 F= -.25998405E+03 E0= -.25997518E+03  d E =-.177244E-01  mag=    18.3168

 total charge
# of ion       s       p       d       f       tot
    1        2.101   6.067   4.647   0.010  12.825
   16        2.120   6.074   4.656   0.005  12.855
   17        2.120   6.084   4.621   0.007  12.832
   18        2.122   6.079   4.640   0.007  12.848

 magnetization (x)
# of ion       s       p       d       f       tot
    1        0.026   0.030   4.199   0.000   4.255
   16        0.031   0.035   4.072  -0.000   4.138
   17        0.031   0.033   3.962   0.000   4.027
   18        0.036   0.031   3.995   0.000   4.062
```

Self-consistent, with LDAUU = 0.05 and LDAUJ = 0.05:

```
DAV:   9    -0.260451691004E+03   -0.21639E-06   -0.74288E-08  8264   0.419E-03    0.217E-04
DAV:  10    -0.260451691122E+03   -0.11818E-06   -0.58369E-08  8216   0.366E-03
   1 F= -.26045169E+03 E0= -.26044277E+03  d E =-.178514E-01  mag=    18.3171

spin component  1
  0.8970  0.0006  0.0003  0.0039 -0.0001
  0.0006  0.8683 -0.0101  0.0006  0.0028
  0.0003 -0.0101  0.8899 -0.0000  0.0005
  0.0039  0.0006 -0.0000  0.8914  0.0001
 -0.0001  0.0028  0.0005  0.0001  0.9029
spin component  2
  0.0304 -0.0012 -0.0005 -0.0089  0.0003
 -0.0012  0.0847  0.0177 -0.0007 -0.0157
 -0.0005  0.0177  0.0314 -0.0003 -0.0152
 -0.0089 -0.0007 -0.0003  0.0323  0.0007
  0.0003 -0.0157 -0.0152  0.0007  0.0525
```

The traces are 4.4495 + 0.2313 = 4.6808.

Self-consistent, with LDAUU = -0.05 and LDAUJ = -0.05:

```
DAV:   9    -0.259983932190E+03    0.18255E-06   -0.75488E-08  8272   0.406E-03    0.217E-04
DAV:  10    -0.259983932085E+03    0.10547E-06   -0.55473E-08  8208   0.408E-03
   1 F= -.25998393E+03 E0= -.25997501E+03  d E =-.178461E-01  mag=    18.3167

spin component  1
  0.8965  0.0006  0.0003  0.0040 -0.0001
  0.0006  0.8667 -0.0104  0.0007  0.0031
  0.0003 -0.0104  0.8893 -0.0000  0.0006
  0.0040  0.0007 -0.0000  0.8908  0.0001
 -0.0001  0.0031  0.0006  0.0001  0.9024
spin component  2
  0.0301 -0.0012 -0.0005 -0.0088  0.0003
 -0.0012  0.0839  0.0175 -0.0007 -0.0157
 -0.0005  0.0175  0.0311 -0.0003 -0.0151
 -0.0088 -0.0007 -0.0003  0.0320  0.0007
  0.0003 -0.0157 -0.0151  0.0007  0.0520
```

The traces are 4.4457 + 0.2291 = 4.6748.

With the density held, and LDAUU = 0.1 and LDAUJ = -0.1:

```
DAV:   5    -0.260640273200E+03   -0.57073E-07   -0.57015E-07  9728   0.102E-02
DAV:   6    -0.260640273240E+03   -0.39639E-07   -0.39347E-07  9176   0.716E-03
   1 F= -.26064027E+03 E0= -.26063125E+03  d E =-.180544E-01  mag=    18.3168

 total charge
# of ion       s       p       d       f       tot
    1        2.101   6.067   4.661   0.010  12.838
   16        2.120   6.074   4.656   0.005  12.854
   17        2.120   6.084   4.620   0.007  12.831
   18        2.122   6.079   4.640   0.007  12.847

 magnetization (x)
# of ion       s       p       d       f       tot
    1        0.026   0.029   4.217   0.000   4.273
   16        0.031   0.035   4.072  -0.000   4.138
   17        0.031   0.033   3.961   0.000   4.025
   18        0.036   0.031   3.995   0.000   4.062
```

With the density held, and LDAUU = -0.1 and LDAUJ = 0.1:

```
DAV:   5    -0.259796791970E+03   -0.60689E-07   -0.60149E-07  9792   0.103E-02
DAV:   6    -0.259796792012E+03   -0.41691E-07   -0.41875E-07  9224   0.730E-03
   1 F= -.25979679E+03 E0= -.25978800E+03  d E =-.175755E-01  mag=    18.3168

 total charge
# of ion       s       p       d       f       tot
    1        2.101   6.067   4.649   0.010  12.827
   16        2.120   6.074   4.657   0.005  12.856
   17        2.120   6.084   4.622   0.007  12.833
   18        2.122   6.079   4.639   0.007  12.847

 magnetization (x)
# of ion       s       p       d       f       tot
    1        0.026   0.030   4.185   0.000   4.241
   16        0.031   0.035   4.072  -0.000   4.138
   17        0.031   0.033   3.963   0.000   4.027
   18        0.036   0.031   3.996   0.000   4.063
```

Self-consistent, with LDAUU = 0.1 and LDAUJ = -0.1:

```
DAV:   9    -0.260640276875E+03   -0.68223E-07   -0.14068E-07  9584   0.586E-03    0.354E-04
DAV:  10    -0.260640276836E+03    0.38621E-07   -0.95797E-08  9080   0.562E-03
   1 F= -.26064028E+03 E0= -.26063134E+03  d E =-.178709E-01  mag=    18.3181

spin component  1
  0.8978  0.0006  0.0003  0.0038 -0.0001
  0.0006  0.8713 -0.0093  0.0006  0.0020
  0.0003 -0.0093  0.8910 -0.0001  0.0002
  0.0038  0.0006 -0.0001  0.8924  0.0001
 -0.0001  0.0020  0.0002  0.0001  0.9039
spin component  2
  0.0294 -0.0011 -0.0005 -0.0087  0.0003
 -0.0011  0.0814  0.0171 -0.0007 -0.0154
 -0.0005  0.0171  0.0302 -0.0003 -0.0149
 -0.0087 -0.0007 -0.0003  0.0312  0.0007
  0.0003 -0.0154 -0.0149  0.0007  0.0508
```

The traces are 4.4564 + 0.2230 = 4.6794.

Self-consistent, with LDAUU = -0.1 and LDAUJ = 0.1:

```
DAV:   9    -0.259796810255E+03   -0.90986E-08   -0.13207E-07  9552   0.631E-03    0.409E-04
DAV:  10    -0.259796810358E+03   -0.10380E-06   -0.10356E-07  9103   0.537E-03
   1 F= -.25979681E+03 E0= -.25978791E+03  d E =-.178048E-01  mag=    18.3155

spin component  1
  0.8956  0.0007  0.0003  0.0042 -0.0002
  0.0007  0.8634 -0.0113  0.0007  0.0040
  0.0003 -0.0113  0.8883 -0.0000  0.0010
  0.0042  0.0007 -0.0000  0.8899  0.0000
 -0.0002  0.0040  0.0010  0.0000  0.9014
spin component  2
  0.0311 -0.0012 -0.0005 -0.0090  0.0003
 -0.0012  0.0874  0.0182 -0.0007 -0.0160
 -0.0005  0.0182  0.0323 -0.0003 -0.0155
 -0.0090 -0.0007 -0.0003  0.0330  0.0007
  0.0003 -0.0160 -0.0155  0.0007  0.0538
```

The traces are 4.4386 + 0.2376 = 4.6762.

For shifts of ±0.1 eV, χ₀ = (4.671 − 4.639) / 0.2 = 0.16000 and χ = (4.6837 − 4.6716) / 0.2 = 0.06050 electrons per eV. So U = 1/χ − 1/χ₀ = 16.53 − 6.25 = 10.28 eV, which the rounding of the printed numbers leaves uncertain by 0.19.

The energy falls by Nα + χα²/2, so the last cycles' energies give the same quantities by another road: χ₀ = (2 × (-260.2177353) − (-260.6863052) − (-259.7507596)) / 0.1² = 0.15941, and χ = (2 × (-260.2177354) − (-260.6858005) − (-259.7502824)) / 0.1² = 0.06121. From these U = 10.06 eV.

For shifts of ±0.05 eV, χ₀ = (4.663 − 4.647) / 0.1 = 0.16000 and χ = (4.6808 − 4.6748) / 0.1 = 0.06000 electrons per eV. So U = 1/χ − 1/χ₀ = 16.67 − 6.25 = 10.42 eV, which the rounding of the printed numbers leaves uncertain by 0.39.

The energy falls by Nα + χα²/2, so the last cycles' energies give the same quantities by another road: χ₀ = (2 × (-260.2177353) − (-260.4518237) − (-259.9840451)) / 0.05² = 0.15921, and χ = (2 × (-260.2177354) − (-260.4516911) − (-259.9839321)) / 0.05² = 0.06095. From these U = 10.12 eV.

For Hund's J the two spins are counted apart. With the density held they are half the sum and half the difference of the charge and the moment.

| Run | Lowering of ↑ (eV) | Of ↓ (eV) | ↑ electrons | ↓ electrons |
| --- | --- | --- | --- | --- |
| bare | 0.1 | 0.1 | 4.4390 | 0.2320 |
| bare | -0.1 | -0.1 | 4.4175 | 0.2215 |
| bare | 0.1 | -0.1 | 4.4390 | 0.2220 |
| bare | -0.1 | 0.1 | 4.4170 | 0.2320 |
| screened | 0.1 | 0.1 | 4.4514 | 0.2323 |
| screened | -0.1 | -0.1 | 4.4437 | 0.2279 |
| screened | 0.1 | -0.1 | 4.4564 | 0.2230 |
| screened | -0.1 | 0.1 | 4.4386 | 0.2376 |

Half the sum of the two kinds of shift's slopes is the answer to ↑ alone, and half their difference that to ↓ alone. With a row for each spin that answers and a column for each that is shifted, χ₀ = [[0.1087, -0.0013], [0.0012, 0.0513]] and χ = [[0.0638, -0.0253], [-0.0255, 0.0475]]. Then f = χ⁻¹ − χ₀⁻¹ = [[10.73, 10.37], [10.92, 7.23]] eV, and J = (f↑↓ + f↓↑ − f↑↑ − f↓↓) / 4 = 0.83 eV. With no numerical error f↑↓ and f↓↑ would be equal. That formula weighs the two spins equally. Under opposite shifts they really change by a = 0.0890 and b = -0.0730 per eV, and with those weights J = −((f↑↑ − f↓↑)a + (f↑↓ − f↓↓)b) / (2(a − b)) = 0.76 eV. The latter is the one quoted, and moving the printed numbers at random by their rounding moves it by 0.115 eV.

#### Mn (atom 8), in a cell of 72 atoms

The cell is the primitive one repeated 2×2×1, which puts the shifted atom's nearest image 7.4 Å away, and the k-mesh is 4×2×2. The shifted atom is made a species of its own, so these outputs number the ions anew, with it as ion 1. Of the other Mn, ion 58 lies 7.64 Å from it, ion 59 lies 3.73 Å from it, ion 60 lies 4.11 Å from it, ion 61 lies 7.39 Å from it, ion 62 lies 7.11 Å from it, ion 63 lies 6.89 Å from it, ion 64 lies 4.64 Å from it, ion 65 lies 7.74 Å from it, ion 66 lies 3.7 Å from it, ion 67 lies 5.25 Å from it, ion 68 lies 4.12 Å from it, ion 69 lies 7.49 Å from it, ion 70 lies 8.01 Å from it, ion 71 lies 7.82 Å from it, ion 72 lies 4.65 Å from it.

The main lines of the ground state's input and its cycles, both from its last start if it needed several, the shell's occupation matrix for each spin, and the charges and moments:

```
ENCUT = 500
LASPH = True
LMAXMIX = 6
EDIFF = 1.44e-06
ISMEAR = 0
SIGMA = 0.1
ISPIN = 2
METAGGA = R2SCAN
LDAU = True
LDAUTYPE = 3
LDAUL = 2 -1 -1 -1 2
LDAUU = 0 0 0 0 0
LDAUJ = 0 0 0 0 0
ISTART = 0
ICHARG = 2
```

```
       N       E                     dE             d eps       ncg     rms          rms(c)
DAV:   1     0.138995417597E+05    0.13900E+05   -0.25033E+05 23024   0.165E+03
DAV:   2     0.235787982857E+04   -0.11542E+05   -0.11004E+05 31776   0.108E+03
DAV:   3    -0.560698354796E+03   -0.29186E+04   -0.26982E+04 37088   0.644E+02
DAV:   4    -0.119494459465E+04   -0.63425E+03   -0.58369E+03 40048   0.368E+02
DAV:   5    -0.133003261201E+04   -0.13509E+03   -0.12765E+03 40320   0.190E+02
DAV:   6    -0.136234142965E+04   -0.32309E+02   -0.30736E+02 40320   0.113E+02    0.922E+01
DAV:   7    -0.105099033295E+04    0.31135E+03   -0.36327E+02 37672   0.138E+02    0.376E+01
DAV:   8    -0.103811730963E+04    0.12873E+02   -0.13504E+02 40048   0.640E+01    0.191E+01
DAV:   9    -0.103930203444E+04   -0.11847E+01   -0.42503E+01 39864   0.340E+01    0.122E+01
DAV:  10    -0.104039978969E+04   -0.10978E+01   -0.98409E+00 38776   0.206E+01    0.905E+00
DAV:  11    -0.104058441642E+04   -0.18463E+00   -0.36327E+00 37848   0.975E+00    0.524E+00
DAV:  12    -0.104077161226E+04   -0.18720E+00   -0.16455E+00 38224   0.718E+00    0.228E+00
DAV:  13    -0.104082544692E+04   -0.53835E-01   -0.34347E-01 38992   0.424E+00    0.118E+00
DAV:  14    -0.104083979075E+04   -0.14344E-01   -0.11147E-01 39668   0.153E+00    0.696E-01
DAV:  15    -0.104084521757E+04   -0.54268E-02   -0.29880E-02 38792   0.110E+00    0.370E-01
DAV:  16    -0.104084689124E+04   -0.16737E-02   -0.12664E-02 36788   0.723E-01    0.189E-01
DAV:  17    -0.104084695954E+04   -0.68301E-04   -0.33402E-03 39328   0.384E-01    0.125E-01
DAV:  18    -0.104084693820E+04    0.21341E-04   -0.10865E-03 39108   0.168E-01    0.496E-02
DAV:  19    -0.104084696538E+04   -0.27182E-04   -0.35211E-04 39024   0.935E-02    0.346E-02
DAV:  20    -0.104084693131E+04    0.34067E-04   -0.92512E-05 35728   0.591E-02    0.167E-02
DAV:  21    -0.104084691823E+04    0.13085E-04   -0.28184E-05 31904   0.332E-02    0.802E-03
DAV:  22    -0.104084690943E+04    0.87999E-05   -0.65052E-06 22048   0.166E-02    0.438E-03
DAV:  23    -0.104084690696E+04    0.24667E-05   -0.28050E-06 18880   0.146E-02    0.355E-03
DAV:  24    -0.104084690542E+04    0.15390E-05   -0.15460E-06 18088   0.107E-02    0.156E-03
DAV:  25    -0.104084690167E+04    0.37503E-05   -0.11185E-06 18000   0.920E-03    0.102E-03
DAV:  26    -0.104084689864E+04    0.30306E-05   -0.93399E-07 17948   0.865E-03    0.685E-04
DAV:  27    -0.104084689880E+04   -0.15268E-06   -0.74878E-07 17920   0.698E-03
   1 F= -.10408469E+04 E0= -.10408111E+04  d E =-.715496E-01  mag=    73.1750
```

```
spin component  1
  0.8967  0.0006  0.0004  0.0040 -0.0001
  0.0006  0.8687 -0.0098  0.0005  0.0026
  0.0004 -0.0098  0.8899 -0.0001  0.0004
  0.0040  0.0005 -0.0001  0.8906  0.0001
 -0.0001  0.0026  0.0004  0.0001  0.9027
spin component  2
  0.0302 -0.0012 -0.0005 -0.0089  0.0003
 -0.0012  0.0840  0.0176 -0.0007 -0.0157
 -0.0005  0.0176  0.0311 -0.0003 -0.0152
 -0.0089 -0.0007 -0.0003  0.0321  0.0007
  0.0003 -0.0157 -0.0152  0.0007  0.0522
```

```
 total charge
# of ion       s       p       d       f       tot
    1        2.101   6.067   4.656   0.010  12.833
   58        2.120   6.074   4.656   0.005  12.855
   59        2.120   6.084   4.621   0.007  12.832
   60        2.122   6.079   4.639   0.007  12.847
   61        2.120   6.074   4.656   0.005  12.855
   62        2.101   6.067   4.656   0.010  12.833
   63        2.120   6.084   4.621   0.007  12.832
   64        2.122   6.079   4.639   0.007  12.847
   65        2.120   6.074   4.656   0.005  12.855
   66        2.101   6.067   4.656   0.010  12.833
   67        2.120   6.084   4.621   0.007  12.832
   68        2.122   6.079   4.639   0.007  12.847
   69        2.120   6.074   4.656   0.005  12.855
   70        2.101   6.067   4.656   0.010  12.833
   71        2.120   6.084   4.621   0.007  12.832
   72        2.122   6.079   4.639   0.007  12.847

 magnetization (x)
# of ion       s       p       d       f       tot
    1        0.026   0.030   4.203   0.000   4.259
   58        0.031   0.035   4.067  -0.000   4.133
   59        0.031   0.033   3.965   0.000   4.029
   60        0.036   0.031   3.995   0.000   4.062
   61        0.031   0.035   4.067  -0.000   4.133
   62        0.026   0.030   4.203   0.000   4.259
   63        0.031   0.033   3.965   0.000   4.029
   64        0.036   0.031   3.995   0.000   4.062
   65        0.031   0.035   4.067  -0.000   4.133
   66        0.026   0.030   4.203   0.000   4.259
   67        0.031   0.033   3.965   0.000   4.029
   68        0.036   0.031   3.995   0.000   4.062
   69        0.031   0.035   4.067  -0.000   4.133
   70        0.026   0.030   4.203   0.000   4.259
   71        0.031   0.033   3.965   0.000   4.029
   72        0.036   0.031   3.995   0.000   4.062
```

The two traces add to 4.4486 + 0.2296 = 4.6782 d electrons. The table of charges is a slightly different projection, and has 4.656. A run with the density held has this input, and a self-consistent one ICHARG = 1 in place of 11:

```
ENCUT = 500
LASPH = True
LMAXMIX = 6
EDIFF = 1.44e-06
ISMEAR = 0
SIGMA = 0.1
ISPIN = 2
METAGGA = R2SCAN
LDAU = True
LDAUTYPE = 3
LDAUL = 2 -1 -1 -1 2
LDAUU = 0.1 0.0 0.0 0.0 0.0
LDAUJ = 0.1 0.0 0.0 0.0 0.0
ISTART = 1
ICHARG = 11
```

With the density held, and LDAUU = 0 and LDAUJ = 0, which should give back the ground state:

```
DAV:   5    -0.104084690256E+04   -0.10464E-06   -0.10343E-06 15144   0.815E-03
DAV:   6    -0.104084690264E+04   -0.81796E-07   -0.81764E-07 14616   0.732E-03
   1 F= -.10408469E+04 E0= -.10408111E+04  d E =-.715573E-01  mag=    73.1750

 total charge
# of ion       s       p       d       f       tot
    1        2.101   6.067   4.656   0.010  12.833
   58        2.120   6.074   4.656   0.005  12.855
   59        2.120   6.084   4.621   0.007  12.832
   60        2.122   6.079   4.639   0.007  12.847
   61        2.120   6.074   4.656   0.005  12.855
   62        2.101   6.067   4.656   0.010  12.833
   63        2.120   6.084   4.621   0.007  12.832
   64        2.122   6.079   4.639   0.007  12.847
   65        2.120   6.074   4.656   0.005  12.855
   66        2.101   6.067   4.656   0.010  12.833
   67        2.120   6.084   4.621   0.007  12.832
   68        2.122   6.079   4.639   0.007  12.847
   69        2.120   6.074   4.656   0.005  12.855
   70        2.101   6.067   4.656   0.010  12.833
   71        2.120   6.084   4.621   0.007  12.832
   72        2.122   6.079   4.639   0.007  12.847

 magnetization (x)
# of ion       s       p       d       f       tot
    1        0.026   0.030   4.203   0.000   4.259
   58        0.031   0.035   4.067  -0.000   4.133
   59        0.031   0.033   3.965   0.000   4.029
   60        0.036   0.031   3.995   0.000   4.062
   61        0.031   0.035   4.067  -0.000   4.133
   62        0.026   0.030   4.203   0.000   4.259
   63        0.031   0.033   3.965   0.000   4.029
   64        0.036   0.031   3.995   0.000   4.062
   65        0.031   0.035   4.067  -0.000   4.133
   66        0.026   0.030   4.203   0.000   4.259
   67        0.031   0.033   3.965   0.000   4.029
   68        0.036   0.031   3.995   0.000   4.062
   69        0.031   0.035   4.067  -0.000   4.133
   70        0.026   0.030   4.203   0.000   4.259
   71        0.031   0.033   3.965   0.000   4.029
   72        0.036   0.031   3.995   0.000   4.062
```

With the density held, and LDAUU = 0.1 and LDAUJ = 0.1:

```
DAV:   5    -0.104131551498E+04   -0.25511E-06   -0.25507E-06 15632   0.118E-02
DAV:   6    -0.104131551517E+04   -0.19187E-06   -0.19120E-06 15032   0.922E-03
   1 F= -.10413155E+04 E0= -.10412797E+04  d E =-.716730E-01  mag=    73.1750

 total charge
# of ion       s       p       d       f       tot
    1        2.101   6.067   4.671   0.010  12.849
   58        2.120   6.074   4.656   0.005  12.854
   59        2.120   6.084   4.621   0.007  12.832
   60        2.122   6.079   4.639   0.007  12.847
   61        2.120   6.074   4.656   0.005  12.854
   62        2.101   6.067   4.656   0.010  12.833
   63        2.120   6.084   4.621   0.007  12.832
   64        2.122   6.079   4.639   0.007  12.847
   65        2.120   6.074   4.656   0.005  12.854
   66        2.101   6.067   4.656   0.010  12.833
   67        2.120   6.084   4.621   0.007  12.832
   68        2.122   6.079   4.639   0.007  12.847
   69        2.120   6.074   4.656   0.005  12.854
   70        2.101   6.067   4.656   0.010  12.833
   71        2.120   6.084   4.621   0.007  12.832
   72        2.122   6.079   4.639   0.007  12.847

 magnetization (x)
# of ion       s       p       d       f       tot
    1        0.026   0.030   4.208   0.000   4.264
   58        0.031   0.035   4.067  -0.000   4.133
   59        0.031   0.033   3.965   0.000   4.029
   60        0.036   0.031   3.995   0.000   4.062
   61        0.031   0.035   4.067  -0.000   4.133
   62        0.026   0.030   4.203   0.000   4.259
   63        0.031   0.033   3.965   0.000   4.029
   64        0.036   0.031   3.995   0.000   4.062
   65        0.031   0.035   4.067  -0.000   4.133
   66        0.026   0.030   4.203   0.000   4.259
   67        0.031   0.033   3.965   0.000   4.029
   68        0.036   0.031   3.995   0.000   4.062
   69        0.031   0.035   4.067  -0.000   4.133
   70        0.026   0.030   4.203   0.000   4.259
   71        0.031   0.033   3.965   0.000   4.029
   72        0.036   0.031   3.995   0.000   4.062
```

With the density held, and LDAUU = -0.1 and LDAUJ = -0.1:

```
DAV:   5    -0.104037987580E+04   -0.25438E-06   -0.25416E-06 15504   0.118E-02
DAV:   6    -0.104037987599E+04   -0.19128E-06   -0.19070E-06 14968   0.923E-03
   1 F= -.10403799E+04 E0= -.10403441E+04  d E =-.714545E-01  mag=    73.1750

 total charge
# of ion       s       p       d       f       tot
    1        2.101   6.067   4.640   0.010  12.818
   58        2.120   6.074   4.656   0.005  12.855
   59        2.120   6.084   4.621   0.007  12.832
   60        2.122   6.079   4.640   0.007  12.848
   61        2.120   6.074   4.656   0.005  12.855
   62        2.101   6.067   4.656   0.010  12.834
   63        2.120   6.084   4.621   0.007  12.832
   64        2.122   6.079   4.640   0.007  12.847
   65        2.120   6.074   4.656   0.005  12.855
   66        2.101   6.067   4.656   0.010  12.834
   67        2.120   6.084   4.621   0.007  12.832
   68        2.122   6.079   4.640   0.007  12.848
   69        2.120   6.074   4.656   0.005  12.855
   70        2.101   6.067   4.656   0.010  12.834
   71        2.120   6.084   4.621   0.007  12.832
   72        2.122   6.079   4.640   0.007  12.847

 magnetization (x)
# of ion       s       p       d       f       tot
    1        0.026   0.030   4.197   0.000   4.253
   58        0.031   0.035   4.067  -0.000   4.133
   59        0.031   0.033   3.965   0.000   4.029
   60        0.036   0.031   3.995   0.000   4.062
   61        0.031   0.035   4.067  -0.000   4.133
   62        0.026   0.030   4.203   0.000   4.259
   63        0.031   0.033   3.965   0.000   4.029
   64        0.036   0.031   3.995   0.000   4.062
   65        0.031   0.035   4.067  -0.000   4.133
   66        0.026   0.030   4.203   0.000   4.259
   67        0.031   0.033   3.965   0.000   4.029
   68        0.036   0.031   3.995   0.000   4.062
   69        0.031   0.035   4.067  -0.000   4.133
   70        0.026   0.030   4.203   0.000   4.259
   71        0.031   0.033   3.965   0.000   4.029
   72        0.036   0.031   3.995   0.000   4.062
```

Self-consistent, with LDAUU = 0.1 and LDAUJ = 0.1:

```
DAV:   9    -0.104131501010E+04   -0.23301E-06   -0.35519E-07 14928   0.520E-03    0.384E-04
DAV:  10    -0.104131501027E+04   -0.17145E-06   -0.28819E-07 14624   0.386E-03
   1 F= -.10413150E+04 E0= -.10412792E+04  d E =-.715400E-01  mag=    73.1753

spin component  1
  0.8973  0.0005  0.0003  0.0039 -0.0001
  0.0005  0.8702 -0.0095  0.0005  0.0023
  0.0003 -0.0095  0.8905 -0.0001  0.0003
  0.0039  0.0005 -0.0001  0.8913  0.0001
 -0.0001  0.0023  0.0003  0.0001  0.9032
spin component  2
  0.0305 -0.0012 -0.0005 -0.0089  0.0003
 -0.0012  0.0849  0.0177 -0.0007 -0.0157
 -0.0005  0.0177  0.0314 -0.0003 -0.0153
 -0.0089 -0.0007 -0.0003  0.0324  0.0007
  0.0003 -0.0157 -0.0153  0.0007  0.0527
```

The traces are 4.4525 + 0.2319 = 4.6844.

Self-consistent, with LDAUU = -0.1 and LDAUJ = -0.1:

```
DAV:   9    -0.104037939628E+04    0.53347E-06   -0.33611E-07 14904   0.474E-03    0.393E-04
DAV:  10    -0.104037939591E+04    0.37721E-06   -0.26877E-07 14648   0.378E-03
   1 F= -.10403794E+04 E0= -.10403436E+04  d E =-.715615E-01  mag=    73.1747

spin component  1
  0.8962  0.0006  0.0004  0.0041 -0.0001
  0.0006  0.8671 -0.0102  0.0005  0.0030
  0.0004 -0.0102  0.8893 -0.0001  0.0006
  0.0041  0.0005 -0.0001  0.8900  0.0001
 -0.0001  0.0030  0.0006  0.0001  0.9021
spin component  2
  0.0299 -0.0012 -0.0005 -0.0088  0.0003
 -0.0012  0.0832  0.0174 -0.0007 -0.0156
 -0.0005  0.0174  0.0308 -0.0003 -0.0151
 -0.0088 -0.0007 -0.0003  0.0318  0.0007
  0.0003 -0.0156 -0.0151  0.0007  0.0517
```

The traces are 4.4447 + 0.2274 = 4.6721.

With the density held, and LDAUU = 0.1 and LDAUJ = -0.1:

```
DAV:   5    -0.104126958063E+04   -0.25304E-06   -0.25283E-06 15536   0.118E-02
DAV:   6    -0.104126958082E+04   -0.18941E-06   -0.18913E-06 14968   0.918E-03
   1 F= -.10412696E+04 E0= -.10412337E+04  d E =-.716789E-01  mag=    73.1750

 total charge
# of ion       s       p       d       f       tot
    1        2.101   6.067   4.661   0.010  12.838
   58        2.120   6.074   4.656   0.005  12.854
   59        2.120   6.084   4.621   0.007  12.832
   60        2.122   6.079   4.639   0.007  12.847
   61        2.120   6.074   4.656   0.005  12.854
   62        2.101   6.067   4.656   0.010  12.833
   63        2.120   6.084   4.621   0.007  12.832
   64        2.122   6.079   4.639   0.007  12.847
   65        2.120   6.074   4.656   0.005  12.854
   66        2.101   6.067   4.656   0.010  12.833
   67        2.120   6.084   4.621   0.007  12.832
   68        2.122   6.079   4.639   0.007  12.847
   69        2.120   6.074   4.656   0.005  12.854
   70        2.101   6.067   4.656   0.010  12.833
   71        2.120   6.084   4.621   0.007  12.832
   72        2.122   6.079   4.639   0.007  12.847

 magnetization (x)
# of ion       s       p       d       f       tot
    1        0.026   0.029   4.218   0.000   4.274
   58        0.031   0.035   4.067  -0.000   4.133
   59        0.031   0.033   3.965   0.000   4.029
   60        0.036   0.031   3.995   0.000   4.062
   61        0.031   0.035   4.067  -0.000   4.133
   62        0.026   0.030   4.203   0.000   4.259
   63        0.031   0.033   3.965   0.000   4.029
   64        0.036   0.031   3.995   0.000   4.062
   65        0.031   0.035   4.067  -0.000   4.133
   66        0.026   0.030   4.203   0.000   4.259
   67        0.031   0.033   3.965   0.000   4.029
   68        0.036   0.031   3.995   0.000   4.062
   69        0.031   0.035   4.067  -0.000   4.133
   70        0.026   0.030   4.203   0.000   4.259
   71        0.031   0.033   3.965   0.000   4.029
   72        0.036   0.031   3.995   0.000   4.062
```

With the density held, and LDAUU = -0.1 and LDAUJ = 0.1:

```
DAV:   5    -0.104042581024E+04   -0.25712E-06   -0.25640E-06 15600   0.118E-02
DAV:   6    -0.104042581044E+04   -0.19268E-06   -0.19277E-06 15032   0.927E-03
   1 F= -.10404258E+04 E0= -.10403901E+04  d E =-.714486E-01  mag=    73.1750

 total charge
# of ion       s       p       d       f       tot
    1        2.101   6.067   4.650   0.010  12.828
   58        2.120   6.074   4.656   0.005  12.855
   59        2.120   6.084   4.621   0.007  12.832
   60        2.122   6.079   4.639   0.007  12.847
   61        2.120   6.074   4.656   0.005  12.855
   62        2.101   6.067   4.656   0.010  12.834
   63        2.120   6.084   4.621   0.007  12.832
   64        2.122   6.079   4.639   0.007  12.847
   65        2.120   6.074   4.656   0.005  12.855
   66        2.101   6.067   4.656   0.010  12.833
   67        2.120   6.084   4.621   0.007  12.832
   68        2.122   6.079   4.639   0.007  12.847
   69        2.120   6.074   4.656   0.005  12.855
   70        2.101   6.067   4.656   0.010  12.834
   71        2.120   6.084   4.621   0.007  12.832
   72        2.122   6.079   4.639   0.007  12.847

 magnetization (x)
# of ion       s       p       d       f       tot
    1        0.026   0.030   4.187   0.000   4.243
   58        0.031   0.035   4.067  -0.000   4.133
   59        0.031   0.033   3.965   0.000   4.029
   60        0.036   0.031   3.996   0.000   4.062
   61        0.031   0.035   4.067  -0.000   4.133
   62        0.026   0.030   4.203   0.000   4.259
   63        0.031   0.033   3.965   0.000   4.029
   64        0.036   0.031   3.995   0.000   4.062
   65        0.031   0.035   4.067  -0.000   4.133
   66        0.026   0.030   4.203   0.000   4.259
   67        0.031   0.033   3.965   0.000   4.029
   68        0.036   0.031   3.996   0.000   4.062
   69        0.031   0.035   4.067  -0.000   4.133
   70        0.026   0.030   4.203   0.000   4.259
   71        0.031   0.033   3.965   0.000   4.029
   72        0.036   0.031   3.995   0.000   4.062
```

Self-consistent, with LDAUU = 0.1 and LDAUJ = -0.1:

```
DAV:   9    -0.104126958777E+04   -0.12583E-06   -0.48164E-07 15240   0.463E-03    0.606E-04
DAV:  10    -0.104126958781E+04   -0.42113E-07   -0.31364E-07 14880   0.513E-03
   1 F= -.10412696E+04 E0= -.10412338E+04  d E =-.715436E-01  mag=    73.1759

spin component  1
  0.8978  0.0005  0.0003  0.0038 -0.0001
  0.0005  0.8724 -0.0089  0.0004  0.0017
  0.0003 -0.0089  0.8913 -0.0001  0.0000
  0.0038  0.0004 -0.0001  0.8919  0.0001
 -0.0001  0.0017  0.0000  0.0001  0.9039
spin component  2
  0.0294 -0.0011 -0.0005 -0.0087  0.0003
 -0.0011  0.0812  0.0170 -0.0007 -0.0153
 -0.0005  0.0170  0.0301 -0.0003 -0.0149
 -0.0087 -0.0007 -0.0003  0.0312  0.0007
  0.0003 -0.0153 -0.0149  0.0007  0.0507
```

The traces are 4.4573 + 0.2226 = 4.6799.

Self-consistent, with LDAUU = -0.1 and LDAUJ = 0.1:

```
DAV:   9    -0.104042583142E+04    0.23357E-06   -0.44065E-07 15512   0.494E-03    0.661E-04
DAV:  10    -0.104042583133E+04    0.95897E-07   -0.32526E-07 15048   0.522E-03
   1 F= -.10404258E+04 E0= -.10403900E+04  d E =-.715721E-01  mag=    73.1741

spin component  1
  0.8956  0.0006  0.0004  0.0042 -0.0001
  0.0006  0.8646 -0.0109  0.0005  0.0036
  0.0004 -0.0109  0.8885 -0.0001  0.0009
  0.0042  0.0005 -0.0001  0.8893  0.0001
 -0.0001  0.0036  0.0009  0.0001  0.9014
spin component  2
  0.0311 -0.0012 -0.0005 -0.0091  0.0003
 -0.0012  0.0871  0.0181 -0.0007 -0.0160
 -0.0005  0.0181  0.0322 -0.0003 -0.0155
 -0.0091 -0.0007 -0.0003  0.0330  0.0007
  0.0003 -0.0160 -0.0155  0.0007  0.0537
```

The traces are 4.4394 + 0.2371 = 4.6765.

For shifts of ±0.1 eV, χ₀ = (4.671 − 4.640) / 0.2 = 0.15500 and χ = (4.6844 − 4.6721) / 0.2 = 0.06150 electrons per eV. So U = 1/χ − 1/χ₀ = 16.26 − 6.45 = 9.81 eV, which the rounding of the printed numbers leaves uncertain by 0.19.

The energy falls by Nα + χα²/2, so the last cycles' energies give the same quantities by another road: χ₀ = (2 × (-1040.8469026) − (-1041.3155152) − (-1040.3798760)) / 0.1² = 0.15859, and χ = (2 × (-1040.8468988) − (-1041.3150103) − (-1040.3793959)) / 0.1² = 0.06086. From these U = 10.13 eV.

For Hund's J the two spins are counted apart. With the density held they are half the sum and half the difference of the charge and the moment.

| Run | Lowering of ↑ (eV) | Of ↓ (eV) | ↑ electrons | ↓ electrons |
| --- | --- | --- | --- | --- |
| bare | 0.1 | 0.1 | 4.4395 | 0.2315 |
| bare | -0.1 | -0.1 | 4.4185 | 0.2215 |
| bare | 0.1 | -0.1 | 4.4395 | 0.2215 |
| bare | -0.1 | 0.1 | 4.4185 | 0.2315 |
| screened | 0.1 | 0.1 | 4.4525 | 0.2319 |
| screened | -0.1 | -0.1 | 4.4447 | 0.2274 |
| screened | 0.1 | -0.1 | 4.4573 | 0.2226 |
| screened | -0.1 | 0.1 | 4.4394 | 0.2371 |

Half the sum of the two kinds of shift's slopes is the answer to ↑ alone, and half their difference that to ↓ alone. With a row for each spin that answers and a column for each that is shifted, χ₀ = [[0.1050, 0.0000], [0.0000, 0.0500]] and χ = [[0.0642, -0.0253], [-0.0250, 0.0475]]. Then f = χ⁻¹ − χ₀⁻¹ = [[10.10, 10.43], [10.33, 6.54]] eV, and J = (f↑↓ + f↓↑ − f↑↑ − f↓↓) / 4 = 1.03 eV. With no numerical error f↑↓ and f↓↑ would be equal. That formula weighs the two spins equally. Under opposite shifts they really change by a = 0.0895 and b = -0.0725 per eV, and with those weights J = −((f↑↑ − f↓↑)a + (f↑↓ − f↓↓)b) / (2(a − b)) = 0.93 eV. The latter is the one quoted, and moving the printed numbers at random by their rounding moves it by 0.121 eV.

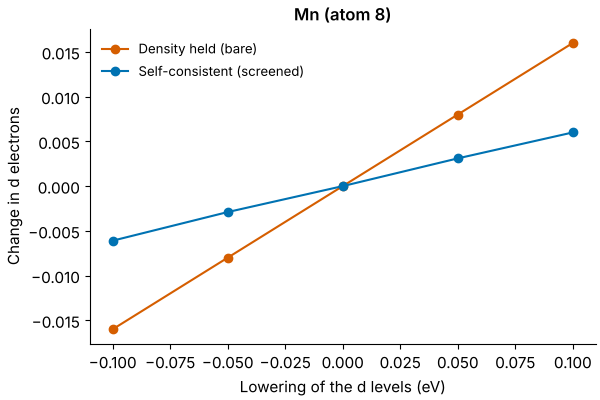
The electrons that one atom's shell gains as its levels are lowered, in the cell of 18 atoms. U is the inverse slope of the screened line less that of the bare one.

#### Results of the linear response

Mn (atom 8) has U = 9.81 eV in the cell of 72 atoms, from the counts. Its errors are 0.19 eV from the printed digits, 0.32 eV from the difference between counts and energies, 0.06 eV from halving the shift (by the energies), 0.47 eV from the change from the smaller cell, or 0.60 eV in quadrature. Its J is 0.93 ± 0.23 eV, with 0.12 from the printed digits, 0.10 from the weighting of the spins, 0.17 from the cell.

### The U that is adopted

All of this crystal's polymorphs share one U for each element, so that their results can be compared. It was fixed on polymorph S24, and is rounded to 0.1 eV. Mn takes the U that matches HSE06's moment, since a d shell's sharing of electrons with its neighbours sets bond lengths and magnetic couplings.

| Element | U (eV) | Fixed by |
| --- | --- | --- |
| Mn | 1.9 | HSE06's moment |


```
```

### Limits

The open shells' moments start parallel. That need not be the lowest spin order, so gaps in another order or on another k-mesh will differ. There is no spin–orbit coupling, and the atoms are held where r²SCAN+rVV10 put them. The runs leave out rVV10. A U belongs to the projectors on which it acts, here those of VASP's Mn_sv_GW, and doesn't carry over to another code or another PAW file. Plain r²SCAN makes this state a metal. The linear response includes the refilling of levels. Only the atoms named were shifted. Any other kind of site may answer differently, which the errors leave out. A matched U is a fit to HSE06, and the linear response's is a curvature of r²SCAN's energy, so the two need not agree, and neither's error covers their difference. The cell's net moment with no U is 18.5 μB with the scan's k-mesh and smearing and 18.317 with the response's, so it isn't converged in those.

## Elastic constants of TiMn2Se4O2, polymorph S24

The elastic tensor says how hard the crystal is to deform in each way, and so whether it is mechanically stable, how stiff a polycrystal or a film of it would be, and how fast sound travels in it. It is found here by straining the cell a little, relaxing the atoms and reading the stress.

### The set-up

The calculations are in VASP, with the projector augmented-wave method, plane waves up to 600 eV and r²SCAN+rVV10 with a Hubbard U of 1.9 eV on Mn's d shell (fitted to HSE06's moment). The cell has 18 atoms, and its k-mesh is 11×6×3, centred on Γ. Since it is treated as a metal, as this cell has no gap at rest in this functional, the levels are filled by linear tetrahedra, without Blöchl's correction and ignoring SIGMA, and the strains are twice the usual ones. Both lessen the swing of the shear constants with the mesh. There is no spin–orbit coupling. Every distorted cell keeps that mesh and the same Fourier grids, of which the finer is 80×144×288, so that the errors of the grids cancel between cells. VASP calculates one fixed geometry at a time, which is called a point, and a quasi-Newton optimiser outside it moves the atoms between points, with a first guess at the curvatures that it corrects as it goes. The U comes from a separate calculation on this compound, and is held fixed as the cell is strained. No error bar here covers its uncertainty. The spins are in the lowest collinear order that was found for this structure. The cell's moment is 0.17 μB, and the moments within the atoms' spheres are 4.03, -4.09, 3.94, -3.94 μB on Mn.

The U and these settings move the minimum a little, so the cell was relaxed again, from where an earlier relaxation had ended, and then the atoms alone. The points' volumes were 370.01, 377.44, 370.45, 370.04, 370.04, 370.04, 370.04, 370.04, 370.04, 370.04, 370.04, 370.04, 370.04 and 370.04 Å³. The second is a deliberate change, which tests the stress against the energy. A soft crystal's stress depends strongly on where its atoms sit, so the limit on forces is 3 meV/Å, or 6 after eight points. VASP's input for the last of these points was:

```
ENCUT = 600
PREC = Normal
LASPH = True
GGA_COMPAT = False
LMAXMIX = 6
LREAL = False
ISIF = 2
ALGO = Normal
EDIFF = 9e-07
NELM = 100
NELMIN = 14
NBANDS = 95
ISMEAR = -4
SIGMA = 0.03
NGXF = 80
NGYF = 144
NGZF = 288
NGX = 24
NGY = 48
NGZ = 90
AMIX = 0.2
AMIX_MAG = 0.6
BMIX_MAG = 0.3
AMIN = 0.03
ISPIN = 2
MAGMOM = 0.0 0.0 0.0 0.0 0.0 0.0 4.118 -4.253 4.029 -4.058 0.0 0.0 0.0 0.0 0.0 0.0 0.0 0.0
LDAU = True
LDAUTYPE = 2
LDAUL = -1 -1 2 -1
LDAUU = 0.0 0.0 1.9 0.0
LDAUJ = 0 0 0 0
METAGGA = R2SCAN
LUSE_VDW = True
IVDW_NL = 2
BPARAM = 11.95
CPARAM = 0.0093
```

The run was last resumed at point 5, which starts the electrons afresh. There they settled in these cycles, whose columns are the step, the energy in eV, its change, the change of the band energy, the number of evaluations, and the residuals of the orbitals and of the density:

```
DAV:   1     0.317868915925E+04    0.31787E+04   -0.74515E+04 48405   0.191E+03
DAV:   2     0.294243482199E+03   -0.28844E+04   -0.27485E+04 73845   0.104E+03
DAV:   3    -0.262434526103E+03   -0.55668E+03   -0.52874E+03 83940   0.533E+02
DAV:   4    -0.325938523314E+03   -0.63504E+02   -0.61401E+02 83310   0.156E+02
DAV:   5    -0.333071178537E+03   -0.71327E+01   -0.69026E+01 79500   0.498E+01
DAV:   6    -0.334372093766E+03   -0.13009E+01   -0.12592E+01 82005   0.212E+01    0.420E+01
DAV:   7    -0.254147424473E+03    0.80225E+02   -0.11799E+02 69360   0.140E+02    0.207E+01
DAV:   8    -0.252624200726E+03    0.15232E+01   -0.24919E+01 82395   0.453E+01    0.113E+01
DAV:   9    -0.252924498444E+03   -0.30030E+00   -0.54790E+00 82455   0.182E+01    0.621E+00
DAV:  10    -0.253091418307E+03   -0.16692E+00   -0.18621E+00 78000   0.112E+01    0.302E+00
DAV:  11    -0.253120634949E+03   -0.29217E-01   -0.54758E-01 83820   0.465E+00    0.222E+00
DAV:  12    -0.253148139899E+03   -0.27505E-01   -0.16486E-01 78000   0.528E+00    0.689E-01
DAV:  13    -0.253152852134E+03   -0.47122E-02   -0.30943E-02 79875   0.154E+00    0.439E-01
DAV:  14    -0.253154227483E+03   -0.13753E-02   -0.14099E-02 79875   0.155E+00    0.212E-01
DAV:  15    -0.253154748752E+03   -0.52127E-03   -0.28778E-03 76950   0.396E-01    0.144E-01
DAV:  16    -0.253154713491E+03    0.35262E-04   -0.91743E-04 81570   0.495E-01    0.678E-02
DAV:  17    -0.253154639316E+03    0.74175E-04   -0.36033E-04 80100   0.152E-01    0.383E-02
DAV:  18    -0.253154615656E+03    0.23659E-04   -0.12896E-04 80385   0.107E-01    0.179E-02
DAV:  19    -0.253154621396E+03   -0.57395E-05   -0.24093E-05 69360   0.499E-02    0.104E-02
DAV:  20    -0.253154624640E+03   -0.32444E-05   -0.14449E-05 72060   0.322E-02    0.568E-03
DAV:  21    -0.253154626310E+03   -0.16696E-05   -0.12854E-06 41040   0.207E-02    0.277E-03
DAV:  22    -0.253154630191E+03   -0.38813E-05   -0.91088E-07 39780   0.166E-02    0.121E-03
DAV:  23    -0.253154630976E+03   -0.78525E-06   -0.53516E-07 39000   0.134E-02
```

For each point the next listing has VASP's last cycle, its energy in eV and its stress, and then the largest force. The stress is in kbar, in the order xx, yy, zz, xy, yz, zx, and is positive in compression. Below, stresses are multiplied by −0.1, to be in GPa and positive in tension, and are put in the order xx, yy, zz, yz, xz, xy.

```
point 1
DAV:  31    -0.253153195957E+03   -0.76595E-06   -0.82122E-06 34704   0.188E-02
   1 F= -.25315320E+03 E0= -.25315320E+03  d E =0.000000E+00  mag=    -0.1834
  in kB      -4.63296    -5.66640    -5.09821     0.07131    -0.24768    -0.14061
  largest force 50.5 meV/Å
point 2
DAV:  16    -0.253137029584E+03   -0.22395E-06   -0.70996E-06 38600   0.293E-02
   1 F= -.25313703E+03 E0= -.25313703E+03  d E =0.000000E+00  mag=    -0.1680
  in kB      -9.23549   -11.43939   -10.83070     0.08045    -0.35852    -0.37958
  largest force 71.7 meV/Å
point 3
DAV:  18    -0.253154338882E+03   -0.71531E-06   -0.21374E-06 34344   0.183E-02
   1 F= -.25315434E+03 E0= -.25315434E+03  d E =0.000000E+00  mag=    -0.1663
  in kB      -5.85036    -5.31178    -5.64982    -0.02774    -0.07083     0.08853
  largest force 22.8 meV/Å
point 4
DAV:  13    -0.253154630638E+03   -0.26483E-06   -0.12355E-06 33688   0.173E-02
   1 F= -.25315463E+03 E0= -.25315463E+03  d E =0.000000E+00  mag=    -0.1625
  in kB      -5.14393    -5.05234    -5.20963    -0.01723     0.02251    -0.06111
  largest force 13.9 meV/Å
point 5
DAV:  23    -0.253154630976E+03   -0.78525E-06   -0.53516E-07 39000   0.134E-02
   1 F= -.25315463E+03 E0= -.25315463E+03  d E =0.000000E+00  mag=    -0.1625
  in kB      -5.13549    -5.00936    -5.19334    -0.02267     0.02249    -0.05674
  largest force 12.3 meV/Å
point 6
DAV:  11    -0.253154115657E+03   -0.43212E-06   -0.33402E-07 38550   0.123E-02
   1 F= -.25315412E+03 E0= -.25315412E+03  d E =0.000000E+00  mag=    -0.1733
  in kB      -5.11004    -5.17486    -5.79448     0.05090     0.08771     0.14758
  largest force 35.2 meV/Å
point 7
DAV:  12    -0.253154732011E+03    0.44785E-06   -0.54575E-07 31755   0.112E-02
   1 F= -.25315473E+03 E0= -.25315473E+03  d E =0.000000E+00  mag=    -0.1678
  in kB      -5.13132    -5.06788    -5.25430     0.02598    -0.03737    -0.05542
  largest force 7.6 meV/Å
point 8
DAV:  11    -0.253154497577E+03    0.27969E-06   -0.45659E-07 36585   0.147E-02
   1 F= -.25315450E+03 E0= -.25315450E+03  d E =0.000000E+00  mag=    -0.1738
  in kB      -5.20008    -5.26048    -5.70497     0.09833     0.00556     0.06066
  largest force 14.8 meV/Å
point 9
DAV:  14    -0.253154726086E+03    0.45227E-07   -0.20469E-07 30000   0.721E-03
   1 F= -.25315473E+03 E0= -.25315473E+03  d E =0.000000E+00  mag=    -0.1676
  in kB      -5.16325    -5.12200    -5.40821     0.03883    -0.01203    -0.01425
  largest force 3.2 meV/Å
point 10
DAV:  14    -0.253154705589E+03   -0.15436E-07   -0.14924E-07 29910   0.541E-03
   1 F= -.25315471E+03 E0= -.25315471E+03  d E =0.000000E+00  mag=    -0.1683
  in kB      -5.20893    -5.18153    -5.51431     0.03456     0.00091    -0.02074
  largest force 7.0 meV/Å
point 11
DAV:  14    -0.253154725215E+03   -0.75961E-08   -0.90257E-08 29505   0.522E-03
   1 F= -.25315473E+03 E0= -.25315473E+03  d E =0.000000E+00  mag=    -0.1678
  in kB      -5.16806    -5.13193    -5.42876     0.04165    -0.01354    -0.01348
  largest force 3.0 meV/Å
point 12
DAV:  14    -0.253154729844E+03    0.28569E-07   -0.78900E-08 27480   0.478E-03
   1 F= -.25315473E+03 E0= -.25315473E+03  d E =0.000000E+00  mag=    -0.1676
  in kB      -5.17074    -5.12630    -5.43348     0.03120     0.00541    -0.02603
  largest force 3.1 meV/Å
point 13
DAV:  14    -0.253154731408E+03   -0.11722E-07   -0.74148E-08 27435   0.478E-03
   1 F= -.25315473E+03 E0= -.25315473E+03  d E =0.000000E+00  mag=    -0.1675
  in kB      -5.16657    -5.12744    -5.43754     0.03233    -0.00715    -0.02226
  largest force 2.9 meV/Å
point 14
DAV:  14    -0.253154731476E+03    0.75452E-08   -0.12121E-08 24405   0.207E-03
   1 F= -.25315473E+03 E0= -.25315473E+03  d E =0.000000E+00  mag=    -0.1675
  in kB      -5.16871    -5.12978    -5.43885     0.03272    -0.00779    -0.02238
  largest force 1.3 meV/Å
```

The last point's cell, and its atoms' positions in Å and forces in eV/Å, follow. The atoms are in the order 4 O, 2 Ti, 4 Mn and 8 Se.

```
  volume of cell :      370.04
      direct lattice vectors                 reciprocal lattice vectors
    -3.713170700 -0.002075300 -0.008359700    -0.269257469 -0.000194788 -0.024002307
    -0.003685300 -7.138223900  0.099271200     0.000120007 -0.140347694 -0.018462759
    -1.245208200 -1.840617400 13.983661700    -0.000161819  0.000996224  0.071628747

 POSITION                                       TOTAL-FORCE (eV/Angst)
 -----------------------------------------------------------------------------------
     -0.90839     -2.06492      6.54293        -0.000148      0.000348      0.000411
     -2.76597     -7.11398      7.62442         0.000075      0.000610      0.000118
     -2.76767     -3.13149      7.89685        -0.000165      0.000238      0.000481
     -0.90804     -4.96154      6.82871         0.000138      0.000281     -0.000167
     -0.91167     -3.64698      7.99202         0.000129     -0.000659      0.000214
     -2.76386     -1.51654      6.73893         0.000136     -0.000652     -0.000055
     -4.43314     -1.89722     12.47860        -0.000471      0.000489      0.000433
     -2.76271     -5.61085      6.10798         0.000375     -0.000429     -0.001194
     -2.77598     -6.76956      9.68054         0.000082     -0.000277     -0.000025
     -0.91076     -2.40892      4.30388         0.000308     -0.000123      0.000526
     -1.57866     -6.35514      1.66113         0.000288      0.000201     -0.000067
     -2.57110     -3.72349     12.93360        -0.000180     -0.000173      0.000234
     -2.76804     -4.06584      4.02841         0.000005     -0.000196     -0.000427
     -0.92672     -5.00272     10.09593        -0.000063      0.000097     -0.000023
     -2.58636     -7.36221     13.52802        -0.000269     -0.000121      0.000076
     -1.63541     -1.63309      1.22346         0.000044     -0.000231     -0.000239
     -0.91070     -1.38173     10.01292        -0.000160      0.000316     -0.000305
     -2.78323     -7.71001      4.45221        -0.000125      0.000278      0.000009
 -----------------------------------------------------------------------------------
    total drift:                               -0.002600      0.003164     -0.007237
```

This is the unstrained structure of polymorph S24. Reduced by its symmetry, with the conventional cell in Å and degrees and one atom of each site, it is:

```
P1; a 3.713, b 7.139, c 14.159, α 81.7, β 85.1, γ 89.9
Ti 0.054 0.364 0.569
Ti 0.583 0.088 0.482
Mn 0.895 0.035 0.893
Mn 0.598 0.674 0.432
Mn 0.516 0.771 0.687
Mn 0.142 0.259 0.306
Se 0.386 0.861 0.113
Se 0.383 0.283 0.923
Se 0.649 0.496 0.285
Se 0.008 0.516 0.718
Se 0.373 0.783 0.962
Se 0.411 0.206 0.086
Se 0.005 0.009 0.716
Se 0.644 0.000 0.312
O 0.088 0.169 0.467
O 0.563 0.857 0.539
O 0.556 0.293 0.563
O 0.082 0.570 0.484
Ti has 5 Se/O at 1.73–2.57 Å; Mn has 5 Se/O at 2.08–2.67 Å; Se–Se contacts of 2.29–2.44 Å.
```

Tensors and directions refer to the frame that has x along a. In it the conventional cell's vectors, in Å, are:

```
a = -3.7132 -0.0021 -0.0084
b = -0.0037 -7.1382 0.0993
c = -1.2452 -1.8406 13.9837
```

### The strained cells

Hooke's law in Voigt's notation is σ = C ε, where the indices 1 to 6 stand for xx, yy, zz, yz, xz and xy, and a shear is the engineering strain, twice the tensor's entry. The symmetry of this cell leaves 21 independent constants. Each strain gives six stresses, and 6 strains fix them all. Each is taken with both signs, and half the difference of the two stresses is used, which cancels the stress at rest and the term of second order. In each run the first point has the atoms carried along by the strain, and the later ones relax them at a fixed cell. The last geometry is calculated again, from its own orbitals, since the stress settles later than the energy. The forces' change between such repeats is their noise, and can take them a little over the limit.

Strain 1 is ε₄ = 3%.

```
point 1
DAV:  23    -0.253102976006E+03   -0.60881E-06   -0.51007E-07 38910   0.139E-02
   1 F= -.25310298E+03 E0= -.25310298E+03  d E =0.000000E+00  mag=    -0.1484
  in kB      -4.74264    -6.74248    -3.34896     0.62047   -14.91344    -0.23010
  largest force 790.1 meV/Å
point 2
DAV:  14    -0.253147322425E+03   -0.85595E-06   -0.43758E-07 38850   0.130E-02
   1 F= -.25314732E+03 E0= -.25314732E+03  d E =0.000000E+00  mag=    -0.1976
  in kB      -5.33228    -3.58954    -6.64251    -0.23520    -1.12269     0.44345
  largest force 87.9 meV/Å
point 3
DAV:  13    -0.253143289383E+03   -0.76777E-06   -0.41762E-07 39000   0.126E-02
   1 F= -.25314329E+03 E0= -.25314329E+03  d E =0.000000E+00  mag=    -0.1715
  in kB      -5.55774    -4.08780    -5.20397     0.11884    -0.38393    -0.50222
  largest force 87.0 meV/Å
point 4
DAV:  12    -0.253149724776E+03   -0.17461E-06   -0.64803E-07 40140   0.941E-03
   1 F= -.25314972E+03 E0= -.25314972E+03  d E =0.000000E+00  mag=    -0.1868
  in kB      -5.38383    -4.44161    -5.91869     0.03110    -1.49903     0.15311
  largest force 31.9 meV/Å
point 5
DAV:  14    -0.253149851003E+03   -0.52820E-07   -0.20182E-07 30000   0.671E-03
   1 F= -.25314985E+03 E0= -.25314985E+03  d E =0.000000E+00  mag=    -0.1851
  in kB      -5.41132    -4.37777    -6.29236    -0.04599    -1.31793     0.25196
  largest force 9.8 meV/Å
point 6
DAV:  14    -0.253149868025E+03    0.67630E-08   -0.77811E-08 30000   0.495E-03
   1 F= -.25314987E+03 E0= -.25314987E+03  d E =0.000000E+00  mag=    -0.1868
  in kB      -5.38119    -4.38780    -6.21702    -0.04997    -1.29087     0.22431
  largest force 5.8 meV/Å
point 7
DAV:  14    -0.253149899052E+03   -0.76470E-08   -0.11615E-07 29895   0.524E-03
   1 F= -.25314990E+03 E0= -.25314990E+03  d E =0.000000E+00  mag=    -0.1866
  in kB      -5.38597    -4.38460    -6.18713    -0.04072    -1.30790     0.28233
  largest force 4.5 meV/Å
point 8
DAV:  14    -0.253149886988E+03   -0.17779E-07   -0.87789E-08 29775   0.472E-03
   1 F= -.25314989E+03 E0= -.25314989E+03  d E =0.000000E+00  mag=    -0.1862
  in kB      -5.42059    -4.40900    -6.26328    -0.04487    -1.30614     0.25496
  largest force 4.0 meV/Å
point 9
DAV:  14    -0.253149898270E+03   -0.10717E-07   -0.87242E-08 29550   0.532E-03
   1 F= -.25314990E+03 E0= -.25314990E+03  d E =0.000000E+00  mag=    -0.1859
  in kB      -5.39937    -4.38448    -6.25127    -0.04415    -1.30439     0.25096
  largest force 3.1 meV/Å
point 10
DAV:  14    -0.253149898308E+03   -0.36671E-08   -0.13557E-08 25080   0.209E-03
   1 F= -.25314990E+03 E0= -.25314990E+03  d E =0.000000E+00  mag=    -0.1859
  in kB      -5.40027    -4.38514    -6.25184    -0.04393    -1.30428     0.25117
  largest force 2.7 meV/Å
```

The last point's cell, positions and forces are:

```
  volume of cell :      369.96
      direct lattice vectors                 reciprocal lattice vectors
    -3.713170700 -0.002200700 -0.008390800    -0.269257469  0.000165284 -0.024004786
    -0.003685300 -7.136734800 -0.007802200     0.000120007 -0.140102276 -0.016361225
    -1.245208200 -1.630862500 13.956052400    -0.000161819 -0.000078225  0.071629921

 POSITION                                       TOTAL-FORCE (eV/Angst)
 -----------------------------------------------------------------------------------
     -0.90982     -1.96845      6.51387         0.000021     -0.000483     -0.000886
     -2.76772     -7.02545      7.51417        -0.000337     -0.000531     -0.000013
     -2.76927     -3.04983      7.85519        -0.000100     -0.000025     -0.000345
     -0.90882     -4.86668      6.76479        -0.000493      0.000177      0.001255
     -0.91318     -3.56637      7.94317         0.000086     -0.000333     -0.000260
     -2.76526     -1.42063      6.71689         0.000213     -0.000044     -0.000212
     -4.41686     -1.71929     12.45428         0.000892     -0.001444      0.000886
     -2.76309     -5.50490      6.02607        -0.000418      0.000359      0.000778
     -2.78100     -6.69115      9.57269        -0.000467      0.000181     -0.000827
     -0.91017     -2.28865      4.26178         0.000037      0.000314      0.000513
     -1.56964     -6.24902      1.50799        -0.002504     -0.000471     -0.000905
     -2.56254     -3.51714     12.95954        -0.000647     -0.000038      0.000184
     -2.76820     -3.94645      3.96643         0.000048      0.000046      0.000549
     -0.93165     -4.93602     10.04242        -0.000055      0.000302      0.000130
     -2.56529     -7.14831     13.31379         0.002092      0.000485     -0.000153
     -1.66700     -1.54791      1.25935         0.001695      0.000986     -0.000854
     -0.91497     -1.31312      9.97621         0.000144      0.000042     -0.000198
     -2.78391     -7.58490      4.33654        -0.000207      0.000476      0.000357
 -----------------------------------------------------------------------------------
    total drift:                                0.006840      0.005328     -0.013463
```

Strain 1 reversed is ε₄ = −3%.

```
point 1
DAV:  24    -0.253103228328E+03    0.34717E-06   -0.39420E-07 39000   0.108E-02
   1 F= -.25310323E+03 E0= -.25310323E+03  d E =0.000000E+00  mag=    -0.1847
  in kB      -5.11747    -1.85851    -5.70795    -0.53115    14.88138     0.08976
  largest force 875.4 meV/Å
point 2
DAV:  14    -0.253143492688E+03   -0.82812E-06   -0.56541E-07 38970   0.135E-02
   1 F= -.25314349E+03 E0= -.25314349E+03  d E =0.000000E+00  mag=    -0.1376
  in kB      -4.48348    -5.62903    -2.42004     0.26795     0.54399    -1.04006
  largest force 80.7 meV/Å
point 3
DAV:  12    -0.253143796046E+03   -0.34365E-06   -0.83785E-07 40485   0.125E-02
   1 F= -.25314380E+03 E0= -.25314380E+03  d E =0.000000E+00  mag=    -0.1444
  in kB      -4.81669    -6.08344    -5.61736     0.30055     0.59803     0.58814
  largest force 92.8 meV/Å
point 4
DAV:  11    -0.253147072999E+03    0.15429E-06   -0.48619E-07 39165   0.142E-02
   1 F= -.25314707E+03 E0= -.25314707E+03  d E =0.000000E+00  mag=    -0.1356
  in kB      -4.87994    -5.94833    -4.71634    -0.00317     1.83930    -0.55994
  largest force 61.5 meV/Å
point 5
DAV:  14    -0.253142210017E+03   -0.42530E-06   -0.19954E-07 36105   0.807E-03
   1 F= -.25314221E+03 E0= -.25314221E+03  d E =0.000000E+00  mag=    -0.1374
  in kB      -4.88312    -6.24403    -3.75998     0.23939     2.26710    -0.67603
  largest force 117.5 meV/Å
point 6
DAV:  14    -0.253149090369E+03    0.11032E-06   -0.19239E-07 35100   0.794E-03
   1 F= -.25314909E+03 E0= -.25314909E+03  d E =0.000000E+00  mag=    -0.1419
  in kB      -4.76814    -6.11625    -4.68905     0.07380     1.67844    -0.36073
  largest force 20.3 meV/Å
point 7
DAV:  14    -0.253149193977E+03   -0.97163E-07   -0.22285E-07 30000   0.731E-03
   1 F= -.25314919E+03 E0= -.25314919E+03  d E =0.000000E+00  mag=    -0.1366
  in kB      -4.88977    -6.09447    -4.92923     0.14248     1.67145    -0.21563
  largest force 12.1 meV/Å
point 8
DAV:  14    -0.253149226479E+03   -0.10928E-07   -0.10103E-07 30000   0.479E-03
   1 F= -.25314923E+03 E0= -.25314923E+03  d E =0.000000E+00  mag=    -0.1398
  in kB      -4.87893    -6.25803    -4.97596     0.14963     1.68728    -0.19861
  largest force 6.2 meV/Å
point 9
DAV:  14    -0.253149247116E+03    0.16800E-07   -0.14239E-07 30000   0.532E-03
   1 F= -.25314925E+03 E0= -.25314925E+03  d E =0.000000E+00  mag=    -0.1401
  in kB      -4.80790    -6.16766    -4.86905     0.15393     1.65641    -0.22951
  largest force 8.0 meV/Å
point 10
DAV:  14    -0.253149252007E+03   -0.24502E-07   -0.95890E-08 29895   0.533E-03
   1 F= -.25314925E+03 E0= -.25314925E+03  d E =0.000000E+00  mag=    -0.1393
  in kB      -4.85760    -6.16745    -4.92418     0.15706     1.69962    -0.22290
  largest force 4.3 meV/Å
point 11
DAV:  14    -0.253149252105E+03   -0.22665E-08   -0.11118E-08 24735   0.201E-03
   1 F= -.25314925E+03 E0= -.25314925E+03  d E =0.000000E+00  mag=    -0.1393
  in kB      -4.85748    -6.16836    -4.92593     0.15701     1.69963    -0.22292
  largest force 2.0 meV/Å
```

The last point's cell, positions and forces are:

```
  volume of cell :      369.96
      direct lattice vectors                 reciprocal lattice vectors
    -3.713170700 -0.001949900 -0.008328600    -0.269257469 -0.000554948 -0.024010631
    -0.003685300 -7.139713000  0.206344600     0.000120007 -0.140656282 -0.020572603
    -1.245208200 -2.050372300 14.011271000    -0.000161820  0.002071121  0.071659814

 POSITION                                       TOTAL-FORCE (eV/Angst)
 -----------------------------------------------------------------------------------
     -0.91748     -2.15169      6.57085        -0.000315      0.000170      0.000455
     -2.77434     -7.19730      7.73715        -0.000102      0.000783     -0.000096
     -2.77633     -3.20468      7.93595        -0.000319      0.000578      0.000108
     -0.91562     -5.04792      6.89404        -0.000564      0.000200     -0.000387
     -0.92038     -3.71723      8.03999        -0.000214      0.000124      0.000072
     -2.77303     -1.60435      6.75770        -0.000286      0.000330      0.000162
     -4.41330     -2.12772     12.49014         0.001044     -0.001308     -0.000477
     -2.76981     -5.70768      6.19430        -0.000692      0.000167     -0.000305
     -2.78393     -6.85300      9.79264        -0.000010      0.001435      0.000433
     -0.92113     -2.51283      4.33859        -0.000297     -0.000326      0.000243
     -1.56210     -6.44102      1.79329         0.000611     -0.000730      0.000007
     -2.54572     -3.96914     12.94689         0.001055      0.000512     -0.000717
     -2.77826     -4.17100      4.09760        -0.000075      0.000037      0.000220
     -0.93503     -5.06911     10.14530        -0.000038      0.000090      0.000135
     -2.57225     -7.61509     13.70413         0.000650     -0.000415      0.000260
     -1.60022     -1.70367      1.21593        -0.000361     -0.001922      0.000151
     -0.92077     -8.59590     10.26043        -0.000127      0.000374     -0.000615
     -2.78871     -0.67888      4.36095         0.000040     -0.000098      0.000351
 -----------------------------------------------------------------------------------
    total drift:                                0.007039     -0.003922     -0.002362
```

Strain 2 is ε₅ = 3%.

```
point 1
DAV:  23    -0.253123416194E+03   -0.76739E-06   -0.53788E-07 39000   0.134E-02
   1 F= -.25312342E+03 E0= -.25312342E+03  d E =0.000000E+00  mag=    -0.1636
  in kB      -5.15492    -4.50947    -3.02208     0.44337    -0.16564    -8.99883
  largest force 195.0 meV/Å
point 2
DAV:  15    -0.253138681552E+03   -0.56555E-06   -0.30171E-07 38775   0.108E-02
   1 F= -.25313868E+03 E0= -.25313868E+03  d E =0.000000E+00  mag=    -0.1743
  in kB      -4.97051    -4.65507    -6.34545     0.72385     0.45976    -0.69080
  largest force 135.8 meV/Å
point 3
DAV:  12    -0.253138550722E+03   -0.70808E-06   -0.81125E-07 41445   0.163E-02
   1 F= -.25313855E+03 E0= -.25313855E+03  d E =0.000000E+00  mag=    -0.1495
  in kB      -4.79514    -4.82454    -2.43906     0.35046    -0.01025    -0.83919
  largest force 119.5 meV/Å
point 4
DAV:  12    -0.253145676289E+03   -0.18859E-06   -0.44842E-07 39390   0.115E-02
   1 F= -.25314568E+03 E0= -.25314568E+03  d E =0.000000E+00  mag=    -0.1640
  in kB      -4.98765    -4.71600    -3.73713     0.62174     0.13504    -2.16016
  largest force 41.7 meV/Å
point 5
DAV:  14    -0.253146629332E+03   -0.90826E-07   -0.12907E-07 30330   0.592E-03
   1 F= -.25314663E+03 E0= -.25314663E+03  d E =0.000000E+00  mag=    -0.1581
  in kB      -4.81101    -4.36733    -3.87817     0.56084     0.31860    -2.21946
  largest force 13.8 meV/Å
point 6
DAV:  14    -0.253146726041E+03   -0.74568E-07   -0.22286E-07 30030   0.832E-03
   1 F= -.25314673E+03 E0= -.25314673E+03  d E =0.000000E+00  mag=    -0.1572
  in kB      -4.72980    -4.47524    -3.72505     0.53055     0.20256    -2.34528
  largest force 8.9 meV/Å
point 7
DAV:  14    -0.253146776217E+03   -0.87239E-08   -0.13298E-07 30030   0.626E-03
   1 F= -.25314678E+03 E0= -.25314678E+03  d E =0.000000E+00  mag=    -0.1589
  in kB      -4.75450    -4.49509    -3.70074     0.55714     0.22988    -2.34008
  largest force 2.9 meV/Å
point 8
DAV:  14    -0.253146785917E+03   -0.20449E-07   -0.11557E-07 29955   0.582E-03
   1 F= -.25314679E+03 E0= -.25314679E+03  d E =0.000000E+00  mag=    -0.1586
  in kB      -4.77027    -4.48580    -3.66625     0.57040     0.23159    -2.29555
  largest force 3.3 meV/Å
point 9
DAV:  14    -0.253146784797E+03   -0.31396E-08   -0.70770E-08 28920   0.502E-03
   1 F= -.25314678E+03 E0= -.25314678E+03  d E =0.000000E+00  mag=    -0.1586
  in kB      -4.74917    -4.47805    -3.68470     0.54412     0.23980    -2.31576
  largest force 4.7 meV/Å
point 10
DAV:  14    -0.253146784838E+03    0.29031E-08   -0.92798E-09 24165   0.182E-03
   1 F= -.25314678E+03 E0= -.25314678E+03  d E =0.000000E+00  mag=    -0.1586
  in kB      -4.75366    -4.48247    -3.68932     0.54436     0.24025    -2.31547
  largest force 2.5 meV/Å
```

The last point's cell, positions and forces are:

```
  volume of cell :      369.96
      direct lattice vectors                 reciprocal lattice vectors
    -3.713296100 -0.002075300 -0.064057300    -0.268957949 -0.000194790 -0.019967938
    -0.002196200 -7.138223900  0.099215900     0.000397038 -0.140347694 -0.018468714
    -1.035453300 -1.840617400 13.964983600    -0.001236529  0.000996224  0.071647295

 POSITION                                       TOTAL-FORCE (eV/Angst)
 -----------------------------------------------------------------------------------
     -0.78250     -2.05691      6.53489         0.000267      0.000175      0.000131
     -2.64626     -7.10774      7.58931         0.000302      0.000185      0.000232
     -2.65870     -3.12696      7.85868         0.001254      0.000078      0.000256
     -0.78396     -4.95430      6.82257         0.000739      0.000396     -0.000106
     -0.80438     -3.63852      7.98520         0.000947      0.000132      0.000033
     -2.64094     -1.51081      6.70451         0.000363      0.000293     -0.000095
     -4.25198     -1.93428     12.39245        -0.001603     -0.001872     -0.000208
     -2.62783     -5.60102      6.07878         0.000703      0.000171     -0.000029
     -2.67662     -6.76953      9.64455        -0.000222      0.000438      0.000263
     -0.75978     -2.39228      4.29064         0.000344     -0.000339     -0.000432
     -1.63804     -6.35084      1.61026        -0.001921     -0.000025      0.000487
     -2.39354     -3.75296     12.89899        -0.000701      0.000269     -0.000078
     -2.61240     -4.05099      4.00247        -0.000058     -0.000176     -0.000132
     -0.83517     -5.00219     10.08520        -0.000352      0.000122      0.000199
     -2.41521     -7.39059     13.44773         0.000058      0.000330     -0.000411
     -1.67927     -1.63621      1.20285         0.000491     -0.000172     -0.000423
     -0.81607     -1.38510      9.99429        -0.000364     -0.000085      0.000008
     -2.63381     -7.69502      4.42212        -0.000247      0.000080      0.000305
 -----------------------------------------------------------------------------------
    total drift:                                0.000815     -0.002616     -0.007070
```

Strain 2 reversed is ε₅ = −3%.

```
point 1
DAV:  23    -0.253123233702E+03   -0.78400E-06   -0.52372E-07 38940   0.135E-02
   1 F= -.25312323E+03 E0= -.25312323E+03  d E =0.000000E+00  mag=    -0.1725
  in kB      -5.11069    -5.33599    -7.63597    -0.40717     0.15056     9.12592
  largest force 195.2 meV/Å
point 2
DAV:  15    -0.253141947636E+03   -0.30482E-06   -0.34846E-07 38535   0.107E-02
   1 F= -.25314195E+03 E0= -.25314195E+03  d E =0.000000E+00  mag=    -0.1649
  in kB      -5.40844    -5.72666    -6.79223    -0.59168    -0.16104     1.02960
  largest force 100.2 meV/Å
point 3
DAV:  13    -0.253143178951E+03   -0.93667E-07   -0.35663E-07 38955   0.121E-02
   1 F= -.25314318E+03 E0= -.25314318E+03  d E =0.000000E+00  mag=    -0.1684
  in kB      -5.70834    -5.34970    -4.92836    -0.40535    -0.24560     1.64426
  largest force 98.8 meV/Å
point 4
DAV:  10    -0.253145719152E+03   -0.55957E-06   -0.46018E-06 62085   0.175E-02
   1 F= -.25314572E+03 E0= -.25314572E+03  d E =0.000000E+00  mag=    -0.1733
  in kB      -5.60146    -5.25195    -5.07662    -0.57389    -0.35111     2.62717
  largest force 49.4 meV/Å
point 5
DAV:  14    -0.253145929589E+03    0.13915E-06   -0.13709E-07 30075   0.580E-03
   1 F= -.25314593E+03 E0= -.25314593E+03  d E =0.000000E+00  mag=    -0.1660
  in kB      -5.58560    -5.23326    -5.82345    -0.57159    -0.26235     2.25458
  largest force 24.6 meV/Å
point 6
DAV:  14    -0.253146187912E+03   -0.24073E-06   -0.22915E-07 30810   0.693E-03
   1 F= -.25314619E+03 E0= -.25314619E+03  d E =0.000000E+00  mag=    -0.1674
  in kB      -5.53277    -5.30443    -5.51584    -0.51252    -0.32907     2.15479
  largest force 6.7 meV/Å
point 7
DAV:  14    -0.253146231649E+03   -0.91310E-07   -0.12705E-07 30000   0.597E-03
   1 F= -.25314623E+03 E0= -.25314623E+03  d E =0.000000E+00  mag=    -0.1682
  in kB      -5.52551    -5.29492    -5.55956    -0.49071    -0.28625     2.30465
  largest force 6.3 meV/Å
point 8
DAV:  14    -0.253146243689E+03   -0.14465E-07   -0.10923E-07 29700   0.534E-03
   1 F= -.25314624E+03 E0= -.25314624E+03  d E =0.000000E+00  mag=    -0.1674
  in kB      -5.53759    -5.30401    -5.60957    -0.51224    -0.30915     2.28246
  largest force 3.1 meV/Å
point 9
DAV:  14    -0.253146265543E+03   -0.14086E-07   -0.10421E-07 29610   0.566E-03
   1 F= -.25314627E+03 E0= -.25314627E+03  d E =0.000000E+00  mag=    -0.1671
  in kB      -5.53902    -5.33559    -5.71354    -0.52501    -0.31586     2.25876
  largest force 4.3 meV/Å
point 10
DAV:  14    -0.253146265580E+03   -0.39363E-08   -0.12700E-08 27090   0.207E-03
   1 F= -.25314627E+03 E0= -.25314627E+03  d E =0.000000E+00  mag=    -0.1671
  in kB      -5.53990    -5.33675    -5.71416    -0.52522    -0.31642     2.25877
  largest force 4.2 meV/Å
```

The last point's cell, positions and forces are:

```
  volume of cell :      369.96
      direct lattice vectors                 reciprocal lattice vectors
    -3.713045300 -0.002075300  0.047337900    -0.269678182 -0.000194787 -0.028047479
    -0.005174400 -7.138223900  0.099326500    -0.000156970 -0.140347694 -0.018465113
    -1.454963100 -1.840617400 14.002339800     0.000912818  0.000996224  0.071642440

 POSITION                                       TOTAL-FORCE (eV/Angst)
 -----------------------------------------------------------------------------------
     -1.03243     -2.06711      6.55702        -0.001253      0.000313      0.000270
     -2.88431     -7.11216      7.66339         0.000177      0.000472      0.000083
     -2.87484     -3.13358      7.93655         0.000787      0.000471     -0.000121
     -1.03020     -4.96327      6.83698         0.000672      0.000573      0.000319
     -1.01724     -3.65028      8.00137         0.000546     -0.000168      0.000145
     -2.88535     -1.51573      6.77990        -0.000293     -0.000004      0.000148
     -4.63590     -1.88185     12.55110        -0.000797     -0.001207     -0.000104
     -2.89545     -5.61460      6.14142         0.001424      0.000336     -0.000368
     -2.87296     -6.76628      9.71857        -0.000549     -0.000134     -0.000664
     -1.05771     -2.42377      4.32911        -0.000338     -0.000432      0.001076
     -1.50456     -6.35929      1.69857        -0.000558      0.001147     -0.003967
     -2.77257     -3.71065     12.96747         0.000242     -0.000163      0.003451
     -2.91986     -4.07756      4.05766        -0.000026     -0.000455     -0.000282
     -4.72745     -5.00279     10.15551        -0.000501      0.000057     -0.000559
     -2.77844     -7.35003     13.58654         0.001048     -0.000773      0.002353
     -1.57359     -1.63030      1.24555         0.000578      0.000134     -0.003066
     -4.71654     -1.37927     10.07280        -0.000784     -0.000152      0.000786
     -2.92187     -0.58364      4.39137        -0.000378     -0.000015      0.000502
 -----------------------------------------------------------------------------------
    total drift:                                0.002344     -0.003383     -0.009271
```

Strain 3 is ε₆ = 3%.

```
point 1
DAV:  23    -0.253110163380E+03   -0.82138E-06   -0.54036E-07 39000   0.135E-02
   1 F= -.25311016E+03 E0= -.25311016E+03  d E =0.000000E+00  mag=    -0.1712
  in kB      -4.36440    -4.80005    -5.28958   -12.89055     0.58577     0.41721
  largest force 255.9 meV/Å
point 2
DAV:  11    -0.253137610100E+03    0.46326E-06   -0.11093E-06 44280   0.272E-02
   1 F= -.25313761E+03 E0= -.25313761E+03  d E =0.000000E+00  mag=    -0.1647
  in kB      -4.67751    -4.50692    -5.37442    -3.50694    -0.28993    -0.06198
  largest force 63.9 meV/Å
point 3
DAV:  12    -0.253134925762E+03   -0.44505E-06   -0.76013E-07 41190   0.124E-02
   1 F= -.25313493E+03 E0= -.25313493E+03  d E =0.000000E+00  mag=    -0.1831
  in kB      -5.61593    -5.59494    -8.14967    -3.45523     0.33413     1.25896
  largest force 89.9 meV/Å
point 4
DAV:  12    -0.253140084503E+03   -0.34308E-06   -0.79458E-07 41640   0.136E-02
   1 F= -.25314008E+03 E0= -.25314008E+03  d E =0.000000E+00  mag=    -0.1626
  in kB      -5.29658    -5.07854    -5.19800    -4.24880    -0.01348     0.20710
  largest force 26.4 meV/Å
point 5
DAV:  14    -0.253140855631E+03   -0.71101E-07   -0.14796E-07 30075   0.654E-03
   1 F= -.25314086E+03 E0= -.25314086E+03  d E =0.000000E+00  mag=    -0.1661
  in kB      -5.38061    -5.28254    -5.75131    -4.05684    -0.07101     0.62676
  largest force 11.8 meV/Å
point 6
DAV:  14    -0.253140934434E+03   -0.18663E-08   -0.17002E-07 30000   0.744E-03
   1 F= -.25314093E+03 E0= -.25314093E+03  d E =0.000000E+00  mag=    -0.1661
  in kB      -5.36903    -5.32413    -5.99350    -4.02380    -0.01277     0.64965
  largest force 4.5 meV/Å
point 7
DAV:  14    -0.253140931203E+03    0.18972E-07   -0.12030E-07 29865   0.674E-03
   1 F= -.25314093E+03 E0= -.25314093E+03  d E =0.000000E+00  mag=    -0.1652
  in kB      -5.37484    -5.32844    -5.89801    -4.02645    -0.06817     0.63533
  largest force 5.0 meV/Å
point 8
DAV:  14    -0.253140938092E+03   -0.70941E-08   -0.91239E-08 29685   0.481E-03
   1 F= -.25314094E+03 E0= -.25314094E+03  d E =0.000000E+00  mag=    -0.1660
  in kB      -5.38562    -5.35936    -5.86884    -4.04462    -0.05872     0.62741
  largest force 5.0 meV/Å
point 9
DAV:  14    -0.253140956053E+03   -0.10496E-07   -0.93368E-08 29955   0.521E-03
   1 F= -.25314096E+03 E0= -.25314096E+03  d E =0.000000E+00  mag=    -0.1654
  in kB      -5.39709    -5.34201    -5.98861    -4.01798    -0.04228     0.65362
  largest force 4.4 meV/Å
point 10
DAV:  14    -0.253140956111E+03   -0.11834E-07   -0.12301E-08 25815   0.206E-03
   1 F= -.25314096E+03 E0= -.25314096E+03  d E =0.000000E+00  mag=    -0.1654
  in kB      -5.39418    -5.33938    -5.98602    -4.01786    -0.04285     0.65402
  largest force 2.9 meV/Å
```

The last point's cell, positions and forces are:

```
  volume of cell :      369.96
      direct lattice vectors                 reciprocal lattice vectors
    -3.713201800 -0.057772900 -0.008359700    -0.269315145  0.003844940 -0.024002308
    -0.110758700 -7.138279200  0.099271200     0.002225725 -0.140381079 -0.018462758
    -1.272817500 -1.859295500 13.983661700    -0.000176802  0.000998876  0.071628747

 POSITION                                       TOTAL-FORCE (eV/Angst)
 -----------------------------------------------------------------------------------
     -0.96245     -2.06770      6.54134        -0.000095     -0.000414      0.000353
     -2.88511     -7.14648      7.62737        -0.000009     -0.000087     -0.000421
     -2.81615     -3.16111      7.89374         0.000056     -0.000198     -0.000223
     -0.95320     -4.96371      6.83052         0.000143     -0.000140     -0.000014
     -0.95846     -3.64728      7.99109         0.000014      0.000015     -0.000614
     -2.81757     -1.54624      6.73686         0.000197     -0.000340     -0.000015
     -4.44432     -2.00721     12.47421         0.000201      0.002628      0.001302
     -2.79942     -5.64380      6.11118         0.000474      0.000224     -0.000823
     -2.88714     -6.80649      9.68432        -0.000774      0.000146     -0.000599
     -0.95739     -2.40861      4.29916        -0.000480     -0.000515      0.000835
     -1.71342     -6.38739      1.65198         0.001319     -0.000099     -0.000980
     -2.54682     -3.80044     12.94842        -0.000863     -0.000105      0.000478
     -2.79097     -4.09505      4.03364        -0.000159      0.000139     -0.000069
     -1.04549     -5.00845     10.09412        -0.000293     -0.000234      0.000350
     -2.74282     -7.43514     13.51180         0.000251      0.000377      0.001038
     -1.62623     -1.66828      1.23358         0.000286     -0.001119     -0.000879
     -4.61965     -1.44910     10.00681        -0.000035     -0.000220     -0.000010
     -2.96034     -7.73655      4.45203        -0.000233     -0.000057      0.000291
 -----------------------------------------------------------------------------------
    total drift:                                0.001991     -0.003239     -0.010181
```

Strain 3 reversed is ε₆ = −3%.

```
point 1
DAV:  23    -0.253109774837E+03   -0.74245E-06   -0.53963E-07 39000   0.137E-02
   1 F= -.25310977E+03 E0= -.25310977E+03  d E =0.000000E+00  mag=    -0.1651
  in kB      -4.21716    -4.10710    -5.24774    12.94789    -0.56487    -0.42790
  largest force 256.1 meV/Å
point 2
DAV:  11    -0.253139253964E+03   -0.55010E-06   -0.10865E-06 44595   0.229E-02
   1 F= -.25313925E+03 E0= -.25313925E+03  d E =0.000000E+00  mag=    -0.1682
  in kB      -4.72519    -4.86613    -5.31051     3.64516     0.31218    -0.12141
  largest force 47.1 meV/Å
point 3
DAV:   9    -0.253140019206E+03   -0.11452E-07   -0.73368E-06 70740   0.536E-02
   1 F= -.25314002E+03 E0= -.25314002E+03  d E =0.000000E+00  mag=    -0.1637
  in kB      -5.36524    -5.31325    -4.90199     4.26122    -0.05048    -0.55848
  largest force 20.2 meV/Å
point 4
DAV:  11    -0.253139992747E+03    0.85602E-07   -0.35498E-07 38715   0.111E-02
   1 F= -.25313999E+03 E0= -.25313999E+03  d E =0.000000E+00  mag=    -0.1709
  in kB      -5.41525    -5.41902    -5.21614     4.29244     0.17908    -0.43042
  largest force 15.7 meV/Å
point 5
DAV:  14    -0.253140217529E+03    0.12508E-06   -0.24487E-07 30000   0.779E-03
   1 F= -.25314022E+03 E0= -.25314022E+03  d E =0.000000E+00  mag=    -0.1657
  in kB      -5.21317    -5.11611    -5.01506     4.13320     0.10513    -0.52576
  largest force 10.3 meV/Å
point 6
DAV:  14    -0.253140238838E+03   -0.14274E-06   -0.17778E-07 30000   0.671E-03
   1 F= -.25314024E+03 E0= -.25314024E+03  d E =0.000000E+00  mag=    -0.1665
  in kB      -5.25065    -5.22350    -5.11553     4.16542     0.10385    -0.48613
  largest force 6.4 meV/Å
point 7
DAV:  14    -0.253140252024E+03    0.47792E-07   -0.15754E-07 30000   0.599E-03
   1 F= -.25314025E+03 E0= -.25314025E+03  d E =0.000000E+00  mag=    -0.1669
  in kB      -5.30437    -5.24750    -5.03803     4.19319     0.06399    -0.54206
  largest force 6.6 meV/Å
point 8
DAV:  14    -0.253140263976E+03   -0.66575E-08   -0.81472E-08 29880   0.450E-03
   1 F= -.25314026E+03 E0= -.25314026E+03  d E =0.000000E+00  mag=    -0.1663
  in kB      -5.26864    -5.22587    -5.08775     4.16150     0.10839    -0.49633
  largest force 3.2 meV/Å
point 9
DAV:  14    -0.253140264503E+03   -0.19889E-07   -0.58815E-08 28320   0.433E-03
   1 F= -.25314026E+03 E0= -.25314026E+03  d E =0.000000E+00  mag=    -0.1665
  in kB      -5.26980    -5.20748    -5.06762     4.17523     0.08942    -0.52156
  largest force 3.4 meV/Å
point 10
DAV:  14    -0.253140264542E+03   -0.14770E-08   -0.93384E-09 24555   0.194E-03
   1 F= -.25314026E+03 E0= -.25314026E+03  d E =0.000000E+00  mag=    -0.1665
  in kB      -5.27551    -5.21264    -5.07269     4.17498     0.08932    -0.52165
  largest force 2.1 meV/Å
```

The last point's cell, positions and forces are:

```
  volume of cell :      369.96
      direct lattice vectors                 reciprocal lattice vectors
    -3.713139600  0.053622300 -0.008359700    -0.269320986 -0.004234605 -0.024002306
     0.103388100 -7.138168600  0.099271200    -0.001985657 -0.140377479 -0.018462759
    -1.217598900 -1.821939300 13.983661700    -0.000146909  0.000994020  0.071628747

 POSITION                                       TOTAL-FORCE (eV/Angst)
 -----------------------------------------------------------------------------------
     -0.85678     -2.05526      6.54323         0.000219      0.000455      0.000181
     -2.64992     -7.07589      7.62480        -0.000078      0.000643      0.000249
     -2.72181     -3.09325      7.89700         0.000310     -0.000037     -0.000226
     -0.86446     -4.95002      6.82817        -0.000829      0.000249     -0.000188
     -0.86741     -3.63688      7.99285         0.000142      0.000209      0.000068
     -2.71272     -1.47842      6.74021         0.000277      0.000572      0.000300
     -4.41248     -1.82597     12.47509        -0.000421     -0.002034      0.000170
     -2.72725     -5.57268      6.10802        -0.001395      0.000782     -0.000091
     -2.67059     -6.73031      9.68015         0.000300      0.000034     -0.000625
     -0.86504     -2.39967      4.30605         0.000517      0.000235      0.000221
     -1.43562     -6.31844      1.65825        -0.000246     -0.000549      0.000000
     -2.58698     -3.67657     12.93759         0.000220     -0.000273      0.000291
     -2.74613     -4.02875      4.02675         0.000695      0.000018      0.000002
     -4.52663     -4.93833     10.08856         0.000352      0.000039      0.000060
     -2.42121     -7.31758     13.52090         0.000037     -0.000221     -0.000216
     -1.64416     -1.59668      1.22869        -0.000651     -0.000380     -0.000760
     -0.91971     -1.37160     10.01148         0.000356     -0.000196     -0.000048
     -2.60728     -7.67127      4.45436         0.000197      0.000451      0.000611
 -----------------------------------------------------------------------------------
    total drift:                               -0.001563      0.005686     -0.006669
```

Strain 4 is ε₁ = 2%.

```
point 1
DAV:  23    -0.253082892205E+03   -0.89965E-06   -0.47912E-07 38940   0.134E-02
   1 F= -.25308289E+03 E0= -.25308289E+03  d E =0.000000E+00  mag=    -0.1789
  in kB     -35.45792   -15.29046   -11.34335    -0.01491     0.19796    -0.02988
  largest force 394.8 meV/Å
point 2
DAV:  13    -0.253104775211E+03   -0.88557E-06   -0.48200E-07 39000   0.119E-02
   1 F= -.25310478E+03 E0= -.25310478E+03  d E =0.000000E+00  mag=    -0.2005
  in kB     -25.43346   -10.92238    -7.95945     0.08250    -0.39053     0.20625
  largest force 72.6 meV/Å
point 3
DAV:  12    -0.253105369210E+03    0.11501E-06   -0.33531E-07 37455   0.943E-03
   1 F= -.25310537E+03 E0= -.25310537E+03  d E =0.000000E+00  mag=    -0.1988
  in kB     -26.20381   -11.72834    -8.62838     0.05484    -0.11884     0.41566
  largest force 18.8 meV/Å
point 4
DAV:  11    -0.253105393215E+03    0.18714E-07   -0.38569E-07 38310   0.109E-02
   1 F= -.25310539E+03 E0= -.25310539E+03  d E =0.000000E+00  mag=    -0.1911
  in kB     -26.59911   -11.76016    -8.01521    -0.01013    -0.26117     0.11182
  largest force 24.3 meV/Å
point 5
DAV:  14    -0.253105663553E+03   -0.14565E-06   -0.21509E-07 30000   0.691E-03
   1 F= -.25310566E+03 E0= -.25310566E+03  d E =0.000000E+00  mag=    -0.1977
  in kB     -26.29660   -11.61871    -8.16715     0.04847    -0.25222     0.25776
  largest force 5.2 meV/Å
point 6
DAV:  14    -0.253105677780E+03   -0.13028E-07   -0.13714E-07 29970   0.605E-03
   1 F= -.25310568E+03 E0= -.25310568E+03  d E =0.000000E+00  mag=    -0.1974
  in kB     -26.24609   -11.56475    -8.17500     0.02360    -0.20985     0.30846
  largest force 6.0 meV/Å
point 7
DAV:  14    -0.253105676550E+03   -0.42288E-07   -0.91814E-08 29955   0.506E-03
   1 F= -.25310568E+03 E0= -.25310568E+03  d E =0.000000E+00  mag=    -0.1959
  in kB     -26.30774   -11.61782    -8.23656     0.02781    -0.23373     0.30075
  largest force 6.8 meV/Å
point 8
DAV:  14    -0.253105678452E+03   -0.97134E-09   -0.66058E-08 30000   0.458E-03
   1 F= -.25310568E+03 E0= -.25310568E+03  d E =0.000000E+00  mag=    -0.1973
  in kB     -26.31931   -11.62735    -8.19015     0.03977    -0.24147     0.27581
  largest force 4.6 meV/Å
point 9
DAV:  14    -0.253105688287E+03   -0.17208E-07   -0.78921E-08 29505   0.468E-03
   1 F= -.25310569E+03 E0= -.25310569E+03  d E =0.000000E+00  mag=    -0.1967
  in kB     -26.28320   -11.59854    -8.15721     0.03770    -0.24029     0.30015
  largest force 2.8 meV/Å
point 10
DAV:  14    -0.253105688329E+03    0.40745E-09   -0.11516E-08 23790   0.196E-03
   1 F= -.25310569E+03 E0= -.25310569E+03  d E =0.000000E+00  mag=    -0.1967
  in kB     -26.28662   -11.60197    -8.16088     0.03803    -0.24020     0.30025
  largest force 2.0 meV/Å
```

The last point's cell, positions and forces are:

```
  volume of cell :      377.44
      direct lattice vectors                 reciprocal lattice vectors
    -3.787434100 -0.002075300 -0.008359700    -0.263977912 -0.000194789 -0.024002308
    -0.003759000 -7.138223900  0.099271200     0.000117654 -0.140347694 -0.018462759
    -1.270112400 -1.840617400 13.983661700    -0.000158646  0.000996224  0.071628747

 POSITION                                       TOTAL-FORCE (eV/Angst)
 -----------------------------------------------------------------------------------
     -0.92279     -2.05194      6.57076         0.000030      0.000136     -0.000889
     -2.81890     -7.13560      7.62854         0.000258     -0.000193     -0.000206
     -2.81934     -3.16917      7.86537         0.000136      0.000379     -0.000485
     -0.92139     -4.97099      6.82054         0.000156     -0.000119     -0.000466
     -0.92602     -3.64420      7.96574         0.000256     -0.000894      0.000688
     -2.81507     -1.53968      6.74120        -0.000038     -0.000618      0.000103
     -4.53012     -1.89730     12.47188        -0.000659      0.000760      0.001762
     -2.81292     -5.61096      6.13901         0.000466     -0.000349     -0.000423
     -2.83361     -6.77359      9.68191        -0.000044     -0.000191     -0.000256
     -0.92200     -2.39396      4.33239        -0.000369      0.000428     -0.001148
     -1.61946     -6.33890      1.64536         0.001553      0.000446      0.000615
     -2.63392     -3.70368     12.92425         0.000992     -0.000527      0.000232
     -2.81598     -4.03131      4.08284        -0.000082     -0.000248     -0.000120
     -0.94631     -5.01435     10.07443         0.000070      0.000215     -0.000193
     -2.64598     -7.37052     13.50463        -0.000912      0.000084      0.000228
     -1.67723     -1.62277      1.21307        -0.001802      0.000572      0.000167
     -0.92896     -1.37788     10.00318        -0.000093      0.000007      0.000426
     -2.83180     -7.70944      4.46544         0.000082      0.000111     -0.000033
 -----------------------------------------------------------------------------------
    total drift:                               -0.000839      0.002250      0.009548
```

Strain 4 reversed is ε₁ = −2%.

```
point 1
DAV:  23    -0.253072766020E+03   -0.73242E-06   -0.50388E-07 39000   0.133E-02
   1 F= -.25307277E+03 E0= -.25307277E+03  d E =0.000000E+00  mag=    -0.1576
  in kB      30.91916     6.59231     0.81852     0.08172    -0.03766    -0.01593
  largest force 450.9 meV/Å
point 2
DAV:  12    -0.253100040047E+03   -0.23900E-06   -0.17302E-06 43410   0.151E-02
   1 F= -.25310004E+03 E0= -.25310004E+03  d E =0.000000E+00  mag=    -0.1353
  in kB      16.00451     1.35332    -2.01331     0.04287     0.20196    -0.45431
  largest force 64.5 meV/Å
point 3
DAV:  10    -0.253100912341E+03   -0.52918E-06   -0.11195E-06 40050   0.150E-02
   1 F= -.25310091E+03 E0= -.25310091E+03  d E =0.000000E+00  mag=    -0.1420
  in kB      17.66527     1.92130    -1.93097     0.12531     0.16996    -0.30649
  largest force 22.2 meV/Å
point 4
DAV:  11    -0.253101177360E+03   -0.10284E-06   -0.49729E-07 34815   0.137E-02
   1 F= -.25310118E+03 E0= -.25310118E+03  d E =0.000000E+00  mag=    -0.1394
  in kB      18.13109     2.11431    -1.58634     0.00041     0.21860    -0.29768
  largest force 15.9 meV/Å
point 5
DAV:  14    -0.253101260588E+03   -0.11068E-06   -0.14469E-07 30000   0.686E-03
   1 F= -.25310126E+03 E0= -.25310126E+03  d E =0.000000E+00  mag=    -0.1404
  in kB      17.56542     1.91694    -1.90374     0.07596     0.16613    -0.31569
  largest force 7.4 meV/Å
point 6
DAV:  14    -0.253101309390E+03   -0.55516E-08   -0.13994E-07 30000   0.636E-03
   1 F= -.25310131E+03 E0= -.25310131E+03  d E =0.000000E+00  mag=    -0.1384
  in kB      17.67755     1.94746    -1.80810     0.04588     0.18656    -0.28318
  largest force 4.8 meV/Å
point 7
DAV:  14    -0.253101304397E+03   -0.99390E-08   -0.10823E-07 29775   0.496E-03
   1 F= -.25310130E+03 E0= -.25310130E+03  d E =0.000000E+00  mag=    -0.1400
  in kB      17.76382     1.95213    -1.81077     0.03915     0.20714    -0.29216
  largest force 6.6 meV/Å
point 8
DAV:  14    -0.253101310639E+03   -0.32742E-10   -0.11850E-07 29595   0.571E-03
   1 F= -.25310131E+03 E0= -.25310131E+03  d E =0.000000E+00  mag=    -0.1397
  in kB      17.71267     1.93910    -1.88147     0.04808     0.18576    -0.30107
  largest force 3.6 meV/Å
point 9
DAV:  14    -0.253101322236E+03   -0.48531E-08   -0.10096E-07 29730   0.551E-03
   1 F= -.25310132E+03 E0= -.25310132E+03  d E =0.000000E+00  mag=    -0.1392
  in kB      17.68254     1.93467    -1.89428     0.03771     0.21078    -0.29186
  largest force 2.9 meV/Å
point 10
DAV:  14    -0.253101322242E+03    0.25466E-09   -0.14649E-08 25935   0.226E-03
   1 F= -.25310132E+03 E0= -.25310132E+03  d E =0.000000E+00  mag=    -0.1391
  in kB      17.68587     1.93711    -1.89096     0.03792     0.21046    -0.29161
  largest force 2.2 meV/Å
```

The last point's cell, positions and forces are:

```
  volume of cell :      362.64
      direct lattice vectors                 reciprocal lattice vectors
    -3.638907300 -0.002075300 -0.008359700    -0.274752518 -0.000194788 -0.024002306
    -0.003611600 -7.138223900  0.099271200     0.000122456 -0.140347694 -0.018462759
    -1.220304000 -1.840617400 13.983661700    -0.000165122  0.000996224  0.071628747

 POSITION                                       TOTAL-FORCE (eV/Angst)
 -----------------------------------------------------------------------------------
     -0.89950     -2.08289      6.51050        -0.000301      0.001000      0.001074
     -2.71877     -7.09401      7.61961        -0.000283      0.000269      0.000575
     -2.72154     -3.08761      7.93154        -0.000087     -0.000414      0.000265
     -0.89904     -4.95041      6.83871        -0.000018      0.000774     -0.000598
     -0.90269     -3.65028      8.02151        -0.000151      0.000786     -0.001459
     -2.71807     -1.49454      6.73339         0.000083     -0.000037     -0.000026
     -4.31696     -1.89590     12.48412         0.000984     -0.001603      0.000126
     -2.71646     -5.61067      6.07839        -0.000406      0.001261     -0.000496
     -2.72889     -6.76585      9.67691        -0.000305      0.000562     -0.000035
     -0.90462     -2.42658      4.28202        -0.000418     -0.000569      0.000701
     -1.52655     -6.37182      1.67446        -0.000615     -0.000741     -0.000238
     -2.49023     -3.74316     12.94061        -0.000800      0.000176      0.000767
     -2.72501     -4.10178      3.97494        -0.000159      0.000509      0.000164
     -0.91654     -4.99046     10.11916        -0.000167     -0.000555     -0.000108
     -2.50896     -7.35266     13.55095         0.001204     -0.000318      0.000148
     -1.58081     -1.64331      1.23070         0.001433     -0.001492     -0.000691
     -0.90109     -1.38482     10.02528         0.000048      0.000304     -0.000116
     -2.73932     -7.70947      4.43772        -0.000041      0.000087     -0.000052
 -----------------------------------------------------------------------------------
    total drift:                               -0.004230      0.001117      0.001271
```

Strain 5 is ε₂ = 2%.

```
point 1
DAV:  21    -0.253083614546E+03   -0.84373E-06   -0.21272E-06 46500   0.236E-02
   1 F= -.25308361E+03 E0= -.25308361E+03  d E =0.000000E+00  mag=    -0.1604
  in kB     -15.45974   -35.31313   -16.08900    -0.17381    -1.41531     0.24319
  largest force 684.2 meV/Å
point 2
DAV:  13    -0.253120417488E+03   -0.85788E-06   -0.59626E-07 39000   0.163E-02
   1 F= -.25312042E+03 E0= -.25312042E+03  d E =0.000000E+00  mag=    -0.1651
  in kB     -10.75687   -15.78181    -7.45919     0.01261     0.61120    -0.07868
  largest force 112.5 meV/Å
point 3
DAV:  12    -0.253118765661E+03    0.79512E-06   -0.65546E-07 39570   0.158E-02
   1 F= -.25311877E+03 E0= -.25311877E+03  d E =0.000000E+00  mag=    -0.1793
  in kB     -11.39023   -17.87832    -8.84419     0.20420     1.00942     0.87188
  largest force 79.5 meV/Å
point 4
DAV:  11    -0.253122993490E+03   -0.13674E-06   -0.49976E-07 39000   0.139E-02
   1 F= -.25312299E+03 E0= -.25312299E+03  d E =0.000000E+00  mag=    -0.1604
  in kB     -11.86355   -19.57931    -7.76937     0.04330     0.31491     0.05124
  largest force 51.5 meV/Å
point 5
DAV:  14    -0.253123526058E+03   -0.31272E-07   -0.23425E-07 30000   0.709E-03
   1 F= -.25312353E+03 E0= -.25312353E+03  d E =0.000000E+00  mag=    -0.1700
  in kB     -11.59758   -18.67281    -8.16404     0.05475     0.51530     0.29329
  largest force 10.3 meV/Å
point 6
DAV:  14    -0.253123636370E+03    0.13832E-07   -0.13847E-07 30000   0.617E-03
   1 F= -.25312364E+03 E0= -.25312364E+03  d E =0.000000E+00  mag=    -0.1668
  in kB     -11.51085   -18.46747    -7.98875     0.02362     0.49721     0.21883
  largest force 7.8 meV/Å
point 7
DAV:  14    -0.253123642365E+03   -0.41837E-08   -0.10327E-07 29835   0.498E-03
   1 F= -.25312364E+03 E0= -.25312364E+03  d E =0.000000E+00  mag=    -0.1672
  in kB     -11.55653   -18.59228    -7.98576     0.02300     0.46446     0.23188
  largest force 5.4 meV/Å
point 8
DAV:  14    -0.253123645460E+03   -0.32807E-07   -0.95637E-08 29070   0.568E-03
   1 F= -.25312365E+03 E0= -.25312365E+03  d E =0.000000E+00  mag=    -0.1677
  in kB     -11.56614   -18.60890    -8.01912     0.03047     0.47399     0.25438
  largest force 3.9 meV/Å
point 9
DAV:  14    -0.253123653784E+03   -0.10645E-07   -0.83270E-08 28155   0.502E-03
   1 F= -.25312365E+03 E0= -.25312365E+03  d E =0.000000E+00  mag=    -0.1673
  in kB     -11.52033   -18.52602    -7.97258     0.01702     0.47536     0.22754
  largest force 2.8 meV/Å
point 10
DAV:  14    -0.253123653737E+03    0.10503E-07   -0.11312E-08 24195   0.196E-03
   1 F= -.25312365E+03 E0= -.25312365E+03  d E =0.000000E+00  mag=    -0.1673
  in kB     -11.52357   -18.53036    -7.97778     0.01733     0.47523     0.22747
  largest force 2.2 meV/Å
```

The last point's cell, positions and forces are:

```
  volume of cell :      377.44
      direct lattice vectors                 reciprocal lattice vectors
    -3.713170700 -0.002116800 -0.008359700    -0.269257469 -0.000190969 -0.024002307
    -0.003685300 -7.280988400  0.099271200     0.000120007 -0.137595778 -0.018462758
    -1.245208200 -1.877429700 13.983661700    -0.000161819  0.000976690  0.071628747

 POSITION                                       TOTAL-FORCE (eV/Angst)
 -----------------------------------------------------------------------------------
     -0.90518     -2.11059      6.56478         0.000240      0.000199     -0.000760
     -2.76306     -7.26149      7.61548         0.000464     -0.000173     -0.000126
     -2.76467     -3.19627      7.89601         0.000381      0.000169     -0.000297
     -0.90542     -5.05153      6.81503         0.000712      0.000301     -0.000079
     -0.90857     -3.72877      7.96720         0.000245     -0.000052      0.000160
     -2.76075     -1.54563      6.77012         0.000275      0.000309      0.000154
     -4.45156     -1.93170     12.45986        -0.000773     -0.000887      0.001894
     -2.76033     -5.74825      6.09967         0.000736      0.000268     -0.000308
     -2.77236     -6.88295      9.67121        -0.000340     -0.000263      0.000242
     -0.90570     -2.48030      4.33836         0.000663      0.000546     -0.001343
     -1.57771     -6.49612      1.66253        -0.001551      0.000610     -0.000312
     -2.59132     -3.76722     12.92958        -0.001248     -0.000267     -0.000129
     -2.76198     -4.14510      4.04392         0.000179     -0.000152     -0.000131
     -0.92265     -5.09655     10.06936        -0.000361      0.000084     -0.000086
     -2.60511     -7.54018     13.52678         0.000168      0.000508      0.000313
     -1.62684     -1.62861      1.22014         0.000671     -0.001053      0.000234
     -0.90727     -1.36694     10.00450        -0.000325     -0.000329      0.000453
     -2.77421     -0.62416      4.37672        -0.000136      0.000182      0.000120
 -----------------------------------------------------------------------------------
    total drift:                                0.002978      0.008226      0.010763
```

Strain 5 reversed is ε₂ = −2%.

```
point 1
DAV:  23    -0.253075694574E+03   -0.55652E-06   -0.43798E-07 38970   0.131E-02
   1 F= -.25307569E+03 E0= -.25307569E+03  d E =0.000000E+00  mag=    -0.1770
  in kB       6.38482    29.40317     6.64068     0.28693     1.85981    -0.30948
  largest force 805.6 meV/Å
point 2
DAV:  13    -0.253114207918E+03   -0.24961E-06   -0.98832E-07 40050   0.165E-02
   1 F= -.25311421E+03 E0= -.25311421E+03  d E =0.000000E+00  mag=    -0.1778
  in kB       1.32076     9.00129    -1.75621    -0.04151    -0.84040    -0.29975
  largest force 72.7 meV/Å
point 3
DAV:  13    -0.253107488839E+03    0.75193E-07   -0.35156E-07 39000   0.115E-02
   1 F= -.25310749E+03 E0= -.25310749E+03  d E =0.000000E+00  mag=    -0.1617
  in kB       1.21337     8.78966    -3.28634     0.08524    -0.49347    -0.54369
  largest force 132.1 meV/Å
point 4
DAV:  10    -0.253117395345E+03    0.33846E-06   -0.23841E-06 44820   0.162E-02
   1 F= -.25311740E+03 E0= -.25311740E+03  d E =0.000000E+00  mag=    -0.1704
  in kB       2.11889    10.80871    -2.44332     0.05977    -0.60004    -0.46420
  largest force 29.0 meV/Å
point 5
DAV:  14    -0.253117954502E+03   -0.74393E-07   -0.11523E-07 30120   0.550E-03
   1 F= -.25311795E+03 E0= -.25311795E+03  d E =0.000000E+00  mag=    -0.1699
  in kB       2.22555    10.72379    -1.97787     0.05118    -0.72688    -0.34698
  largest force 19.3 meV/Å
point 6
DAV:  14    -0.253118193101E+03    0.22737E-07   -0.18727E-07 30000   0.669E-03
   1 F= -.25311819E+03 E0= -.25311819E+03  d E =0.000000E+00  mag=    -0.1695
  in kB       2.02886    10.45614    -1.97561     0.03657    -0.67584    -0.39532
  largest force 5.4 meV/Å
point 7
DAV:  14    -0.253118160931E+03   -0.64865E-07   -0.10143E-07 30000   0.542E-03
   1 F= -.25311816E+03 E0= -.25311816E+03  d E =0.000000E+00  mag=    -0.1708
  in kB       2.04664    10.46173    -2.19184     0.02017    -0.64562    -0.32177
  largest force 6.5 meV/Å
point 8
DAV:  14    -0.253118201781E+03   -0.72760E-10   -0.79848E-08 29820   0.500E-03
   1 F= -.25311820E+03 E0= -.25311820E+03  d E =0.000000E+00  mag=    -0.1701
  in kB       2.08923    10.51407    -2.01171     0.04412    -0.68676    -0.37377
  largest force 4.9 meV/Å
point 9
DAV:  14    -0.253118204169E+03   -0.14581E-07   -0.97708E-08 29595   0.515E-03
   1 F= -.25311820E+03 E0= -.25311820E+03  d E =0.000000E+00  mag=    -0.1705
  in kB       2.03432    10.43567    -2.07394     0.02836    -0.67879    -0.39442
  largest force 4.5 meV/Å
point 10
DAV:  14    -0.253118204154E+03   -0.46930E-09   -0.11089E-08 26085   0.202E-03
   1 F= -.25311820E+03 E0= -.25311820E+03  d E =0.000000E+00  mag=    -0.1705
  in kB       2.03620    10.43788    -2.07178     0.02829    -0.67818    -0.39420
  largest force 2.6 meV/Å
```

The last point's cell, positions and forces are:

```
  volume of cell :      362.64
      direct lattice vectors                 reciprocal lattice vectors
    -3.713170700 -0.002033800 -0.008359700    -0.269257469 -0.000198764 -0.024002307
    -0.003685300 -6.995459400  0.099271200     0.000120007 -0.143211933 -0.018462759
    -1.245208200 -1.803805100 13.983661700    -0.000161819  0.001016555  0.071628747

 POSITION                                       TOTAL-FORCE (eV/Angst)
 -----------------------------------------------------------------------------------
     -0.91745     -2.02104      6.52561         0.000470      0.000414     -0.000880
     -2.77438     -6.96524      7.63378         0.000277     -0.000481     -0.000314
     -2.77616     -3.07209      7.89797         0.000409      0.000341      0.001088
     -0.91548     -4.87560      6.83704         0.000357      0.000409     -0.000325
     -0.92028     -3.57153      8.01354         0.000315     -0.000006     -0.000106
     -2.77294     -1.48787      6.71344         0.000440     -0.000045      0.000842
     -4.40012     -1.83888     12.50096        -0.002480     -0.000678      0.000366
     -2.76947     -5.47596      6.11162         0.000819      0.000210      0.000080
     -2.78446     -6.65253      9.68889         0.000226      0.000141     -0.000022
     -0.92158     -2.34883      4.28279         0.000556      0.000188      0.000918
     -1.56780     -6.22657      1.66641        -0.000235     -0.000759     -0.000553
     -2.53725     -3.66028     12.91941         0.000157      0.000564     -0.001143
     -2.77978     -3.99364      4.00637         0.000140      0.000030     -0.000016
     -0.93533     -4.90875     10.12034         0.000222     -0.000268     -0.000663
     -2.55400     -7.17067     13.54588        -0.000804     -0.000909      0.000193
     -1.62928     -1.64480      1.21101        -0.000903      0.000695      0.000674
     -0.91875     -1.38829     10.02431        -0.000046      0.000384      0.000262
     -2.79389     -7.52652      4.43116         0.000080     -0.000229     -0.000400
 -----------------------------------------------------------------------------------
    total drift:                                0.003774     -0.001529      0.013383
```

Strain 6 is ε₃ = 2%.

```
point 1
DAV:  24    -0.253081791150E+03    0.36856E-07   -0.39583E-07 38970   0.105E-02
   1 F= -.25308179E+03 E0= -.25308179E+03  d E =0.000000E+00  mag=    -0.1706
  in kB     -11.04541   -15.71303   -35.65609     0.01710     0.52057     1.34639
  largest force 501.3 meV/Å
point 2
DAV:  15    -0.253122341075E+03   -0.47883E-06   -0.36472E-07 38235   0.117E-02
   1 F= -.25312234E+03 E0= -.25312234E+03  d E =0.000000E+00  mag=    -0.1356
  in kB      -6.80641    -7.72653    -9.62510     0.04668    -0.67828    -1.03554
  largest force 253.7 meV/Å
point 3
DAV:  14    -0.253104560742E+03   -0.44380E-06   -0.33549E-07 38940   0.933E-03
   1 F= -.25310456E+03 E0= -.25310456E+03  d E =0.000000E+00  mag=    -0.1880
  in kB      -8.79914    -4.83131    -4.37942    -0.41558    -0.41565     1.60868
  largest force 314.8 meV/Å
point 4
DAV:  14    -0.253134219566E+03   -0.83550E-06   -0.25591E-07 38715   0.939E-03
   1 F= -.25313422E+03 E0= -.25313422E+03  d E =0.000000E+00  mag=    -0.1557
  in kB      -7.22112    -7.64223   -14.44294    -0.07109     0.01831    -0.10747
  largest force 86.5 meV/Å
point 5
DAV:  14    -0.253136414638E+03   -0.13435E-06   -0.15524E-07 33945   0.706E-03
   1 F= -.25313641E+03 E0= -.25313641E+03  d E =0.000000E+00  mag=    -0.1572
  in kB      -8.02741    -7.96933   -12.41559    -0.14654    -0.53243     0.65400
  largest force 36.4 meV/Å
point 6
DAV:  14    -0.253136933304E+03    0.97934E-08   -0.15968E-07 30165   0.680E-03
   1 F= -.25313693E+03 E0= -.25313693E+03  d E =0.000000E+00  mag=    -0.1602
  in kB      -7.98430    -7.74973   -12.57127    -0.14228    -0.43952     0.60276
  largest force 11.3 meV/Å
point 7
DAV:  14    -0.253137106981E+03   -0.53536E-07   -0.26811E-07 30000   0.891E-03
   1 F= -.25313711E+03 E0= -.25313711E+03  d E =0.000000E+00  mag=    -0.1640
  in kB      -7.86215    -7.67112   -12.76762    -0.12823    -0.36017     0.55115
  largest force 10.7 meV/Å
point 8
DAV:  14    -0.253137090708E+03   -0.68911E-07   -0.14887E-07 30000   0.624E-03
   1 F= -.25313709E+03 E0= -.25313709E+03  d E =0.000000E+00  mag=    -0.1614
  in kB      -7.84922    -7.67235   -12.68266    -0.12498    -0.40282     0.58711
  largest force 4.4 meV/Å
point 9
DAV:  14    -0.253137126707E+03   -0.17917E-07   -0.12138E-07 29895   0.574E-03
   1 F= -.25313713E+03 E0= -.25313713E+03  d E =0.000000E+00  mag=    -0.1622
  in kB      -7.86676    -7.66224   -12.60133    -0.12567    -0.41608     0.63994
  largest force 3.3 meV/Å
point 10
DAV:  14    -0.253137126775E+03   -0.52532E-08   -0.11919E-08 26370   0.206E-03
   1 F= -.25313713E+03 E0= -.25313713E+03  d E =0.000000E+00  mag=    -0.1622
  in kB      -7.86558    -7.66107   -12.60041    -0.12565    -0.41560     0.63976
  largest force 2.5 meV/Å
```

The last point's cell, positions and forces are:

```
  volume of cell :      377.44
      direct lattice vectors                 reciprocal lattice vectors
    -3.713170700 -0.002075300 -0.008526900    -0.269257469 -0.000194788 -0.023531673
    -0.003685300 -7.138223900  0.101256600     0.000120007 -0.140347694 -0.018100744
    -1.245208200 -1.840617400 14.263334900    -0.000161819  0.000996223  0.070224262

 POSITION                                       TOTAL-FORCE (eV/Angst)
 -----------------------------------------------------------------------------------
     -0.89010     -2.06847      6.69491         0.000378     -0.000064      0.000669
     -2.75127     -7.11881      7.77993         0.000023      0.000420      0.000674
     -2.75043     -3.12454      8.05618         0.000397     -0.000367     -0.000547
     -0.89059     -4.96197      6.97860         0.000243      0.000114      0.000056
     -0.89417     -3.65165      8.14607        -0.000143      0.000455     -0.001098
     -2.74625     -1.51774      6.88743        -0.000048      0.000643     -0.000430
     -4.50727     -1.84477     12.69829         0.000141      0.000315      0.001086
     -2.74513     -5.61852      6.24872         0.001028     -0.000137     -0.000528
     -2.76241     -6.76663      9.84317         0.000139     -0.000137      0.000157
     -0.88747     -2.43225      4.46978        -0.001578     -0.000114      0.000684
     -1.60004     -6.38835      1.65902        -0.000885     -0.001299      0.001754
     -2.64805     -3.68767     13.14974        -0.000084      0.000187     -0.001861
     -2.74376     -4.08573      4.15583        -0.000475     -0.000108      0.000417
     -0.91026     -4.99390     10.25247         0.000111     -0.000104      0.000557
     -2.66337     -7.34041     13.82030         0.000634      0.000608     -0.002321
     -1.62232     -1.65336      1.17159         0.000090      0.000230      0.001221
     -0.89959     -1.37139     10.21363         0.000504     -0.000393     -0.000646
     -2.75223     -0.59187      4.48623        -0.000476     -0.000250      0.000158
 -----------------------------------------------------------------------------------
    total drift:                                0.004068      0.005126     -0.000278
```

Strain 6 reversed is ε₃ = −2%.

```
point 1
DAV:  23    -0.253075522273E+03   -0.48857E-06   -0.46715E-07 38970   0.125E-02
   1 F= -.25307552E+03 E0= -.25307552E+03  d E =0.000000E+00  mag=    -0.1624
  in kB       1.18535     7.10784    30.09635     0.04356    -1.06133    -1.76599
  largest force 594.7 meV/Å
point 2
DAV:  15    -0.253128353957E+03   -0.47788E-06   -0.34605E-07 38040   0.953E-03
   1 F= -.25312835E+03 E0= -.25312835E+03  d E =0.000000E+00  mag=    -0.1883
  in kB      -2.00734    -1.16585     3.96756     0.22526     1.19474    -0.71239
  largest force 103.8 meV/Å
point 3
DAV:  11    -0.253128123448E+03    0.39257E-07   -0.46176E-07 39000   0.169E-02
   1 F= -.25312812E+03 E0= -.25312812E+03  d E =0.000000E+00  mag=    -0.1754
  in kB      -1.73844    -2.83856     2.30326     0.00230     0.68771    -0.82855
  largest force 96.0 meV/Å
point 4
DAV:  10    -0.253132517813E+03   -0.41556E-06   -0.65517E-06 55455   0.247E-02
   1 F= -.25313252E+03 E0= -.25313252E+03  d E =0.000000E+00  mag=    -0.1879
  in kB      -1.41269    -1.90252     3.98986     0.13934     0.90268    -0.83756
  largest force 36.2 meV/Å
point 5
DAV:  14    -0.253134647083E+03   -0.30215E-06   -0.27279E-07 34740   0.951E-03
   1 F= -.25313465E+03 E0= -.25313465E+03  d E =0.000000E+00  mag=    -0.1712
  in kB      -1.27842    -1.86230     3.52148     0.20783     0.56624    -0.58291
  largest force 22.8 meV/Å
point 6
DAV:  14    -0.253135022447E+03   -0.17996E-06   -0.18678E-07 30060   0.769E-03
   1 F= -.25313502E+03 E0= -.25313502E+03  d E =0.000000E+00  mag=    -0.1682
  in kB      -1.59248    -2.15267     3.70569     0.29432     0.39922    -0.86726
  largest force 20.6 meV/Å
point 7
DAV:  14    -0.253135276819E+03   -0.27147E-07   -0.20389E-07 30120   0.754E-03
   1 F= -.25313528E+03 E0= -.25313528E+03  d E =0.000000E+00  mag=    -0.1699
  in kB      -1.78677    -2.23196     3.46172     0.17679     0.56635    -0.84469
  largest force 13.4 meV/Å
point 8
DAV:  14    -0.253135401072E+03   -0.75855E-07   -0.22053E-07 30000   0.760E-03
   1 F= -.25313540E+03 E0= -.25313540E+03  d E =0.000000E+00  mag=    -0.1702
  in kB      -1.62292    -2.03265     3.51209     0.12201     0.59677    -0.73793
  largest force 8.1 meV/Å
point 9
DAV:  14    -0.253135471163E+03   -0.58899E-07   -0.18355E-07 30030   0.586E-03
   1 F= -.25313547E+03 E0= -.25313547E+03  d E =0.000000E+00  mag=    -0.1676
  in kB      -1.58920    -2.06561     3.36797     0.11439     0.57010    -0.74028
  largest force 7.8 meV/Å
point 10
DAV:  14    -0.253135604728E+03   -0.16080E-06   -0.13491E-07 30000   0.622E-03
   1 F= -.25313560E+03 E0= -.25313560E+03  d E =0.000000E+00  mag=    -0.1640
  in kB      -1.60194    -2.09225     3.20726     0.17544     0.52926    -0.68644
  largest force 10.8 meV/Å
point 11
DAV:  14    -0.253135655243E+03   -0.54206E-09   -0.83779E-08 29910   0.563E-03
   1 F= -.25313566E+03 E0= -.25313566E+03  d E =0.000000E+00  mag=    -0.1650
  in kB      -1.61339    -2.08914     3.31600     0.13944     0.57218    -0.71553
  largest force 3.7 meV/Å
point 12
DAV:  14    -0.253135655246E+03    0.71595E-08   -0.12451E-08 26265   0.212E-03
   1 F= -.25313566E+03 E0= -.25313566E+03  d E =0.000000E+00  mag=    -0.1650
  in kB      -1.61163    -2.08768     3.31819     0.13925     0.57235    -0.71559
  largest force 3.0 meV/Å
```

The last point's cell, positions and forces are:

```
  volume of cell :      362.64
      direct lattice vectors                 reciprocal lattice vectors
    -3.713170700 -0.002075300 -0.008192500    -0.269257469 -0.000194788 -0.024492150
    -0.003685300 -7.138223900  0.097285800     0.000120007 -0.140347694 -0.018839550
    -1.245208200 -1.840617400 13.703988500    -0.000161819  0.000996224  0.073090558

 POSITION                                       TOTAL-FORCE (eV/Angst)
 -----------------------------------------------------------------------------------
     -0.94285     -2.05188      6.39940         0.000334      0.000433      0.000743
     -2.79557     -7.09783      7.47778         0.000745      0.001423      0.000670
     -2.80098     -3.13187      7.74095         0.000177      0.000193     -0.000225
     -0.94189     -4.95264      6.68242         0.000193      0.000534      0.000143
     -0.94551     -3.63231      7.83960         0.000198     -0.000442     -0.000137
     -2.79752     -1.50394      6.59844         0.000073     -0.000691      0.000317
     -4.30658     -1.99120     12.24226        -0.001977      0.002127     -0.000766
     -2.79710     -5.59432      5.97392         0.000592      0.001117      0.000409
     -2.80653     -6.76842      9.52732        -0.000555     -0.000713     -0.000393
     -0.94803     -2.37873      4.14463         0.000358     -0.000655      0.000157
     -1.51402     -6.32025      1.63959         0.000453      0.000448     -0.000614
     -2.44654     -3.79100     12.71892        -0.000652     -0.001754      0.001913
     -2.80701     -4.03916      3.90707         0.000677     -0.000902     -0.000626
     -0.96000     -5.00599      9.94140        -0.000269      0.000002      0.000203
     -2.45522     -7.41699     13.20662        -0.000431     -0.001648     -0.000530
     -1.64138     -1.61100      1.26316         0.000197      0.000741     -0.001098
     -0.93587     -1.38859      9.81556        -0.000483     -0.000077     -0.000513
     -2.82581     -7.68012      4.32887         0.000371     -0.000137      0.000346
 -----------------------------------------------------------------------------------
    total drift:                               -0.015400     -0.008740     -0.000291
```

### From the stresses to their changes

With a finite basis, VASP's normal stresses carry an offset, which its energies don't, and which falls as one over the volume. It can be read from any strain that changes the volume, provided that both its cells settled and stayed in the same state. Between the two signs, Simpson's rule gives the work per volume as (σ₊ + 4σ₀ + σ₋)·ε/3, and the excess of that over the rise in energy per volume, divided by the change in relative volume, is the offset.

| strain | work (MPa) | rise in energy (MPa) | change in relative volume | offset (GPa) |
| --- | --- | --- | --- | --- |
| 4 | 19.52 | -1.89 | 0.040 | 0.535 |
| 5 | 19.07 | -2.36 | 0.040 | 0.536 |
| 6 | 20.69 | -0.64 | 0.040 | 0.533 |

Their median, 0.535 GPa, times the unstrained volume over the cell's own, is taken off every normal stress from here on. The values span 0.003 GPa. That leaves the unstrained cell with a stress of -0.018 -0.022 0.009 0.001 0.002 -0.003 GPa.

Strain 1. Less the offset, the relaxed stress is 0.005 -0.097 0.090 0.130 -0.025 0.004 GPa, and the opposite strain's -0.050 0.082 -0.043 -0.170 0.022 -0.016. Half their difference is 0.027 -0.089 0.066 0.150 -0.024 0.010 GPa. From the first points, with the atoms clamped, it is -0.019 0.244 -0.118 1.490 0.016 -0.058 GPa. The atoms relaxed away from where the strain put them. Taking half the difference between the two signs, the root mean square and the largest shift of each element are, in mÅ: O 26.9 and 41.7; Ti 32.7 and 45.0; Mn 41.9 and 64.9; Se 76.4 and 90.1.

Strain 2. Less the offset, the relaxed stress is -0.060 -0.087 -0.166 -0.024 0.232 -0.054 GPa, and the opposite strain's 0.019 -0.002 0.036 0.032 -0.226 0.053. Half their difference is -0.039 -0.043 -0.101 -0.028 0.229 -0.053 GPa. From the first points, with the atoms clamped, it is 0.002 -0.041 -0.231 0.016 0.906 -0.043 GPa. The atoms relaxed away from where the strain put them. Taking half the difference between the two signs, the root mean square and the largest shift of each element are, in mÅ: O 18.8 and 27.4; Ti 18.9 and 21.6; Mn 55.8 and 86.0; Se 69.8 and 95.3.

Strain 3. Less the offset, the relaxed stress is 0.004 -0.001 0.063 0.004 -0.065 0.402 GPa, and the opposite strain's -0.008 -0.014 -0.028 -0.009 0.052 -0.417. Half their difference is 0.006 0.006 0.046 0.007 -0.059 0.410 GPa. From the first points, with the atoms clamped, it is 0.007 0.035 0.002 -0.058 -0.042 1.292 GPa. The atoms relaxed away from where the strain put them. Taking half the difference between the two signs, the root mean square and the largest shift of each element are, in mÅ: O 20.6 and 30.8; Ti 23.4 and 30.7; Mn 28.9 and 48.5; Se 50.5 and 79.6.

Strain 4. Less the offset, the relaxed stress is 2.104 0.636 0.291 0.024 -0.030 -0.004 GPa, and the opposite strain's -2.315 -0.740 -0.357 -0.021 0.029 -0.004. Half their difference is 2.209 0.688 0.324 0.023 -0.030 0.000 GPa. From the first points, with the atoms clamped, it is 3.330 1.105 0.619 -0.012 0.001 0.005 GPa. The atoms relaxed away from where the strain put them. Taking half the difference between the two signs, the root mean square and the largest shift of each element are, in mÅ: O 34.3 and 52.9; Ti 26.5 and 28.8; Mn 24.2 and 31.5; Se 32.1 and 65.2.

Strain 5. Less the offset, the relaxed stress is 0.628 1.328 0.273 -0.048 -0.023 -0.002 GPa, and the opposite strain's -0.750 -1.590 -0.339 0.068 0.039 -0.003. Half their difference is 0.689 1.459 0.306 -0.058 -0.031 0.001 GPa. From the first points, with the atoms clamped, it is 1.103 3.247 1.147 0.164 -0.028 0.023 GPa. The atoms relaxed away from where the strain put them. Taking half the difference between the two signs, the root mean square and the largest shift of each element are, in mÅ: O 14.9 and 20.8; Ti 26.9 and 29.0; Mn 29.4 and 34.0; Se 34.8 and 46.4.

Strain 6. Less the offset, the relaxed stress is 0.262 0.241 0.735 0.042 -0.064 0.013 GPa, and the opposite strain's -0.385 -0.337 -0.878 -0.057 0.072 -0.014. Half their difference is 0.323 0.289 0.807 0.049 -0.068 0.013 GPa. From the first points, with the atoms clamped, it is 0.622 1.152 3.298 -0.079 -0.156 0.001 GPa. The atoms relaxed away from where the strain put them. Taking half the difference between the two signs, the root mean square and the largest shift of each element are, in mÅ: O 27.9 and 32.4; Ti 28.2 and 28.3; Mn 80.9 and 126.1; Se 77.0 and 121.2.

### Checks

The energies give a second estimate of each strain's stiffness, ε·Cε/|ε|², which owes nothing to the stresses. It can be much noisier, since the number of plane waves changes in steps with the cell, and so is only a check against gross errors. The sag is the work done on a cell, by the trapezoid rule, less its rise in energy, as a mean over the two signs. It is near zero if the response is linear, and large if the atoms or electrons fell into another state.

| strain | stiffness from the stresses (GPa) | from the energies (GPa) | mean sag (meV/atom) | largest shift of an atom (mÅ) | largest stress that the fit misses (GPa) |
| --- | --- | --- | --- | --- | --- |
| 1 | 5.0 | 5.0 | 0.003 | 106.5 | 0.002 |
| 2 | 7.6 | 7.9 | -0.016 | 100.1 | 0.003 |
| 3 | 13.7 | 13.6 | 0.004 | 90.1 | 0.008 |
| 4 | 110.5 | 110.9 | -0.011 | 65.6 | 0.003 |
| 5 | 73.0 | 73.2 | -0.006 | 57.7 | 0.008 |
| 6 | 40.3 | 39.7 | 0.016 | 158.2 | 0.012 |

To test the strain's size, strain 3 was repeated at half of it.

For ε₆ = 1.5%, the points were:

```
point 1
DAV:  23    -0.253143698671E+03   -0.77515E-06   -0.53948E-07 39000   0.134E-02
   1 F= -.25314370E+03 E0= -.25314370E+03  d E =0.000000E+00  mag=    -0.1692
  in kB      -4.99129    -5.12502    -5.41858    -6.41292     0.28646     0.19692
  largest force 127.3 meV/Å
point 2
DAV:  10    -0.253151097268E+03   -0.49376E-06   -0.59698E-06 68340   0.209E-02
   1 F= -.25315110E+03 E0= -.25315110E+03  d E =0.000000E+00  mag=    -0.1678
  in kB      -5.05945    -5.04418    -5.47182    -1.77416    -0.11106     0.07672
  largest force 18.2 meV/Å
point 3
DAV:  10    -0.253150737277E+03    0.54535E-06   -0.33203E-06 51120   0.180E-02
   1 F= -.25315074E+03 E0= -.25315074E+03  d E =0.000000E+00  mag=    -0.1725
  in kB      -5.27267    -5.30093    -5.88939    -1.91711     0.09589     0.52396
  largest force 33.3 meV/Å
point 4
DAV:  11    -0.253151279179E+03    0.59197E-07   -0.32259E-07 36360   0.102E-02
   1 F= -.25315128E+03 E0= -.25315128E+03  d E =0.000000E+00  mag=    -0.1674
  in kB      -5.23874    -5.17641    -5.40064    -2.08424    -0.01436     0.28062
  largest force 6.6 meV/Å
point 5
DAV:  14    -0.253151282494E+03   -0.26110E-07   -0.15411E-07 30000   0.583E-03
   1 F= -.25315128E+03 E0= -.25315128E+03  d E =0.000000E+00  mag=    -0.1697
  in kB      -5.22998    -5.22501    -5.51566    -1.97328     0.01663     0.34383
  largest force 10.7 meV/Å
point 6
DAV:  14    -0.253151302922E+03   -0.21377E-07   -0.14782E-07 30030   0.541E-03
   1 F= -.25315130E+03 E0= -.25315130E+03  d E =0.000000E+00  mag=    -0.1688
  in kB      -5.18874    -5.16806    -5.49569    -1.92237    -0.03665     0.31206
  largest force 7.3 meV/Å
point 7
DAV:  14    -0.253151307298E+03   -0.19303E-07   -0.13987E-07 29985   0.585E-03
   1 F= -.25315131E+03 E0= -.25315131E+03  d E =0.000000E+00  mag=    -0.1688
  in kB      -5.17895    -5.12505    -5.44106    -1.97517    -0.01618     0.26210
  largest force 5.2 meV/Å
point 8
DAV:  14    -0.253151316466E+03   -0.57044E-08   -0.81194E-08 29565   0.476E-03
   1 F= -.25315132E+03 E0= -.25315132E+03  d E =0.000000E+00  mag=    -0.1688
  in kB      -5.20456    -5.17946    -5.47570    -1.95299    -0.02321     0.31105
  largest force 3.5 meV/Å
point 9
DAV:  14    -0.253151324126E+03   -0.63483E-08   -0.84756E-08 29190   0.513E-03
   1 F= -.25315132E+03 E0= -.25315132E+03  d E =0.000000E+00  mag=    -0.1689
  in kB      -5.18782    -5.16282    -5.43824    -1.94287    -0.01804     0.30061
  largest force 2.5 meV/Å
point 10
DAV:  14    -0.253151324169E+03    0.13461E-08   -0.10500E-08 25635   0.182E-03
   1 F= -.25315132E+03 E0= -.25315132E+03  d E =0.000000E+00  mag=    -0.1689
  in kB      -5.18878    -5.16402    -5.43985    -1.94313    -0.01776     0.30000
  largest force 2.1 meV/Å
```

For ε₆ = −1.5%, the points were:

```
point 1
DAV:  23    -0.253143476999E+03   -0.77427E-06   -0.53671E-07 39000   0.135E-02
   1 F= -.25314348E+03 E0= -.25314348E+03  d E =0.000000E+00  mag=    -0.1661
  in kB      -4.91984    -4.78289    -5.39724     6.47703    -0.28919    -0.22824
  largest force 127.1 meV/Å
point 2
DAV:  11    -0.253150851700E+03   -0.75406E-06   -0.32356E-07 39300   0.136E-02
   1 F= -.25315085E+03 E0= -.25315085E+03  d E =0.000000E+00  mag=    -0.1661
  in kB      -5.05782    -4.99769    -5.26046     1.94652     0.06565    -0.15508
  largest force 18.1 meV/Å
point 3
DAV:  11    -0.253150936611E+03    0.19691E-06   -0.42164E-07 32655   0.124E-02
   1 F= -.25315094E+03 E0= -.25315094E+03  d E =0.000000E+00  mag=    -0.1662
  in kB      -5.21803    -5.22394    -5.32970     2.12176     0.00465    -0.27927
  largest force 10.1 meV/Å
point 4
DAV:  11    -0.253150937311E+03   -0.17046E-06   -0.47170E-07 32745   0.130E-02
   1 F= -.25315094E+03 E0= -.25315094E+03  d E =0.000000E+00  mag=    -0.1672
  in kB      -5.22118    -5.15148    -5.15412     2.15118    -0.02318    -0.34649
  largest force 16.7 meV/Å
point 5
DAV:  14    -0.253150964681E+03   -0.55021E-07   -0.16140E-07 30000   0.617E-03
   1 F= -.25315096E+03 E0= -.25315096E+03  d E =0.000000E+00  mag=    -0.1661
  in kB      -5.13828    -5.08292    -5.24297     2.05566     0.02263    -0.23727
  largest force 6.8 meV/Å
point 6
DAV:  14    -0.253150974073E+03   -0.48847E-07   -0.10122E-07 29880   0.612E-03
   1 F= -.25315097E+03 E0= -.25315097E+03  d E =0.000000E+00  mag=    -0.1666
  in kB      -5.16844    -5.12488    -5.29048     2.08647     0.03501    -0.28611
  largest force 3.4 meV/Å
point 7
DAV:  14    -0.253150969960E+03    0.56178E-07   -0.10526E-07 29955   0.618E-03
   1 F= -.25315097E+03 E0= -.25315097E+03  d E =0.000000E+00  mag=    -0.1659
  in kB      -5.17358    -5.11028    -5.17147     2.10452    -0.02282    -0.31919
  largest force 5.7 meV/Å
point 8
DAV:  14    -0.253150975270E+03    0.98189E-08   -0.87319E-08 29955   0.511E-03
   1 F= -.25315098E+03 E0= -.25315098E+03  d E =0.000000E+00  mag=    -0.1669
  in kB      -5.17821    -5.15286    -5.27647     2.08474     0.02675    -0.25259
  largest force 2.8 meV/Å
point 9
DAV:  14    -0.253150981204E+03   -0.26950E-07   -0.50674E-08 29595   0.374E-03
   1 F= -.25315098E+03 E0= -.25315098E+03  d E =0.000000E+00  mag=    -0.1661
  in kB      -5.16961    -5.10245    -5.24520     2.08948     0.01769    -0.29154
  largest force 1.9 meV/Å
point 10
DAV:  14    -0.253150981186E+03   -0.15571E-08   -0.10214E-08 24675   0.185E-03
   1 F= -.25315098E+03 E0= -.25315098E+03  d E =0.000000E+00  mag=    -0.1661
  in kB      -5.17278    -5.10562    -5.24819     2.08964     0.01745    -0.29187
  largest force 1.8 meV/Å
```

Less the offset, the relaxed stress is -0.016 -0.019 0.009 0.002 -0.030 0.194 GPa, and the opposite strain's -0.018 -0.025 -0.010 -0.002 0.029 -0.209. Half their difference is 0.001 0.003 0.010 0.002 -0.030 0.202 GPa. Doubled, that is 0.002 0.006 0.019 0.004 -0.059 0.403 GPa, against the whole strain's 0.006 0.006 0.046 0.007 -0.059 0.410. The difference has a part of 0.0104 GPa that is common to the three normal stresses, and at most 0.0161 GPa besides. The first is read as noise in the pressure, which any strain would have, and over a normal strain of 2% it is 0.52 GPa in a constant. The second holds noise as well as any curvature, and over the whole strain's smallest component, 3%, it is 0.54 GPa.

### The tensor

A least-squares fit of a tensor with the crystal's symmetry to all these stresses has 15 to spare. It leaves at most 0.60 GPa unexplained in a constant, and a standard deviation of 0.25 GPa. With the atoms relaxed it is, in GPa:

```
   110.5     34.4     16.2      1.0     -1.4      0.1
    34.4     73.0     14.9     -2.9     -1.5      0.2
    16.2     14.9     40.3      2.3     -3.4      1.3
     1.0     -2.9      2.3      5.0     -0.9      0.3
    -1.4     -1.5     -3.4     -0.9      7.6     -1.9
     0.1      0.2      1.3      0.3     -1.9     13.7
```

With the atoms clamped it is:

```
   166.5     55.2     31.0     -0.6      0.1      0.2
    55.2    162.3     57.5      8.2     -1.4      1.2
    31.0     57.5    164.9     -3.9     -7.7      0.1
    -0.6      8.2     -3.9     49.7      0.5     -1.9
     0.1     -1.4     -7.7      0.5     30.2     -1.4
     0.2      1.2      0.1     -1.9     -1.4     43.1
```

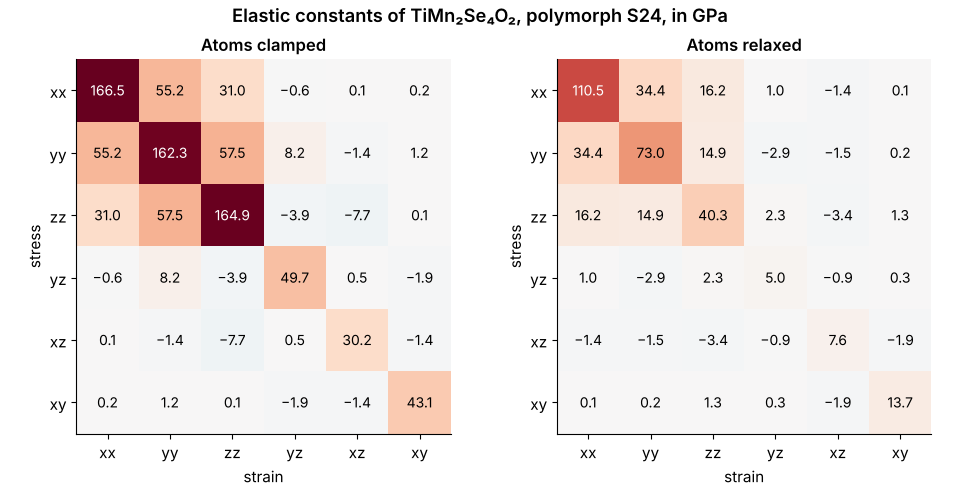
The elastic constants of polymorph S24 in GPa, with the atoms carried along by the strain (left) and after they relax (right). The atoms' own relaxation lowers the six diagonal constants by 34 to 90%.

The error bar of a constant is taken as the root of the summed squares of the fit's scatter and the change with the size of the strain, which is √(0.25² + 0.54²) = 0.59 GPa. A constant with an index of 1, 2 or 3 also has the noise in the pressure, which makes √(0.59² + 0.52²) = 0.79 GPa. It covers those alone, as far as the runs here test them. It leaves out the k-mesh, which wasn't tested, the cutoff, the Fourier grids, the limit on forces, the stress left in the unstrained cell, the functional's error and the effect of temperature.

A crystal is mechanically stable if every strain costs energy, which needs all six eigenvalues to be positive in Kelvin's form, where each shear's row and column is multiplied by √2. They are 8.8, 13.7, 27.5, 36.5, 53.9 and 135.9 GPa. It is mechanically stable, since the tensor's least eigenvalue is 8.8 GPa, for a strain in the proportions ε₂ = 0.08, ε₃ = −0.08, ε₄ = 1, ε₅ = 0.23. This tests uniform strains only. The atoms relax within each strained cell's own size and symmetry, so an unstable vibration need not show.

### A polycrystal's moduli

The compliance is the tensor's inverse. In 1/TPa it is:

```
   10.94    -4.83    -2.43    -3.95    -0.45     0.19
   -4.83    17.66    -5.22    14.02     1.86     0.30
   -2.43    -5.22    29.35   -14.30     9.72    -1.00
   -3.95    14.02   -14.30   218.78    20.18    -0.48
   -0.45     1.86     9.72    20.18   142.49    18.20
    0.19     0.30    -1.00    -0.48    18.20    75.83
```

Voigt's bound gives every grain the same strain. With A = C₁₁ + C₂₂ + C₃₃ = 223.8, B = C₁₂ + C₁₃ + C₂₃ = 65.5 and D = C₄₄ + C₅₅ + C₆₆ = 26.3 GPa, the bulk modulus is (A + 2B)/9 = 39.4 GPa and the shear modulus (A − B + 3D)/15 = 15.8 GPa. Reuss's bound gives every grain the same stress. The same sums of the compliance are A′ = 57.95, B′ = -12.49 and D′ = 437.10 per TPa, so the bulk modulus is 1/(A′ + 2B′) = 30.3 GPa and the shear modulus 15/(4A′ − 4B′ + 3D′) = 9.4 GPa.

Hill's means of the two bounds are K = 34.9 GPa and G = 12.6 GPa. Young's modulus is then 9KG/(3K + G) = 33.8 GPa, and Poisson's ratio (3K − 2G)/(6K + 2G) = 0.339. The universal index of anisotropy comes from the ratios of the bounds, as 5 × 15.808/9.416 + 39.414/30.322 − 6 = 3.69, where an isotropic solid has 0. The bounds are so far apart that the means are only a rough guide.

Pugh's ratio K/G is 2.76. The larger it is, the more easily the crystal shears for its resistance to compression.

### How it depends on direction

Written with four indices, C_ijkl is the entry of Voigt's matrix, and S_ijkl is that of the compliance above, halved for each of its two pairs of indices that is a shear. Along a unit vector n, Young's modulus is 1/(S_ijkl n_i n_j n_k n_l), and the linear compressibility, by which a pressure shortens that direction, is S_ijkk n_i n_j. The shear modulus and Poisson's ratio also depend on a second direction at right angles, so the table has their ranges. The squares of the three sound speeds are the eigenvalues of C_ijkl n_j n_l over the density. The directions are those of the conventional cell.

| direction | Young's modulus (GPa) | linear compressibility (1/TPa) | shear modulus (GPa) | Poisson's ratio | sound speeds (km/s) |
| --- | --- | --- | --- | --- | --- |
| [1 0 0] | 91.4 | 3.71 | 6.8 to 14.1 | 0.12 to 0.54 | 1.25, 1.77, 4.93 |
| [0 1 0] | 57.8 | 7.66 | 4.5 to 13.3 | 0.23 to 0.32 | 1.03, 1.74, 4.02 |
| [0 0 1] | 28.8 | 20.90 | 5.1 to 7.5 | 0.04 to 0.36 | 1.23, 1.35, 2.98 |
| [1 1 0] | 44.5 | 6.54 | 4.5 to 20.1 | 0.19 to 0.52 | 1.01, 2.29, 3.97 |
| [1 −1 0] | 45.5 | 7.09 | 5.3 to 20.0 | 0.17 to 0.50 | 1.16, 2.29, 3.95 |
| [1 0 1] | 26.8 | 16.52 | 5.5 to 9.1 | 0.02 to 0.54 | 1.27, 1.85, 3.07 |
| [1 0 −1] | 25.3 | 23.35 | 4.9 to 9.2 | 0.08 to 0.33 | 1.19, 1.60, 2.86 |
| [0 1 1] | 15.5 | 18.74 | 9.3 to 16.1 | 0.02 to 0.69 | 1.55, 2.08, 2.85 |
| [0 1 −1] | 27.2 | 17.55 | 5.5 to 7.1 | 0.09 to 0.43 | 1.22, 1.47, 3.00 |
| [1 1 1] | 15.9 | 15.62 | 10.1 to 15.9 | 0.03 to 0.72 | 1.77, 2.04, 2.99 |
| [1 1 −1] | 22.4 | 19.75 | 5.8 to 7.8 | 0.11 to 0.45 | 1.34, 1.53, 2.89 |
| [1 −1 1] | 27.6 | 13.95 | 5.4 to 9.1 | 0.20 to 0.41 | 1.34, 1.84, 3.08 |
| [1 −1 −1] | 15.7 | 20.61 | 8.6 to 17.7 | 0.02 to 0.65 | 1.60, 2.09, 2.79 |

Over all directions, given as Cartesian unit vectors, Young's modulus runs from 14.7 GPa along (0.32, 0.67, 0.67) to 91.4 GPa along (1.00, -0.01, 0.00), and the linear compressibility runs from 2.08 per TPa along (0.96, -0.06, -0.28) to 23.56 per TPa along (0.27, -0.13, 0.95). The shear modulus runs from 4.4 to 27.5 GPa, and Poisson's ratio from 0.02 to 0.84.

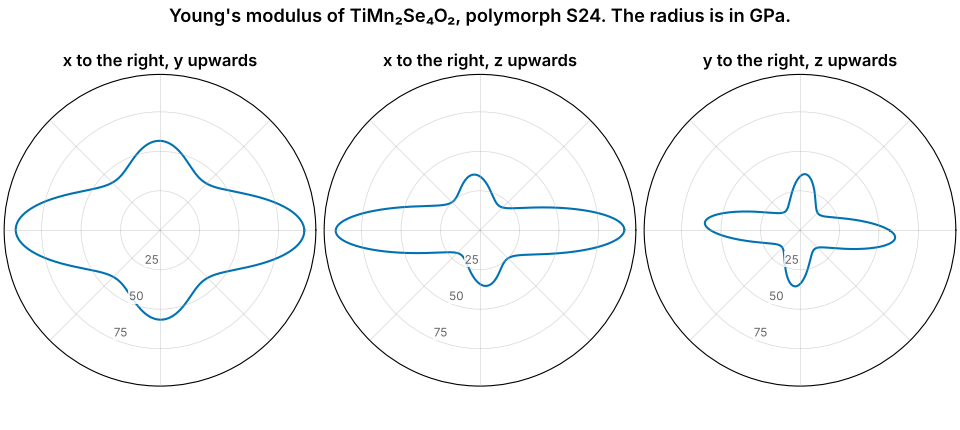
Young's modulus of polymorph S24 along each direction in the three Cartesian planes. An isotropic solid would give three equal circles. Over all directions, in these planes or not, it runs from 14.7 to 91.4 GPa.

### Sound and the Debye temperature

With the standard atomic masses, the cell's 1011.25 u in 370.04 Å³ make a density ρ of 4.538 g/cm³. In a polycrystal the longitudinal speed is √((K + 4G/3)/ρ) = 3.375 km/s and the transverse √(G/ρ) = 1.667 km/s. With these as v_l and v_t, Debye's mean speed is v = [(2/v_t³ + 1/v_l³)/3]^(−1/3) = 1.871 km/s. Averaging the single crystal's own 1/v³ over directions gives 1.744 km/s instead. With 18 atoms in the cell, Debye's wave number is k_D = (6π² N/V)^(1/3) = 1.4228 per Å, and the Debye temperature is ħ k_D v/k_B = 203 K. It governs the lattice's heat capacity at low temperatures, and ignores the optical branches.

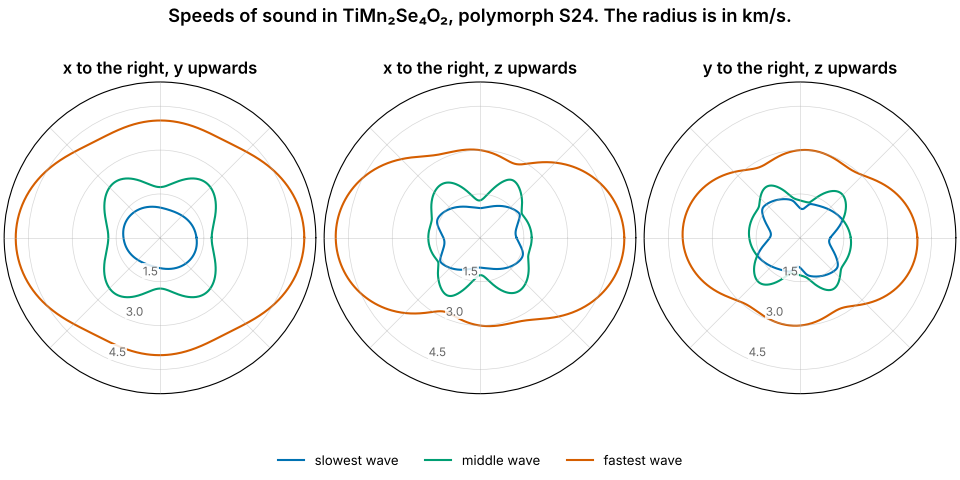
The phase speeds of the three sound waves of polymorph S24 along each direction in the three Cartesian planes. In these planes the slowest falls to 0.99 km/s, and the fastest reaches 4.93 km/s.

For error bars, the working above was repeated on 1,000 tensors. In each, every independent constant was shifted by a Gaussian draw with a standard deviation of 0.59 GPa. The noise in the pressure, 0.52 GPa, was drawn once for all the constants whose indices are both at most 3, and separately for each that has one such index. Half the range that holds the middle 68% of the results gives K = 34.9 ± 0.6 GPa, G = 12.6 ± 0.4 GPa, a Young's modulus of 33.8 ± 1.0 GPa, a Poisson's ratio of 0.339 ± 0.005, a longitudinal speed of 3.37 ± 0.03 km/s, a transverse speed of 1.67 ± 0.03 km/s and a Debye temperature of 203 ± 3 K. These leave out the uncertainty of Hill's mean itself, which the bounds put within ±4.5 GPa for K and ±3.2 GPa for G.

### Films

A film that is held to a substrate has an equal strain e in its plane and no stress on its faces. Its energy per volume is M e², where M is the plane's biaxial modulus, and its strain along the normal is proportional to e. The tensor gives these for the low-index planes:

| plane | biaxial modulus (GPa) | normal strain over e | energy at a misfit of 2% (meV/atom) |
| --- | --- | --- | --- |
| (1 0 0) | 60.4 | -0.45 | 3.1 |
| (0 1 0) | 65.6 | -0.91 | 3.4 |
| (0 0 1) | 113.5 | -0.78 | 5.8 |
| (1 1 0) | 46.2 | -0.83 | 2.4 |
| (1 0 1) | 53.4 | -0.60 | 2.7 |
| (1 0 −1) | 58.0 | -0.74 | 3.0 |
| (1 −1 0) | 49.3 | -0.70 | 2.5 |
| (0 1 1) | 71.8 | -0.94 | 3.7 |
| (0 1 −1) | 55.5 | -1.31 | 2.8 |
| (1 1 1) | 46.3 | -0.74 | 2.4 |
| (1 1 −1) | 41.7 | -1.11 | 2.1 |
| (1 −1 1) | 41.5 | -0.93 | 2.1 |
| (1 −1 −1) | 54.4 | -0.73 | 2.8 |

### How far to trust it

These are the constants of a perfect crystal at 0 K without vibrations. Warming usually softens a crystal, and pores soften a polycrystal much more. No error bar here covers the functional's own error.

## Ideal strength of TiMn2Se4O2, polymorph S24

The ideal strength is the highest stress that a perfect crystal bears before it gives way. A real one fails at its flaws far sooner, but the ideal strength sets the limit, and shows which bonds go first and whether shear or tension is the easier way to fail.

The settings and the unstrained structure are those of the elastic constants: VASP with plane waves up to 600 eV and r²SCAN+rVV10 with a Hubbard U of 1.9 eV on Mn's d shell (fitted to HSE06's moment), in a cell of 18 atoms with a 11×6×3 k-mesh. In this calculation the cell at rest has no gap, so every cell's levels are filled by linear tetrahedra, whether or not its distortion opens one. There is no spin–orbit coupling. The spins are in the lowest collinear order that was found for this structure. A load is applied in steps, each to the last one's relaxed cell. One strain is imposed, and the other five and the atoms relax until those stresses match the unstrained cell's, to forces under 10 meV/Å, or 20 after eight points. A relaxation starts from a guess in the open learned potential PET-OMat, where that stays near the start. That guess could break a bond too soon, so where the stress falls by over 3% straight after its highest, the step is done again without it. So only the first peak is found, which may be a slip or a change of structure rather than a fracture. The first pull is across the most widely spaced planes. The shear slides the most widely spaced planes along their shortest repeat, in one sense only. The cell keeps whatever symmetry the load leaves it, so a weaker way of failing that breaks that symmetry, or needs a larger cell, would be missed. The numbers of k-points and of points in the Fourier grids stay as they were, so along a stretch the k-mesh gets finer and the grids coarser.

For each point the listings have VASP's last cycle, its energy in eV and its stress, and then the largest force. The stress is in kbar, in the order xx, yy, zz, xy, yz, zx, and is positive in compression. In the tables it is multiplied by −0.1 and resolved on the load. It is the true stress, and the strain is the engineering one. Normal stresses first have the finite basis's offset taken off, which is 0.535 GPa, with tension positive, times the unstrained volume over the cell's own. The unstrained cell keeps a stress of -0.018 -0.022 0.009 0.001 0.002 -0.003 GPa, with tension positive and in the order xx, yy, zz, yz, xz, xy. Indices are the conventional cell's, and Cartesian directions refer to the frame that has x along a. The unstrained cell's last point was:

```
DAV:  14    -0.253154731476E+03    0.75452E-08   -0.12121E-08 24405   0.207E-03
   1 F= -.25315473E+03 E0= -.25315473E+03  d E =0.000000E+00  mag=    -0.1675
  in kB      -5.16871    -5.12978    -5.43885     0.03272    -0.00779    -0.02238
```

### The pull across (0 0 1)

In Cartesian axes the pull is along (0.00, 0.01, 1.00). Each step adds a strain of 3% to the last cell.

Step 1:

```
point 1
DAV:  24    -0.252995717746E+03    0.10147E-06   -0.39767E-07 38955   0.109E-02
   1 F= -.25299572E+03 E0= -.25299572E+03  d E =0.000000E+00  mag=    -0.1709
  in kB     -13.80103   -20.52421   -48.94838     0.01983     0.25950     1.94050
  largest force 718.9 meV/Å
point 2
DAV:  13    -0.253109125151E+03   -0.48140E-06   -0.16841E-06 42345   0.189E-02
   1 F= -.25310913E+03 E0= -.25310913E+03  d E =0.000000E+00  mag=    -0.1302
  in kB      -3.97817    -6.94226    -9.39752     0.20273    -0.96613    -0.25529
  largest force 253.0 meV/Å
point 3
DAV:  11    -0.253118403017E+03   -0.86605E-06   -0.17203E-06 42765   0.251E-02
   1 F= -.25311840E+03 E0= -.25311840E+03  d E =0.000000E+00  mag=    -0.1589
  in kB      -5.06471    -3.46135   -15.65778    -0.02643    -0.22591     0.16039
  largest force 78.4 meV/Å
point 4
DAV:  11    -0.253120427016E+03   -0.39437E-06   -0.43429E-07 39000   0.161E-02
   1 F= -.25312043E+03 E0= -.25312043E+03  d E =0.000000E+00  mag=    -0.1427
  in kB      -4.91964    -5.17855   -15.31525     0.02183    -0.00109     0.03639
  largest force 29.5 meV/Å
point 5
DAV:  10    -0.253120993927E+03    0.59700E-06   -0.15651E-06 42885   0.141E-02
   1 F= -.25312099E+03 E0= -.25312099E+03  d E =0.000000E+00  mag=    -0.1513
  in kB      -5.12819    -5.40487   -14.44353     0.03578    -0.10856    -0.04229
  largest force 35.7 meV/Å
point 6
DAV:  12    -0.253121768390E+03   -0.28554E-06   -0.30795E-07 37200   0.112E-02
   1 F= -.25312177E+03 E0= -.25312177E+03  d E =0.000000E+00  mag=    -0.1521
  in kB      -5.05373    -5.18899   -13.97971     0.04509    -0.09502     0.02876
  largest force 14.3 meV/Å
point 7
DAV:  11    -0.253122059830E+03    0.25575E-06   -0.51280E-07 39135   0.155E-02
   1 F= -.25312206E+03 E0= -.25312206E+03  d E =0.000000E+00  mag=    -0.1502
  in kB      -5.03450    -4.80877   -13.89799     0.03785    -0.07120    -0.00167
  largest force 9.2 meV/Å
```

The last point's cell, positions and forces are:

```
  volume of cell :      378.51
      direct lattice vectors                 reciprocal lattice vectors
    -3.705967195 -0.001546128 -0.040691898    -0.269604695 -0.000329894 -0.020970596
    -0.001899321 -7.102769711  0.136153868     0.000263080 -0.141146701 -0.018596701
    -1.118033705 -1.899833117 14.403686314    -0.000764148  0.001333287  0.069543217

 POSITION                                       TOTAL-FORCE (eV/Angst)
 -----------------------------------------------------------------------------------
     -0.79641     -2.08911      6.76922         0.000712     -0.001562      0.004671
     -2.65982     -7.10890      7.87608        -0.000297      0.004087      0.001169
     -2.66425     -3.12647      8.13312         0.001579     -0.003495      0.002233
     -0.80004     -4.96718      7.07613         0.001934     -0.002507     -0.002778
     -0.81248     -3.65816      8.24601        -0.000305      0.006905     -0.005158
     -2.65085     -1.53862      6.94357        -0.000435      0.000860     -0.006790
     -4.44340     -1.88143     12.77803         0.003408     -0.002715      0.000227
     -2.64498     -5.61793      6.32900        -0.000452     -0.002229      0.001749
     -2.68303     -6.76570      9.94137         0.000726      0.000418      0.001776
     -0.77705     -2.45991      4.55078        -0.004391      0.001900     -0.000932
     -1.66356     -6.39881      1.67600        -0.000106      0.005962      0.004324
     -2.58837     -3.73792     13.22788        -0.001842     -0.000036      0.006810
     -2.62686     -4.11191      4.21701         0.000088      0.000622     -0.001183
     -0.83806     -4.98991     10.35117        -0.000244     -0.005174      0.005506
     -2.60986     -7.36325     13.99407         0.000200      0.000107     -0.001779
     -1.66297     -1.68827      1.11521         0.000016     -0.004236     -0.008142
     -0.83009     -1.39672     10.32139         0.000102      0.000968     -0.003598
     -2.63680     -0.62239      4.53379        -0.000692      0.000125      0.001898
 -----------------------------------------------------------------------------------
    total drift:                               -0.010265     -0.011290      0.007280
```

Step 2:

```
point 1
DAV:  23    -0.252972803504E+03   -0.21702E-06   -0.52545E-07 38880   0.142E-02
   1 F= -.25297280E+03 E0= -.25297280E+03  d E =0.000000E+00  mag=    -0.1691
  in kB      -2.78684    -4.02934   -15.26594     0.27126    -0.03277     0.37669
  largest force 161.0 meV/Å
point 2
DAV:  14    -0.253014915565E+03   -0.70466E-06   -0.36735E-07 39090   0.102E-02
   1 F= -.25301492E+03 E0= -.25301492E+03  d E =0.000000E+00  mag=    -0.1619
  in kB      -5.32797    -4.09377   -19.59655    -0.38800    -0.61667    -0.22146
  largest force 150.1 meV/Å
point 3
DAV:  14    -0.253014554417E+03   -0.41573E-06   -0.55122E-07 41670   0.110E-02
   1 F= -.25301455E+03 E0= -.25301455E+03  d E =0.000000E+00  mag=    -0.1270
  in kB      -6.06225    -6.62849   -25.67430     0.54282    -1.30017     0.11370
  largest force 272.7 meV/Å
point 4
DAV:  12    -0.253033562296E+03   -0.11920E-06   -0.15762E-06 43170   0.159E-02
   1 F= -.25303356E+03 E0= -.25303356E+03  d E =0.000000E+00  mag=    -0.1467
  in kB      -5.11990    -5.67569   -21.82834     0.28757     0.08218     0.68590
  largest force 71.8 meV/Å
point 5
DAV:  12    -0.253036731499E+03   -0.10819E-06   -0.10805E-06 42315   0.229E-02
   1 F= -.25303673E+03 E0= -.25303673E+03  d E =0.000000E+00  mag=    -0.1410
  in kB      -4.77973    -4.91658   -19.00538    -0.27244     0.00854     0.02828
  largest force 48.3 meV/Å
point 6
DAV:  12    -0.253039898312E+03   -0.23186E-06   -0.77022E-07 40140   0.159E-02
   1 F= -.25303990E+03 E0= -.25303990E+03  d E =0.000000E+00  mag=    -0.1376
  in kB      -4.88554    -4.49855   -19.37270    -0.06902    -0.10085     0.01769
  largest force 34.6 meV/Å
point 7
DAV:  11    -0.253041732217E+03    0.61374E-06   -0.89407E-07 39780   0.184E-02
   1 F= -.25304173E+03 E0= -.25304173E+03  d E =0.000000E+00  mag=    -0.1410
  in kB      -4.89230    -4.62670   -19.77903     0.11360    -0.14041     0.01540
  largest force 24.5 meV/Å
point 8
DAV:  12    -0.253043040920E+03   -0.41982E-08   -0.48441E-07 39180   0.134E-02
   1 F= -.25304304E+03 E0= -.25304304E+03  d E =0.000000E+00  mag=    -0.1403
  in kB      -4.85409    -4.84785   -19.41836     0.09270    -0.20034    -0.12223
  largest force 13.8 meV/Å
point 9
DAV:  15    -0.253047640786E+03   -0.95097E-08   -0.52512E-07 39000   0.133E-02
   1 F= -.25304764E+03 E0= -.25304764E+03  d E =0.000000E+00  mag=    -0.1398
  in kB      -4.80857    -5.39707   -17.82263     0.05326    -0.36441    -0.46781
  largest force 44.9 meV/Å
point 10
DAV:  14    -0.253050539849E+03   -0.71050E-06   -0.92400E-07 42015   0.167E-02
   1 F= -.25305054E+03 E0= -.25305054E+03  d E =0.000000E+00  mag=    -0.1437
  in kB      -5.05853    -5.49441   -16.97984    -0.15023    -0.45911    -0.69439
  largest force 70.2 meV/Å
point 11
DAV:  13    -0.253053749075E+03   -0.31614E-06   -0.12153E-06 42285   0.183E-02
   1 F= -.25305375E+03 E0= -.25305375E+03  d E =0.000000E+00  mag=    -0.1450
  in kB      -5.16551    -5.75629   -16.48305    -0.19789    -0.59873    -0.92515
  largest force 89.8 meV/Å
point 12
DAV:  12    -0.253057350426E+03   -0.38811E-06   -0.28226E-06 50415   0.274E-02
   1 F= -.25305735E+03 E0= -.25305735E+03  d E =0.000000E+00  mag=    -0.1480
  in kB      -5.01279    -5.73365   -17.89456    -0.19093    -0.58715    -1.03276
  largest force 79.5 meV/Å
point 13
DAV:  11    -0.253060896130E+03    0.71926E-06   -0.18360E-06 45045   0.287E-02
   1 F= -.25306090E+03 E0= -.25306090E+03  d E =0.000000E+00  mag=    -0.1493
  in kB      -4.95828    -5.26334   -18.58271    -0.03462    -0.54056    -0.65313
  largest force 50.9 meV/Å
point 14
DAV:  11    -0.253063604407E+03   -0.42461E-06   -0.15128E-06 42675   0.299E-02
   1 F= -.25306360E+03 E0= -.25306360E+03  d E =0.000000E+00  mag=    -0.1517
  in kB      -4.85712    -4.62318   -19.48438    -0.08515    -0.32501    -0.48877
  largest force 28.5 meV/Å
point 15
DAV:   9    -0.253064376586E+03    0.49665E-06   -0.19242E-06 45750   0.266E-02
   1 F= -.25306438E+03 E0= -.25306438E+03  d E =0.000000E+00  mag=    -0.1460
  in kB      -5.05191    -4.73238   -19.16051     0.05607    -0.33463    -0.48299
  largest force 23.2 meV/Å
point 16
DAV:  12    -0.253066077134E+03    0.78417E-06   -0.28087E-06 52350   0.197E-02
   1 F= -.25306608E+03 E0= -.25306608E+03  d E =0.000000E+00  mag=    -0.1399
  in kB      -5.36604    -4.93575   -18.73849     0.15493    -0.30051    -0.58905
  largest force 33.2 meV/Å
point 17
DAV:  12    -0.253068857954E+03    0.56879E-06   -0.29113E-06 50760   0.209E-02
   1 F= -.25306886E+03 E0= -.25306886E+03  d E =0.000000E+00  mag=    -0.1316
  in kB      -5.43461    -4.92125   -17.83746     0.11495    -0.20776    -0.64816
  largest force 48.0 meV/Å
point 18
DAV:  11    -0.253075137130E+03   -0.58613E-06   -0.56505E-06 63585   0.328E-02
   1 F= -.25307514E+03 E0= -.25307514E+03  d E =0.000000E+00  mag=    -0.1261
  in kB      -5.40928    -4.82782   -16.83224     0.09587    -0.00094    -0.73895
  largest force 44.4 meV/Å
```

The last point's cell, positions and forces are:

```
  volume of cell :      381.55
      direct lattice vectors                 reciprocal lattice vectors
    -3.681982890 -0.013720520 -0.419147871    -0.272441304  0.000598827  0.007434138
    -0.009991675 -7.076836894  0.203877965     0.002757171 -0.141873932 -0.019576077
     0.397954345 -2.027124393 14.747251796    -0.007781471  0.001978400  0.068291174

 POSITION                                       TOTAL-FORCE (eV/Angst)
 -----------------------------------------------------------------------------------
     -3.28615     -2.16095      6.56478         0.000193      0.010166      0.006497
     -1.56408     -7.14346      7.95329         0.005198      0.004596     -0.009251
     -1.59613     -3.17256      8.15879         0.000769     -0.015275      0.018119
     -3.31473     -5.02877      6.88984         0.004741     -0.009932     -0.005704
     -3.44632     -3.71378      8.04413        -0.006937      0.013068     -0.013587
     -1.46829     -1.59813      6.95853         0.009002     -0.005878     -0.001146
     -0.14138     -1.96514     13.04207         0.015969      0.007387     -0.009534
     -1.38999     -5.67658      6.37942        -0.004061      0.004848      0.015966
     -1.78200     -6.79709     10.00769         0.020011      0.006166     -0.005599
     -3.04195     -2.56384      4.38123        -0.010786     -0.012590     -0.020259
     -2.71537     -6.44255      1.47326        -0.026808     -0.015452      0.031770
     -2.01341     -3.84892     13.23679        -0.004213      0.002911      0.022003
     -1.15841     -4.20584      4.25589         0.012368      0.010242     -0.005520
      0.01171     -5.00874     10.56610        -0.007803     -0.012093      0.017759
     -2.12061     -7.46185     14.17448         0.008306     -0.001923     -0.039800
     -2.65635     -1.73198      0.77965        -0.013118      0.012359     -0.017302
      0.01022     -8.51339     10.75144        -0.016165      0.001346      0.030635
     -1.20480     -0.71791      4.54999         0.013335      0.000054     -0.015047
 -----------------------------------------------------------------------------------
    total drift:                               -0.014977     -0.007741     -0.004581
```

The table follows the longest of each kind of bond that the unstrained crystal has, which are the contacts within 1.2 times an atom's nearest distance and under 1 Å longer than the sum of the covalent radii, or else under 1.1 times that sum, counting only a cation's distances to anions. Together, the steps are:

| strain (%) | stress (GPa) | energy (meV/atom) | volume (Å³/atom) | space group | cell's moment (μB) | largest atom's moment (μB) | longest Mn–O (Å) | longest Mn–Se (Å) | longest Ti–O (Å) | longest Ti–Se (Å) |
| --- | --- | --- | --- | --- | --- | --- | --- | --- | --- | --- |
| 0.00 | 0.009 | 0.00 | 20.558 | P1 | 0.17 | 4.09 | 2.265 | 2.674 | 2.145 | 3.036 |
| 3.00 | 0.867 | 1.82 | 21.028 | P1 | 0.15 | 4.10 | 2.249 | 2.684 | 2.155 | 3.069 |
| 6.17 | 1.164 | 4.42 | 21.197 | P1 | 0.13 | 4.10 | 2.234 | 2.700 | 2.151 | 3.084 |

At step 2 the atoms were still moving when the relaxation stopped, with a force of 44 meV/Å, so that row is no relaxed state. In the relaxed steps the other five stresses stay within 0.020 GPa of the unstrained cell's. The first step's rise in stress over its strain is 28.6 GPa, where the elastic tensor, calculated separately, gives 34.6 for a very small one. The work of a step is the mean of stress times volume at its two ends, times its logarithmic strain, summed over the components. Up to step 1 that comes to 1.7 meV per atom, against a rise in energy of 1.8.

The stress was at its highest in the last relaxed step, and the next step did not settle, so that stress, 0.87 GPa at a strain of 3.0%, is only a lower bound on this path's strength.

### The pull along [0 −1 0]

In Cartesian axes the pull is along (0.00, 1.00, -0.01). Each step adds a strain of 3% to the last cell. Step 8, where the stress falls, started without a guess.

Step 1:

```
point 1
DAV:  21    -0.252998018945E+03   -0.27840E-06   -0.29986E-06 51180   0.252E-02
   1 F= -.25299802E+03 E0= -.25299802E+03  d E =0.000000E+00  mag=    -0.1581
  in kB     -20.21037   -48.87698   -20.99342    -0.29095    -1.60189     0.37089
  largest force 972.9 meV/Å
point 2
DAV:  15    -0.253093410070E+03    0.63519E-08   -0.51108E-07 38655   0.145E-02
   1 F= -.25309341E+03 E0= -.25309341E+03  d E =0.000000E+00  mag=    -0.1694
  in kB      -4.35632   -17.23933    -5.90748     0.04907     0.52342    -0.17045
  largest force 181.3 meV/Å
point 3
DAV:  12    -0.253097359178E+03    0.69944E-06   -0.56272E-07 39000   0.139E-02
   1 F= -.25309736E+03 E0= -.25309736E+03  d E =0.000000E+00  mag=    -0.1732
  in kB      -5.14763   -21.21740    -4.58375     0.20450     0.28590     0.45253
  largest force 49.2 meV/Å
point 4
DAV:  11    -0.253097945409E+03   -0.23824E-06   -0.70244E-07 39240   0.141E-02
   1 F= -.25309795E+03 E0= -.25309795E+03  d E =0.000000E+00  mag=    -0.1620
  in kB      -4.75338   -22.11486    -5.13282    -0.08105     0.08647    -0.40370
  largest force 55.3 meV/Å
point 5
DAV:   8    -0.253098635293E+03   -0.77376E-06   -0.19019E-06 47415   0.268E-02
   1 F= -.25309864E+03 E0= -.25309864E+03  d E =0.000000E+00  mag=    -0.1682
  in kB      -5.25840   -21.09339    -5.68469     0.02070     0.18772     0.02753
  largest force 21.4 meV/Å
point 6
DAV:   9    -0.253098641823E+03   -0.46844E-06   -0.11522E-06 39600   0.273E-02
   1 F= -.25309864E+03 E0= -.25309864E+03  d E =0.000000E+00  mag=    -0.1701
  in kB      -5.01020   -21.04706    -5.17120     0.03673     0.18749    -0.00351
  largest force 8.9 meV/Å
```

The last point's cell, positions and forces are:

```
  volume of cell :      375.01
      direct lattice vectors                 reciprocal lattice vectors
    -3.683368851 -0.004248986 -0.014497614    -0.271397250  0.000103575 -0.023746171
    -0.007561956 -7.353034735  0.054354017     0.000227077 -0.136130050 -0.017795678
    -1.212936873 -1.813208022 13.854862296    -0.000284879  0.000534160  0.072221794

 POSITION                                       TOTAL-FORCE (eV/Angst)
 -----------------------------------------------------------------------------------
     -0.88855     -2.09973      6.48983        -0.000173      0.000807      0.000332
     -2.73332     -7.28918      7.49547        -0.001154      0.003918      0.001541
     -2.73502     -3.18577      7.82428        -0.001182     -0.001461      0.000532
     -0.88838     -5.05553      6.72016         0.000879     -0.002238      0.000968
     -0.89394     -3.73829      7.87861         0.002317      0.002210      0.000094
     -2.72932     -1.51321      6.71485        -0.001121     -0.005399     -0.000339
     -4.37958     -1.89712     12.34695         0.005791      0.000177     -0.006757
     -2.72660     -5.77363      5.98628        -0.001296      0.001238      0.000374
     -2.74811     -6.90643      9.54960         0.002414     -0.001314     -0.002883
     -0.88458     -2.46647      4.25554        -0.006335      0.003037      0.003819
     -1.57257     -6.53259      1.60930        -0.001808     -0.000491     -0.002337
     -2.53309     -3.72917     12.83522        -0.003368     -0.000281      0.003643
     -2.72471     -4.14613      3.94536        -0.003217      0.002341      0.002523
     -0.91473     -5.11480      9.97554         0.001762     -0.001690      0.002273
     -2.55192     -7.54920     13.33285         0.002387      0.000107      0.001588
     -1.63692     -1.60069      1.24533         0.004355     -0.001673     -0.005050
     -0.89310     -1.33239      9.90537         0.001964     -0.000273     -0.001727
     -2.74378     -0.59561      4.32470        -0.002215      0.000984      0.001404
 -----------------------------------------------------------------------------------
    total drift:                               -0.004812      0.002175     -0.010143
```

Step 2:

```
point 1
DAV:  24    -0.252834443527E+03   -0.39762E-06   -0.50411E-07 39060   0.111E-02
   1 F= -.25283444E+03 E0= -.25283444E+03  d E =0.000000E+00  mag=    -0.1617
  in kB     -19.93897   -62.91747   -20.45703    -0.29664    -1.45274     0.36379
  largest force 949.2 meV/Å
point 2
DAV:  14    -0.252928019302E+03    0.71473E-06   -0.62654E-07 39000   0.169E-02
   1 F= -.25292802E+03 E0= -.25292802E+03  d E =0.000000E+00  mag=    -0.1921
  in kB      -5.41128   -30.68400    -5.82905     0.47520     0.73553     0.81552
  largest force 191.3 meV/Å
point 3
DAV:  12    -0.252927408869E+03    0.74601E-06   -0.13073E-06 42750   0.278E-02
   1 F= -.25292741E+03 E0= -.25292741E+03  d E =0.000000E+00  mag=    -0.1516
  in kB      -1.92129   -33.39235    -3.60489    -0.45565     0.40734    -1.24138
  largest force 131.0 meV/Å
point 4
DAV:  12    -0.252935625557E+03   -0.47308E-06   -0.13943E-06 42090   0.155E-02
   1 F= -.25293563E+03 E0= -.25293563E+03  d E =0.000000E+00  mag=    -0.1700
  in kB      -5.52693   -36.85705    -4.33805    -0.23106     0.08635     0.13977
  largest force 77.8 meV/Å
point 5
DAV:  14    -0.252937155689E+03   -0.30396E-06   -0.36681E-07 32745   0.119E-02
   1 F= -.25293716E+03 E0= -.25293716E+03  d E =0.000000E+00  mag=    -0.1768
  in kB      -5.42163   -34.63161    -5.87669     0.15751     0.45869     0.05193
  largest force 29.2 meV/Å
point 6
DAV:  11    -0.252937715353E+03    0.18445E-06   -0.60711E-07 38205   0.160E-02
   1 F= -.25293772E+03 E0= -.25293772E+03  d E =0.000000E+00  mag=    -0.1750
  in kB      -4.93816   -34.82356    -5.19951    -0.00171     0.38545    -0.02297
  largest force 9.7 meV/Å
```

The last point's cell, positions and forces are:

```
  volume of cell :      380.42
      direct lattice vectors                 reciprocal lattice vectors
    -3.654914156 -0.005327891 -0.015207510    -0.273505268  0.000229040 -0.023866142
    -0.009366913 -7.574068620  0.034657263     0.000265785 -0.132110268 -0.017593515
    -1.200991525 -1.832976436 13.745735661    -0.000303261  0.000333344  0.072767789

 POSITION                                       TOTAL-FORCE (eV/Angst)
 -----------------------------------------------------------------------------------
     -0.88159     -2.16621      6.45792        -0.000083      0.000250      0.002609
     -2.70983     -7.49717      7.39809        -0.000031      0.007967      0.003507
     -2.71319     -3.27819      7.77363        -0.000710     -0.002157      0.001415
     -0.88079     -5.19032      6.62852        -0.000822     -0.003939     -0.002566
     -0.88586     -3.86649      7.77784        -0.000715      0.005507     -0.000993
     -2.70814     -1.54241      6.71532        -0.000909     -0.008788     -0.003920
     -4.34939     -1.88471     12.24349         0.006166     -0.002181     -0.006298
     -2.70474     -5.97271      5.89036        -0.000699     -0.000594     -0.001539
     -2.72136     -7.06268      9.44512        -0.000180      0.002443     -0.000127
     -0.87897     -2.56090      4.23547        -0.001030     -0.001884      0.005443
     -1.56348     -6.75137      1.61024         0.000917      0.005137     -0.000200
     -2.51974     -3.73676     12.71652         0.003333     -0.000996     -0.000766
     -2.70308     -4.25864      3.88707        -0.000136     -0.001070      0.001090
     -0.90249     -5.25325      9.87100         0.000094      0.001623      0.002319
     -2.53756     -7.75856     13.23353        -0.001509     -0.001117      0.000500
     -1.61555     -1.59248      1.23762        -0.002340     -0.001143     -0.000461
     -0.88804     -8.85989      9.84887        -0.001724      0.001029     -0.001294
     -2.72548     -0.66260      4.31102         0.000378     -0.000088      0.001281
 -----------------------------------------------------------------------------------
    total drift:                                0.002288     -0.008538      0.009809
```

Step 3:

```
point 1
DAV:  25    -0.252578384564E+03    0.40569E-06   -0.41243E-07 38970   0.121E-02
   1 F= -.25257838E+03 E0= -.25257838E+03  d E =0.000000E+00  mag=    -0.1678
  in kB     -19.65271   -74.73348   -20.03838    -0.31699    -1.28468     0.33681
  largest force 926.3 meV/Å
point 2
DAV:  14    -0.252675538012E+03    0.44506E-06   -0.69597E-07 39060   0.164E-02
   1 F= -.25267554E+03 E0= -.25267554E+03  d E =0.000000E+00  mag=    -0.2038
  in kB      -5.44036   -42.02058    -5.58966     0.15590     0.55883     0.66424
  largest force 201.4 meV/Å
point 3
DAV:  12    -0.252677371956E+03    0.66355E-06   -0.25042E-06 46365   0.289E-02
   1 F= -.25267737E+03 E0= -.25267737E+03  d E =0.000000E+00  mag=    -0.1505
  in kB      -1.91704   -45.59383    -4.72767    -0.27339     0.42834    -0.93338
  largest force 104.2 meV/Å
point 4
DAV:  12    -0.252682904374E+03   -0.56861E-06   -0.27119E-06 45645   0.202E-02
   1 F= -.25268290E+03 E0= -.25268290E+03  d E =0.000000E+00  mag=    -0.1728
  in kB      -5.34024   -48.59840    -3.87866    -0.07777     0.41991     0.09407
  largest force 89.5 meV/Å
point 5
DAV:  15    -0.252685290743E+03   -0.29765E-06   -0.32071E-07 30630   0.116E-02
   1 F= -.25268529E+03 E0= -.25268529E+03  d E =0.000000E+00  mag=    -0.1720
  in kB      -5.46963   -46.16607    -5.76622     0.05543     0.50846     0.12524
  largest force 38.2 meV/Å
point 6
DAV:  11    -0.252686060675E+03    0.82560E-06   -0.10486E-06 40335   0.183E-02
   1 F= -.25268606E+03 E0= -.25268606E+03  d E =0.000000E+00  mag=    -0.1726
  in kB      -4.84821   -46.20169    -5.09624    -0.01970     0.57014    -0.07414
  largest force 11.1 meV/Å
point 7
DAV:   9    -0.252686070968E+03   -0.51346E-06   -0.27004E-06 46845   0.231E-02
   1 F= -.25268607E+03 E0= -.25268607E+03  d E =0.000000E+00  mag=    -0.1653
  in kB      -4.77984   -46.50856    -5.13960     0.01198     0.55812    -0.03015
  largest force 17.9 meV/Å
point 8
DAV:   9    -0.252686107939E+03    0.49372E-06   -0.89831E-07 39015   0.187E-02
   1 F= -.25268611E+03 E0= -.25268611E+03  d E =0.000000E+00  mag=    -0.1708
  in kB      -4.88352   -46.36733    -5.14068    -0.00300     0.54063    -0.02554
  largest force 11.8 meV/Å
point 9
DAV:   9    -0.252686129456E+03    0.77958E-06   -0.40304E-07 31245   0.124E-02
   1 F= -.25268613E+03 E0= -.25268613E+03  d E =0.000000E+00  mag=    -0.1676
  in kB      -5.02429   -46.57633    -5.26200     0.01668     0.52839    -0.01088
  largest force 15.9 meV/Å
```

The last point's cell, positions and forces are:

```
  volume of cell :      385.51
      direct lattice vectors                 reciprocal lattice vectors
    -3.627912580 -0.007194599 -0.018945582    -0.275517082  0.000345492 -0.023783867
    -0.012904421 -7.801305479  0.036163232     0.000347233 -0.128266681 -0.017782675
    -1.178429423 -1.891953985 13.623679598    -0.000384066  0.000340957  0.073415737

 POSITION                                       TOTAL-FORCE (eV/Angst)
 -----------------------------------------------------------------------------------
     -0.86510     -2.25917      6.43147         0.000067      0.000098     -0.000844
     -2.67737     -7.73425      7.30404        -0.001084     -0.008798     -0.002309
     -2.68340     -3.40533      7.72594         0.000984      0.002220     -0.003093
     -0.86282     -5.35811      6.54530         0.000641      0.003245      0.001553
     -0.86896     -4.02188      7.68184        -0.000759     -0.005292      0.001426
     -2.67840     -1.60055      6.71970         0.001725      0.008444      0.005089
     -4.32378     -1.88556     12.12081        -0.000182      0.013438      0.008471
     -2.67205     -6.19755      5.80655         0.001531     -0.005749     -0.000665
     -2.68955     -7.23868      9.33552        -0.000536      0.000341      0.001379
     -0.86251     -2.67927      4.21877         0.001318     -0.006555     -0.002672
     -1.56937     -6.98328      1.63710        -0.001321     -0.003200     -0.000717
     -2.50535     -3.75788     12.56394        -0.004560     -0.000078      0.000344
     -2.67020     -4.39518      3.84022         0.001046      0.000035      0.000528
     -0.88430     -5.41928      9.77179        -0.000136     -0.001069     -0.003318
     -2.53208     -7.99991     13.15564         0.000511     -0.004382     -0.003940
     -1.60431     -1.58872      1.21260         0.001118      0.002247      0.002298
     -0.86974     -9.05300      9.73997        -0.000029      0.003584     -0.002585
     -2.69662     -0.76458      4.29279        -0.000335      0.001471     -0.000943
 -----------------------------------------------------------------------------------
    total drift:                               -0.003810      0.010881      0.003291
```

Step 4:

```
point 1
DAV:  22    -0.252241752312E+03   -0.38487E-06   -0.13273E-06 41295   0.162E-02
   1 F= -.25224175E+03 E0= -.25224175E+03  d E =0.000000E+00  mag=    -0.1808
  in kB     -19.95336   -84.78215   -19.72340    -0.31227    -1.20449     0.39709
  largest force 907.6 meV/Å
point 2
DAV:  16    -0.252346709893E+03    0.18076E-06   -0.30918E-07 38610   0.106E-02
   1 F= -.25234671E+03 E0= -.25234671E+03  d E =0.000000E+00  mag=    -0.1307
  in kB      -4.40022   -52.62046    -5.73644     0.07606     0.46635     0.24015
  largest force 174.3 meV/Å
point 3
DAV:  14    -0.252354557930E+03    0.16400E-06   -0.45935E-07 38910   0.159E-02
   1 F= -.25235456E+03 E0= -.25235456E+03  d E =0.000000E+00  mag=    -0.0654
  in kB      -3.39326   -56.52820    -3.51815    -0.13578     0.67734    -0.22092
  largest force 75.3 meV/Å
point 4
DAV:  12    -0.252356801083E+03   -0.86558E-06   -0.83757E-07 39165   0.175E-02
   1 F= -.25235680E+03 E0= -.25235680E+03  d E =0.000000E+00  mag=    -0.0315
  in kB      -4.93726   -56.42948    -5.38010    -0.02540     0.55798     0.10507
  largest force 62.3 meV/Å
point 5
DAV:  12    -0.252357744570E+03    0.70635E-06   -0.51161E-07 39255   0.106E-02
   1 F= -.25235774E+03 E0= -.25235774E+03  d E =0.000000E+00  mag=    -0.0047
  in kB      -5.47746   -55.51715    -5.57003     0.02404     0.58198     0.03067
  largest force 41.2 meV/Å
point 6
DAV:  10    -0.252358793870E+03   -0.74166E-06   -0.23247E-06 43155   0.240E-02
   1 F= -.25235879E+03 E0= -.25235879E+03  d E =0.000000E+00  mag=     0.0479
  in kB      -4.94841   -54.54945    -5.16933    -0.04094     0.67546    -0.05337
  largest force 22.8 meV/Å
point 7
DAV:  10    -0.252359888085E+03   -0.85454E-06   -0.14622E-06 41565   0.283E-02
   1 F= -.25235989E+03 E0= -.25235989E+03  d E =0.000000E+00  mag=     0.1047
  in kB      -4.91169   -53.98248    -4.87996    -0.00283     0.59673    -0.04536
  largest force 16.3 meV/Å
point 8
DAV:  14    -0.252354161281E+03    0.70522E-06   -0.90148E-07 39120   0.175E-02
   1 F= -.25235416E+03 E0= -.25235416E+03  d E =0.000000E+00  mag=     0.3853
  in kB      -4.66548   -50.89983    -2.66953    -0.27094     0.74620    -0.47663
  largest force 140.9 meV/Å
point 9
DAV:  15    -0.252360866589E+03   -0.18525E-06   -0.42790E-07 39000   0.133E-02
   1 F= -.25236087E+03 E0= -.25236087E+03  d E =0.000000E+00  mag=     0.1466
  in kB      -4.82260   -53.44430    -5.17413     0.01546     0.56145     0.06935
  largest force 33.5 meV/Å
point 10
DAV:  12    -0.252362746468E+03   -0.61458E-06   -0.31335E-06 46425   0.171E-02
   1 F= -.25236275E+03 E0= -.25236275E+03  d E =0.000000E+00  mag=     0.2510
  in kB      -5.10094   -52.39403    -5.79798    -0.07146     0.53235     0.11948
  largest force 35.9 meV/Å
point 11
DAV:  12    -0.252363384616E+03    0.30394E-06   -0.46391E-07 39030   0.102E-02
   1 F= -.25236338E+03 E0= -.25236338E+03  d E =0.000000E+00  mag=     0.2877
  in kB      -4.99476   -51.72503    -5.35585    -0.10677     0.58217     0.04867
  largest force 18.4 meV/Å
```

The last point's cell, positions and forces are:

```
  volume of cell :      383.36
      direct lattice vectors                 reciprocal lattice vectors
    -3.589048738 -0.020997344 -0.053633147    -0.278310923  0.001469267 -0.021616896
    -0.042277146 -8.036292736 -0.001908936     0.000991675 -0.124436513 -0.017644547
    -1.041160050 -1.890789987 13.276102970    -0.001124185 -0.000011957  0.075233443

 POSITION                                       TOTAL-FORCE (eV/Angst)
 -----------------------------------------------------------------------------------
     -0.81235     -2.29633      6.34812        -0.000606      0.000661     -0.003548
     -2.58609     -7.86373      7.02399        -0.009222     -0.013712      0.008116
     -2.61183     -3.53701      7.59222        -0.001104      0.007431     -0.000846
     -0.80162     -5.46750      6.33825         0.000009      0.005177      0.003543
     -0.81497     -4.13962      7.49172        -0.000710     -0.014958      0.003019
     -2.61347     -1.59428      6.78966         0.008070      0.005943     -0.005335
     -4.14320     -2.01063     11.66201         0.000706     -0.013269     -0.004866
     -2.58326     -6.34477      5.57443        -0.002580      0.006034     -0.001941
     -2.59847     -7.34472      9.01782         0.003300      0.012051      0.007884
     -0.80216     -2.68952      4.16976         0.001915     -0.000712     -0.009638
     -1.61565     -7.22261      1.48637         0.000994     -0.001192     -0.002715
     -2.34697     -3.86360     12.19126        -0.000050     -0.000198      0.007681
     -2.57754     -4.41063      3.67549         0.002114      0.000368      0.001121
     -0.82882     -5.54648      9.58111        -0.000187     -0.000231     -0.004647
     -2.41287     -8.30501     12.62765        -0.001879     -0.005596      0.002339
     -1.61750     -1.59502      1.17627        -0.000681      0.008906     -0.000353
     -0.78911     -9.29072      9.28130         0.000087      0.007141      0.001302
     -2.62308     -0.83989      4.20730        -0.000177     -0.003847     -0.001116
 -----------------------------------------------------------------------------------
    total drift:                               -0.002273      0.001087      0.001389
```

Step 5:

```
point 1
DAV:  26    -0.251885895361E+03    0.79162E-07   -0.41557E-07 38970   0.114E-02
   1 F= -.25188590E+03 E0= -.25188590E+03  d E =0.000000E+00  mag=     0.2535
  in kB     -20.73659   -89.62463   -19.92160    -0.62650    -0.74774     0.56153
  largest force 814.4 meV/Å
point 2
DAV:  14    -0.251986394758E+03   -0.36761E-06   -0.87064E-07 39705   0.235E-02
   1 F= -.25198639E+03 E0= -.25198639E+03  d E =0.000000E+00  mag=     0.5331
  in kB      -2.80420   -56.41839    -3.50557    -0.02301     1.58582     0.21432
  largest force 229.1 meV/Å
point 3
DAV:  13    -0.251985932048E+03   -0.50573E-06   -0.68143E-07 39120   0.163E-02
   1 F= -.25198593E+03 E0= -.25198593E+03  d E =0.000000E+00  mag=     0.3741
  in kB      -1.81683   -54.64206    -2.86455     0.46911     0.82122    -0.35380
  largest force 466.1 meV/Å
point 4
DAV:  14    -0.252006158748E+03    0.65262E-07   -0.49879E-07 38955   0.122E-02
   1 F= -.25200616E+03 E0= -.25200616E+03  d E =0.000000E+00  mag=     0.4604
  in kB      -5.81102   -61.85152    -5.62737     0.01778     0.71895    -0.07891
  largest force 85.2 meV/Å
point 5
DAV:  11    -0.252011105743E+03   -0.28413E-06   -0.25992E-06 45060   0.299E-02
   1 F= -.25201111E+03 E0= -.25201111E+03  d E =0.000000E+00  mag=     0.5398
  in kB      -5.35803   -58.36808    -5.82853    -0.02172     0.93944     0.19443
  largest force 121.3 meV/Å
point 6
DAV:  12    -0.252013741129E+03   -0.77001E-06   -0.90681E-07 41145   0.149E-02
   1 F= -.25201374E+03 E0= -.25201374E+03  d E =0.000000E+00  mag=     0.5352
  in kB      -5.00824   -56.84760    -5.03598     0.06538     0.72582    -0.08540
  largest force 32.7 meV/Å
point 7
DAV:  12    -0.252016283706E+03   -0.30233E-06   -0.22368E-06 47160   0.192E-02
   1 F= -.25201628E+03 E0= -.25201628E+03  d E =0.000000E+00  mag=     0.5691
  in kB      -4.57024   -53.72907    -4.38064     0.17926     0.40452    -0.03903
  largest force 67.5 meV/Å
point 8
DAV:  13    -0.252017468409E+03   -0.38297E-06   -0.41073E-07 38385   0.105E-02
   1 F= -.25201747E+03 E0= -.25201747E+03  d E =0.000000E+00  mag=     0.5910
  in kB      -4.76276   -52.75475    -4.96032     0.18387     0.33349    -0.10954
  largest force 39.2 meV/Å
point 9
DAV:  10    -0.252017799775E+03   -0.65345E-06   -0.32201E-06 56430   0.160E-02
   1 F= -.25201780E+03 E0= -.25201780E+03  d E =0.000000E+00  mag=     0.6107
  in kB      -4.83144   -52.20166    -5.29877     0.14809     0.43835     0.04738
  largest force 14.2 meV/Å
```

The last point's cell, positions and forces are:

```
  volume of cell :      389.96
      direct lattice vectors                 reciprocal lattice vectors
    -3.571581575 -0.004094393 -0.042946208    -0.279716387  0.000227539 -0.022610588
    -0.000501777 -8.279350615 -0.077110590     0.000338824 -0.120627111 -0.016677707
    -1.065074415 -1.822158698 13.157736188    -0.000910995 -0.000706190  0.075829377

 POSITION                                       TOTAL-FORCE (eV/Angst)
 -----------------------------------------------------------------------------------
     -0.76705     -2.30080      6.33205         0.001095     -0.000687      0.003192
     -2.54670     -7.99741      6.77393        -0.000894     -0.005449      0.005465
     -2.56688     -3.49465      7.62919        -0.001202     -0.001504     -0.000364
     -0.76701     -5.41398      6.31792         0.000057      0.007712      0.004765
     -0.77987     -4.11172      7.51554         0.000255     -0.003520     -0.004943
     -2.55732     -1.53270      6.79026        -0.002911      0.003134      0.000469
     -4.24210     -1.90899     11.50246        -0.003038     -0.000483      0.000023
     -2.54413     -6.29348      5.60177        -0.001347      0.002976     -0.013851
     -2.57425     -7.40936      8.78039         0.004909     -0.005860      0.001841
     -0.75843     -2.89299      4.17268        -0.000407     -0.000765     -0.004788
     -1.60650     -7.54429      1.39636         0.000872      0.001654     -0.004359
     -2.46024     -3.78754     11.96899        -0.000956      0.000058      0.005257
     -2.53356     -4.58002      3.59075        -0.000520     -0.003732      0.002989
     -0.80256     -5.65106      9.50198         0.000320      0.001191     -0.000908
     -2.46796     -8.48389     12.44201         0.000824     -0.001547      0.004379
     -1.63101     -1.65994      1.08843         0.000194     -0.000329     -0.004241
     -0.78147     -9.42501      9.03259         0.003589      0.003046      0.000521
     -2.55475     -1.10409      4.12333        -0.000841      0.004106      0.004555
 -----------------------------------------------------------------------------------
    total drift:                                0.000682     -0.020153      0.000498
```

Step 6:

```
point 1
DAV:  25    -0.251532510993E+03   -0.47889E-06   -0.63246E-07 39570   0.140E-02
   1 F= -.25153251E+03 E0= -.25153251E+03  d E =0.000000E+00  mag=     0.5586
  in kB     -20.09025   -88.78136   -19.43163    -0.12490    -0.43276     0.48883
  largest force 663.5 meV/Å
point 2
DAV:  15    -0.251644210403E+03    0.44245E-06   -0.71562E-07 39000   0.151E-02
   1 F= -.25164421E+03 E0= -.25164421E+03  d E =0.000000E+00  mag=     0.6950
  in kB      -3.92334   -57.29776    -6.05128     0.14966     1.54356    -0.01380
  largest force 161.1 meV/Å
point 3
DAV:  12    -0.251651825414E+03   -0.11257E-06   -0.19037E-06 42615   0.189E-02
   1 F= -.25165183E+03 E0= -.25165183E+03  d E =0.000000E+00  mag=     0.6857
  in kB      -4.67121   -60.08265    -4.57672    -0.10741     0.29615     0.04531
  largest force 61.8 meV/Å
point 4
DAV:  10    -0.251653359350E+03    0.73605E-06   -0.76246E-06 60630   0.363E-02
   1 F= -.25165336E+03 E0= -.25165336E+03  d E =0.000000E+00  mag=     0.6824
  in kB      -4.70034   -59.95498    -5.10728    -0.12833     0.58636     0.03564
  largest force 44.0 meV/Å
point 5
DAV:  11    -0.251654437968E+03   -0.14537E-06   -0.63559E-07 39000   0.208E-02
   1 F= -.25165444E+03 E0= -.25165444E+03  d E =0.000000E+00  mag=     0.6892
  in kB      -5.11121   -59.22723    -5.62953    -0.01350     0.82580     0.04774
  largest force 31.7 meV/Å
point 6
DAV:  13    -0.251654886304E+03    0.39818E-06   -0.52761E-07 35310   0.161E-02
   1 F= -.25165489E+03 E0= -.25165489E+03  d E =0.000000E+00  mag=     0.6853
  in kB      -4.98303   -59.02982    -5.16524     0.07273     0.92809    -0.03592
  largest force 29.4 meV/Å
point 7
DAV:  10    -0.251655272529E+03    0.38767E-06   -0.47850E-06 55785   0.173E-02
   1 F= -.25165527E+03 E0= -.25165527E+03  d E =0.000000E+00  mag=     0.6839
  in kB      -4.58420   -58.64570    -5.14595    -0.01496     0.82025     0.02281
  largest force 22.4 meV/Å
point 8
DAV:   9    -0.251655206015E+03    0.57251E-06   -0.49746E-06 51735   0.382E-02
   1 F= -.25165521E+03 E0= -.25165521E+03  d E =0.000000E+00  mag=     0.6856
  in kB      -4.66868   -58.98546    -4.97380    -0.00965     0.66535    -0.00187
  largest force 12.8 meV/Å
point 9
DAV:   9    -0.251655391803E+03   -0.56340E-06   -0.43330E-06 51255   0.272E-02
   1 F= -.25165539E+03 E0= -.25165539E+03  d E =0.000000E+00  mag=     0.6853
  in kB      -4.80809   -58.72445    -5.09105     0.00736     0.83958    -0.00823
  largest force 11.5 meV/Å
```

The last point's cell, positions and forces are:

```
  volume of cell :      395.40
      direct lattice vectors                 reciprocal lattice vectors
    -3.555151236 -0.003293408 -0.043745967    -0.281002024  0.000085794 -0.022758404
     0.001351871 -8.526795556 -0.048835918     0.000320756 -0.117178530 -0.017245452
    -1.055027031 -1.918980738 13.019370652    -0.000942983 -0.000439251  0.076667470

 POSITION                                       TOTAL-FORCE (eV/Angst)
 -----------------------------------------------------------------------------------
     -0.74335     -2.39296      6.30818         0.000628     -0.002301     -0.000875
     -2.51760     -8.27197      6.63446        -0.000154     -0.006949      0.003317
     -2.53652     -3.57341      7.63494        -0.000074      0.000385     -0.000608
     -0.74439     -5.49366      6.26897         0.000239      0.003655      0.005429
     -0.75729     -4.20555      7.49115        -0.000568     -0.006964     -0.006271
     -2.52529     -1.57947      6.73454        -0.000107      0.010689     -0.004274
     -4.26844     -1.87955     11.39019         0.001276     -0.004453     -0.001382
     -2.51315     -6.44570      5.62375        -0.000597     -0.001666      0.000552
     -2.54215     -7.62507      8.65255        -0.001654     -0.003117     -0.001309
     -0.73725     -3.16942      4.14738         0.000623      0.004450      0.000936
     -1.63461     -7.87996      1.48683        -0.000217      0.001755     -0.001194
     -2.49241     -3.78747     11.72459        -0.000835     -0.000781      0.002847
     -2.50345     -4.84963      3.53256         0.001121      0.005470      0.000962
     -0.77725     -5.86187      9.39393        -0.000813     -0.001443      0.000219
     -2.50323     -8.77117     12.45642         0.000839     -0.000251      0.000874
     -1.63627     -1.72061      0.99627         0.000207     -0.001210     -0.003199
     -0.76396     -9.64079      8.94887         0.000520     -0.001784      0.001881
     -2.52012     -1.39938      4.04263        -0.000435      0.004515      0.002094
 -----------------------------------------------------------------------------------
    total drift:                                0.006721      0.001002      0.008015
```

Step 7:

```
point 1
DAV:  23    -0.251115383395E+03   -0.45163E-06   -0.21758E-06 43365   0.187E-02
   1 F= -.25111538E+03 E0= -.25111538E+03  d E =0.000000E+00  mag=     0.6130
  in kB     -19.54288   -94.61113   -18.58839    -0.22085    -0.62921     0.37880
  largest force 623.3 meV/Å
point 2
DAV:  15    -0.251218575539E+03    0.26945E-06   -0.72135E-07 39210   0.166E-02
   1 F= -.25121858E+03 E0= -.25121858E+03  d E =0.000000E+00  mag=     0.6825
  in kB      -3.47405   -65.61940    -6.24528    -0.20228     1.68254     0.09448
  largest force 147.7 meV/Å
point 3
DAV:  11    -0.251225334816E+03    0.84856E-06   -0.31007E-06 47670   0.348E-02
   1 F= -.25122533E+03 E0= -.25122533E+03  d E =0.000000E+00  mag=     0.6726
  in kB      -4.31521   -68.37220    -4.10880     0.23152     0.79274    -0.23286
  largest force 50.8 meV/Å
point 4
DAV:  11    -0.251226824745E+03    0.47043E-07   -0.81401E-07 39060   0.234E-02
   1 F= -.25122682E+03 E0= -.25122682E+03  d E =0.000000E+00  mag=     0.6740
  in kB      -4.84389   -68.60122    -5.24167    -0.04442     0.98965     0.02639
  largest force 34.5 meV/Å
point 5
DAV:   9    -0.251227105418E+03    0.76609E-06   -0.30790E-06 46665   0.320E-02
   1 F= -.25122711E+03 E0= -.25122711E+03  d E =0.000000E+00  mag=     0.6761
  in kB      -4.88469   -68.04411    -5.21922     0.00206     1.07937    -0.00260
  largest force 14.3 meV/Å
point 6
DAV:   9    -0.251227314429E+03   -0.63596E-06   -0.20212E-06 42045   0.257E-02
   1 F= -.25122731E+03 E0= -.25122731E+03  d E =0.000000E+00  mag=     0.6750
  in kB      -4.61432   -67.70537    -4.88955     0.04169     1.03654    -0.03445
  largest force 15.8 meV/Å
point 7
DAV:  10    -0.251227715078E+03   -0.33485E-06   -0.17111E-06 45330   0.141E-02
   1 F= -.25122772E+03 E0= -.25122772E+03  d E =0.000000E+00  mag=     0.6743
  in kB      -4.72183   -67.74030    -4.99655    -0.00426     1.05648    -0.01751
  largest force 10.5 meV/Å
point 8
DAV:  11    -0.251228283654E+03   -0.12868E-06   -0.14449E-06 45240   0.182E-02
   1 F= -.25122828E+03 E0= -.25122828E+03  d E =0.000000E+00  mag=     0.6723
  in kB      -4.79199   -67.76302    -5.17726     0.00925     1.16424    -0.01294
  largest force 27.4 meV/Å
point 9
DAV:  10    -0.251228685311E+03   -0.46378E-06   -0.24597E-06 45300   0.173E-02
   1 F= -.25122869E+03 E0= -.25122869E+03  d E =0.000000E+00  mag=     0.6731
  in kB      -4.86354   -67.56626    -5.16290     0.06947     1.10807    -0.02213
  largest force 19.6 meV/Å
```

The last point's cell, positions and forces are:

```
  volume of cell :      399.60
      direct lattice vectors                 reciprocal lattice vectors
    -3.537015948  0.001235682 -0.049781786    -0.282407114 -0.000380944 -0.022538438
     0.012148646 -8.781218664 -0.003802771     0.000214526 -0.113871288 -0.018068685
    -1.022818383 -2.040987212 12.850433032    -0.001093964 -0.000035173  0.077725730

 POSITION                                       TOTAL-FORCE (eV/Angst)
 -----------------------------------------------------------------------------------
     -0.70717     -2.47777      6.28382        -0.000078      0.004848      0.009632
     -2.46815     -8.56293      6.50874        -0.000542     -0.002640      0.005450
     -2.49532     -3.67713      7.62145        -0.000453     -0.002196      0.000680
     -0.71270     -5.58198      6.18167         0.000212      0.005743     -0.000052
     -0.72495     -4.31375      7.43229         0.000209      0.002597     -0.004061
     -2.48153     -1.62281      6.65624         0.000287      0.006948     -0.003733
     -4.25738     -1.86678     11.26793        -0.003893     -0.009276     -0.002529
     -2.47370     -6.63404      5.61776         0.002072     -0.010040     -0.005318
     -2.49743     -7.86741      8.53401         0.001928      0.000029     -0.000007
     -0.69793     -3.46134      4.09502         0.001589     -0.006407     -0.005728
     -1.65259     -8.24095      1.60316         0.001792     -0.004998     -0.009195
     -2.49058     -3.79683     11.45475        -0.000072      0.004563      0.009813
     -2.45564     -5.13809      3.44941        -0.000657     -0.001470      0.002640
     -0.74142     -6.09358      9.24943         0.000333      0.002149     -0.001112
     -2.49238     -9.09811     12.48548        -0.000311     -0.009188      0.008383
     -1.64969     -1.78733      0.89905        -0.001056      0.018425     -0.006588
     -0.73071     -9.86745      8.88559         0.000512      0.002415     -0.001988
     -2.46552     -1.68689      3.96016        -0.001872     -0.001501      0.003713
 -----------------------------------------------------------------------------------
    total drift:                                0.000627     -0.025111      0.013837
```

Step 8:

```
point 1
DAV:  24    -0.250621942140E+03    0.72088E-06   -0.13819E-06 42615   0.147E-02
   1 F= -.25062194E+03 E0= -.25062194E+03  d E =0.000000E+00  mag=     0.6032
  in kB     -19.40770  -102.11292   -18.08428    -0.19054    -0.91656     0.37419
  largest force 626.5 meV/Å
point 2
DAV:  14    -0.250729550801E+03    0.20196E-06   -0.68088E-07 39300   0.181E-02
   1 F= -.25072955E+03 E0= -.25072955E+03  d E =0.000000E+00  mag=     0.6552
  in kB      -3.41972   -72.76800    -5.80361     0.18430     1.86228    -0.01536
  largest force 133.6 meV/Å
point 3
DAV:  12    -0.250738508086E+03    0.45502E-06   -0.15709E-06 43650   0.238E-02
   1 F= -.25073851E+03 E0= -.25073851E+03  d E =0.000000E+00  mag=     0.6534
  in kB      -4.50179   -74.64671    -3.84979    -0.10776     1.54981    -0.08690
  largest force 93.7 meV/Å
point 4
DAV:  14    -0.250776282025E+03   -0.45837E-06   -0.16588E-06 44400   0.145E-02
   1 F= -.25077628E+03 E0= -.25077628E+03  d E =0.000000E+00  mag=     0.6556
  in kB      -6.89045   -76.54589    -4.58992    -0.32939     2.73417    -0.13285
  largest force 167.1 meV/Å
point 5
DAV:  13    -0.250871497918E+03   -0.33819E-06   -0.10433E-06 40695   0.191E-02
   1 F= -.25087150E+03 E0= -.25087150E+03  d E =0.000000E+00  mag=     0.6660
  in kB      -6.72750   -73.96365    -5.22464    -0.38209     3.71257    -0.05463
  largest force 192.4 meV/Å
point 6
DAV:  14    -0.250991426711E+03   -0.60547E-06   -0.19611E-06 43215   0.180E-02
   1 F= -.25099143E+03 E0= -.25099143E+03  d E =0.000000E+00  mag=     0.6808
  in kB      -5.75096   -69.27458    -5.66386    -0.36205     2.49456     0.06558
  largest force 194.8 meV/Å
point 7
DAV:  13    -0.251057915268E+03   -0.12136E-06   -0.28105E-06 47055   0.270E-02
   1 F= -.25105792E+03 E0= -.25105792E+03  d E =0.000000E+00  mag=     0.7039
  in kB      -1.64808   -57.55761     1.35051    -0.14377    -0.68754     0.22461
  largest force 481.4 meV/Å
point 8
DAV:  12    -0.251086573336E+03   -0.42609E-06   -0.47238E-06 52335   0.271E-02
   1 F= -.25108657E+03 E0= -.25108657E+03  d E =0.000000E+00  mag=     0.6951
  in kB      -2.89827   -62.27384    -9.54990    -0.07177    -1.37899     0.29616
  largest force 422.2 meV/Å
point 9
DAV:  14    -0.251087831197E+03   -0.89787E-06   -0.18398E-06 43410   0.200E-02
   1 F= -.25108783E+03 E0= -.25108783E+03  d E =0.000000E+00  mag=     0.6823
  in kB      -5.06835   -62.12655    -3.48848     0.73797     1.68510    -0.04702
  largest force 427.8 meV/Å
point 10
DAV:  14    -0.251143417588E+03   -0.13718E-06   -0.82716E-07 39690   0.228E-02
   1 F= -.25114342E+03 E0= -.25114342E+03  d E =0.000000E+00  mag=     0.7240
  in kB      -7.12226   -60.12890    -5.08063     0.43852     1.05486     0.01883
  largest force 349.8 meV/Å
point 11
DAV:  17    -0.251163259725E+03    0.48913E-07   -0.28399E-07 35160   0.940E-03
   1 F= -.25116326E+03 E0= -.25116326E+03  d E =0.000000E+00  mag=     0.7188
  in kB      -3.65169   -54.23953    -5.48373    -0.35578    -0.11726     0.40684
  largest force 227.5 meV/Å
point 12
DAV:  12    -0.251185171500E+03    0.53977E-06   -0.13846E-06 41010   0.258E-02
   1 F= -.25118517E+03 E0= -.25118517E+03  d E =0.000000E+00  mag=     0.7389
  in kB      -3.94497   -54.10414    -2.74714     0.08646     1.12066     0.15573
  largest force 170.9 meV/Å
point 13
DAV:  15    -0.251199504698E+03   -0.85476E-06   -0.75856E-07 39060   0.178E-02
   1 F= -.25119950E+03 E0= -.25119950E+03  d E =0.000000E+00  mag=     0.7866
  in kB      -6.13530   -53.51350    -2.14021     0.44496     1.19179    -0.02625
  largest force 200.3 meV/Å
point 14
DAV:  18    -0.251217039022E+03    0.13387E-06   -0.46173E-07 35730   0.113E-02
   1 F= -.25121704E+03 E0= -.25121704E+03  d E =0.000000E+00  mag=     0.8305
  in kB      -5.76571   -51.28380    -3.50230     0.56522     0.71185    -0.18115
  largest force 311.1 meV/Å
point 15
DAV:  13    -0.251231347951E+03   -0.23669E-07   -0.10997E-06 40320   0.152E-02
   1 F= -.25123135E+03 E0= -.25123135E+03  d E =0.000000E+00  mag=     0.8264
  in kB      -3.52015   -52.26613    -3.75026     0.44552    -0.55415     0.07933
  largest force 93.4 meV/Å
point 16
DAV:  13    -0.251233445008E+03   -0.78438E-06   -0.58550E-07 39060   0.131E-02
   1 F= -.25123345E+03 E0= -.25123345E+03  d E =0.000000E+00  mag=     0.8173
  in kB      -4.35734   -52.34454    -4.36208    -0.05057     0.19338     0.10215
  largest force 106.6 meV/Å
point 17
DAV:  11    -0.251235514196E+03    0.40937E-06   -0.57803E-07 38820   0.131E-02
   1 F= -.25123551E+03 E0= -.25123551E+03  d E =0.000000E+00  mag=     0.8195
  in kB      -4.72939   -51.85218    -4.47907    -0.12590    -0.26931    -0.10555
  largest force 44.1 meV/Å
point 18
DAV:  12    -0.251235955825E+03   -0.40242E-06   -0.44578E-07 35670   0.104E-02
   1 F= -.25123596E+03 E0= -.25123596E+03  d E =0.000000E+00  mag=     0.8223
  in kB      -4.35764   -52.05864    -4.86846     0.25183    -0.43238     0.02401
  largest force 30.4 meV/Å
```

The last point's cell, positions and forces are:

```
  volume of cell :      408.62
      direct lattice vectors                 reciprocal lattice vectors
    -3.491389324  0.004503701 -0.160464847    -0.285798427 -0.000275795 -0.013508665
     0.025055860 -9.054238987 -0.345246068     0.000493682 -0.109916922 -0.013826511
    -0.605178556 -1.617439674 12.836587532    -0.003559370 -0.002959715  0.077361587

 POSITION                                       TOTAL-FORCE (eV/Angst)
 -----------------------------------------------------------------------------------
     -0.39082     -1.54678      6.46738        -0.011239      0.005211      0.014431
     -2.12859     -8.18654      6.31662         0.009052     -0.007682      0.001555
     -2.18498     -3.06963      7.43444        -0.002904     -0.001099      0.011634
     -0.36928     -4.84423      5.70797         0.010161     -0.006860     -0.010606
     -0.41803     -3.60051      7.01972        -0.008981      0.006246      0.006338
     -2.16504     -0.91094      6.97526         0.002949      0.004665      0.018270
     -0.59898     -1.75631     11.38636        -0.000820      0.012692     -0.002731
     -2.11420     -6.23005      5.55940         0.003355     -0.008453     -0.006349
     -2.21855     -7.44720      8.33089         0.005288     -0.010090      0.000911
     -0.26804     -4.22741      3.59656        -0.017411     -0.005079     -0.024348
     -1.87184     -9.18507      1.33245         0.000425     -0.022117      0.000537
     -2.34451     -3.68488     11.23032         0.001976      0.001529      0.015462
     -1.99366     -5.95430      3.01772        -0.003453      0.016472      0.014805
     -0.48131     -5.60491      8.64936        -0.003898      0.002283     -0.000273
     -2.38045     -9.39721     12.32796        -0.000152     -0.001913     -0.002600
     -1.85407     -2.35515      0.72078        -0.005815      0.012686     -0.001556
     -0.49175     -9.48035      8.81968         0.008529     -0.007510     -0.010570
     -2.02316     -2.48430      3.74163         0.012938      0.009017     -0.024910
 -----------------------------------------------------------------------------------
    total drift:                               -0.001491     -0.023058     -0.011415
```

The table follows the longest of each kind of bond that the unstrained crystal has, which are the contacts within 1.2 times an atom's nearest distance and under 1 Å longer than the sum of the covalent radii, or else under 1.1 times that sum, counting only a cation's distances to anions. Together, the steps are:

| strain (%) | stress (GPa) | energy (meV/atom) | volume (Å³/atom) | space group | cell's moment (μB) | largest atom's moment (μB) | longest Mn–O (Å) | longest Mn–Se (Å) | longest Ti–O (Å) | longest Ti–Se (Å) |
| --- | --- | --- | --- | --- | --- | --- | --- | --- | --- | --- |
| 0.00 | -0.022 | 0.00 | 20.558 | P1 | 0.17 | 4.09 | 2.265 | 2.674 | 2.145 | 3.036 |
| 3.00 | 1.577 | 3.12 | 20.834 | P1 | 0.17 | 4.11 | 2.264 | 2.705 | 2.148 | 3.146 |
| 6.09 | 2.962 | 12.06 | 21.135 | P1 | 0.17 | 4.13 | 2.257 | 2.741 | 2.152 | 3.287 |
| 9.28 | 4.145 | 26.03 | 21.417 | P1 | 0.17 | 4.14 | 2.252 | 2.792 | 2.161 | 3.430 |
| 12.56 | 4.657 | 43.96 | 21.298 | P1 | 0.29 | 4.11 | 2.214 | 2.879 | 2.169 | 3.397 |
| 15.95 | 4.713 | 63.16 | 21.664 | P1 | 0.61 | 4.11 | 2.239 | 3.459 | 2.163 | 3.367 |
| 19.42 | 5.373 | 83.30 | 21.966 | P1 | 0.69 | 4.13 | 2.296 | 3.843 | 2.188 | 3.439 |
| 22.99 | 6.263 | 107.00 | 22.200 | P1 | 0.67 | 4.17 | 2.400 | 4.179 | 2.270 | 3.541 |
| 26.75 | 4.719 | 106.60 | 22.701 | P1 | 0.82 | 4.14 | 3.930 | 5.733 | 2.207 | 3.833 |

In the relaxed steps the other five stresses stay within 0.108 GPa of the unstrained cell's. The first step's rise in stress over its strain is 53.3 GPa, where the elastic tensor, calculated separately, gives 57.8 for a very small one. The work of a step is the mean of stress times volume at its two ends, times its logarithmic strain, summed over the components. Up to step 7 that comes to 105.7 meV per atom, against a rise in energy of 107.0.

The highest stress is 6.26 GPa, at step 7, so the peak lies at a strain between 19.4 and 26.7%. The curve doesn't bend steadily downwards before it, so the steps set no upper limit, and the strength is at least that. At step 8 the bond that has stretched most in proportion, which need not be the longest, is Mn–Se, from 2.67 Å at rest to 5.73. By the last relaxed step a new bond has formed, Mn–O, from 3.59 Å at rest to 2.20, so the structure is rearranging and not only stretching. A contact that was no bond at rest counts as a new one once it comes from beyond 1.25 to within 1.15 times its atom's nearest distance at rest, or from beyond 1.5 to within 1.2, if it is then under 1 Å longer than the sum of the covalent radii.

### The pull along [−1 0 0]

In Cartesian axes the pull is along (1.00, 0.00, 0.00). Each step adds a strain of 3% to the last cell. Step 5, where the stress falls, started without a guess.

Step 1:

```
point 1
DAV:  24    -0.252997306472E+03   -0.16607E-06   -0.31780E-07 39000   0.100E-02
   1 F= -.25299731E+03 E0= -.25299731E+03  d E =0.000000E+00  mag=    -0.1852
  in kB     -48.66587   -19.88708   -14.16484    -0.05086     0.34921    -0.07710
  largest force 572.5 meV/Å
point 2
DAV:  14    -0.253058333526E+03   -0.15716E-06   -0.63059E-07 39000   0.193E-02
   1 F= -.25305833E+03 E0= -.25305833E+03  d E =0.000000E+00  mag=    -0.2423
  in kB     -29.58099    -2.64515    -6.05744    -0.44858    -0.29084     0.14400
  largest force 97.5 meV/Å
point 3
DAV:  10    -0.253057838478E+03   -0.18549E-06   -0.65053E-06 62295   0.301E-02
   1 F= -.25305784E+03 E0= -.25305784E+03  d E =0.000000E+00  mag=    -0.2086
  in kB     -29.86802    -3.48614    -4.42486     0.47543    -0.35153    -0.36106
  largest force 103.0 meV/Å
point 4
DAV:  12    -0.253063409170E+03    0.66782E-06   -0.57199E-07 38940   0.135E-02
   1 F= -.25306341E+03 E0= -.25306341E+03  d E =0.000000E+00  mag=    -0.2182
  in kB     -31.56848    -5.23539    -5.18135    -0.22647    -0.18272    -0.19277
  largest force 32.9 meV/Å
point 5
DAV:  10    -0.253064082273E+03   -0.95351E-07   -0.21851E-06 43995   0.182E-02
   1 F= -.25306408E+03 E0= -.25306408E+03  d E =0.000000E+00  mag=    -0.2149
  in kB     -31.21566    -4.81516    -5.45897     0.05755    -0.06315     0.00120
  largest force 13.5 meV/Å
point 6
DAV:   9    -0.253064154655E+03    0.78512E-06   -0.74544E-06 58965   0.372E-02
   1 F= -.25306415E+03 E0= -.25306415E+03  d E =0.000000E+00  mag=    -0.2173
  in kB     -31.20151    -4.98337    -5.32453     0.04177     0.01954    -0.09661
  largest force 12.0 meV/Å
point 7
DAV:   9    -0.253064192641E+03   -0.61931E-06   -0.12074E-06 40320   0.245E-02
   1 F= -.25306419E+03 E0= -.25306419E+03  d E =0.000000E+00  mag=    -0.2142
  in kB     -31.36273    -5.20782    -5.43245    -0.00374    -0.01655    -0.08461
  largest force 9.2 meV/Å
```

The last point's cell, positions and forces are:

```
  volume of cell :      373.65
      direct lattice vectors                 reciprocal lattice vectors
    -3.824569399 -0.003617053 -0.006644645    -0.261424965 -0.000214549 -0.024275477
    -0.006856119 -7.045000793  0.136098608     0.000168192 -0.142318358 -0.019337370
    -1.289339387 -1.890407691 13.901728489    -0.000126601  0.001393201  0.072111212

 POSITION                                       TOTAL-FORCE (eV/Angst)
 -----------------------------------------------------------------------------------
     -0.94454     -2.04760      6.53082        -0.000565     -0.005282      0.001647
     -2.85885     -7.08095      7.62518        -0.000524     -0.000592      0.002969
     -2.85793     -3.17888      7.81458        -0.001059     -0.001745      0.000742
     -0.94132     -4.95167      6.79770         0.001389     -0.001824     -0.000271
     -0.94610     -3.61726      7.93315        -0.001242      0.002700     -0.005032
     -2.85479     -1.56692      6.68112         0.000665     -0.001382     -0.005043
     -4.54913     -1.96949     12.41640         0.002803      0.007534      0.004443
     -2.85112     -5.55391      6.14508         0.003017     -0.004339     -0.001702
     -2.86987     -6.73223      9.67485        -0.005377     -0.002607      0.000199
     -0.94707     -2.36471      4.28006         0.001229      0.000883     -0.004527
     -1.63042     -6.26057      1.68719        -0.002988      0.000777      0.003645
     -2.63164     -3.75825     12.85137         0.001749      0.002448      0.001088
     -2.85979     -3.98916      4.08643         0.001847     -0.001038     -0.000583
     -0.96622     -4.98615     10.04731        -0.002146     -0.000332     -0.000947
     -2.64803     -7.35211     13.46617         0.000480      0.001841     -0.001561
     -1.70824     -1.64074      1.21860         0.001616      0.003272      0.003933
     -0.94242     -1.41270      9.95340        -0.001710      0.000312      0.001130
     -2.88082     -7.61079      4.45484         0.000814     -0.000627     -0.000131
 -----------------------------------------------------------------------------------
    total drift:                                0.004843     -0.009645     -0.007679
```

Step 2:

```
point 1
DAV:  24    -0.252740874914E+03   -0.40801E-06   -0.35033E-07 39000   0.967E-03
   1 F= -.25274087E+03 E0= -.25274087E+03  d E =0.000000E+00  mag=    -0.2446
  in kB     -69.43704   -19.43857   -14.35498    -0.08906     0.63513    -0.18043
  largest force 528.8 meV/Å
point 2
DAV:  15    -0.252799225490E+03    0.10371E-06   -0.46491E-07 39000   0.119E-02
   1 F= -.25279923E+03 E0= -.25279923E+03  d E =0.000000E+00  mag=    -0.3895
  in kB     -52.34682    -2.87058    -6.77587     0.10351    -0.09788     0.39718
  largest force 124.3 meV/Å
point 3
DAV:  13    -0.252799303175E+03   -0.29091E-06   -0.49873E-07 39000   0.139E-02
   1 F= -.25279930E+03 E0= -.25279930E+03  d E =0.000000E+00  mag=    -0.2939
  in kB     -52.40681    -3.16062    -3.67720    -0.03731    -0.22108    -0.35144
  largest force 114.0 meV/Å
point 4
DAV:  13    -0.252804991532E+03   -0.63285E-06   -0.41626E-07 39000   0.142E-02
   1 F= -.25280499E+03 E0= -.25280499E+03  d E =0.000000E+00  mag=    -0.3382
  in kB     -53.87197    -5.43695    -4.93931    -0.01412     0.13418    -0.21577
  largest force 29.9 meV/Å
point 5
DAV:  11    -0.252805447048E+03   -0.26319E-06   -0.96265E-07 41805   0.142E-02
   1 F= -.25280545E+03 E0= -.25280545E+03  d E =0.000000E+00  mag=    -0.3713
  in kB     -53.36051    -5.19556    -6.19737     0.05405     0.03375     0.14064
  largest force 31.2 meV/Å
point 6
DAV:  10    -0.252805828160E+03    0.50236E-06   -0.15523E-06 41775   0.187E-02
   1 F= -.25280583E+03 E0= -.25280583E+03  d E =0.000000E+00  mag=    -0.3842
  in kB     -53.04231    -5.08067    -5.66988     0.04449     0.07109    -0.03299
  largest force 22.4 meV/Å
point 7
DAV:  10    -0.252806739135E+03   -0.28631E-06   -0.46604E-06 56670   0.205E-02
   1 F= -.25280674E+03 E0= -.25280674E+03  d E =0.000000E+00  mag=    -0.4284
  in kB     -52.38787    -5.21835    -5.02425     0.01090     0.05340    -0.24727
  largest force 17.6 meV/Å
point 8
DAV:  13    -0.252809444352E+03    0.27419E-06   -0.58880E-07 39000   0.156E-02
   1 F= -.25280944E+03 E0= -.25280944E+03  d E =0.000000E+00  mag=    -0.5349
  in kB     -50.89834    -5.49152    -4.82996     0.05084     0.14529    -0.36830
  largest force 46.6 meV/Å
point 9
DAV:  13    -0.252809932580E+03    0.23345E-06   -0.16370E-06 42585   0.207E-02
   1 F= -.25280993E+03 E0= -.25280993E+03  d E =0.000000E+00  mag=    -0.5711
  in kB     -49.25584    -4.44629    -5.53474    -0.40724     0.20364     0.82937
  largest force 177.4 meV/Å
point 10
DAV:  14    -0.252812023510E+03   -0.72509E-06   -0.40287E-07 39000   0.122E-02
   1 F= -.25281202E+03 E0= -.25281202E+03  d E =0.000000E+00  mag=    -0.5645
  in kB     -50.47345    -4.54303    -5.29350     0.16855     0.00217    -0.17107
  largest force 48.1 meV/Å
point 11
DAV:  10    -0.252814338558E+03   -0.32786E-06   -0.62646E-06 62190   0.238E-02
   1 F= -.25281434E+03 E0= -.25281434E+03  d E =0.000000E+00  mag=    -0.5674
  in kB     -50.73260    -5.36670    -6.02918     0.05601     0.09588     0.20314
  largest force 26.4 meV/Å
point 12
DAV:  12    -0.252815221503E+03    0.10122E-06   -0.48410E-07 37425   0.114E-02
   1 F= -.25281522E+03 E0= -.25281522E+03  d E =0.000000E+00  mag=    -0.5643
  in kB     -50.36103    -5.14827    -5.37481    -0.05473     0.00436     0.16295
  largest force 33.3 meV/Å
point 13
DAV:  12    -0.252814707552E+03    0.87577E-06   -0.22509E-06 44850   0.195E-02
   1 F= -.25281471E+03 E0= -.25281471E+03  d E =0.000000E+00  mag=    -0.5577
  in kB     -50.23365    -5.64129    -5.40589    -0.17234    -0.29301     0.26581
  largest force 93.0 meV/Å
point 14
DAV:  12    -0.252816083648E+03   -0.84914E-06   -0.56196E-07 39000   0.154E-02
   1 F= -.25281608E+03 E0= -.25281608E+03  d E =0.000000E+00  mag=    -0.5613
  in kB     -50.40952    -4.86489    -5.03441     0.06240    -0.02533     0.12136
  largest force 16.2 meV/Å
point 15
DAV:  12    -0.252816500935E+03   -0.44956E-06   -0.79758E-07 39330   0.151E-02
   1 F= -.25281650E+03 E0= -.25281650E+03  d E =0.000000E+00  mag=    -0.5591
  in kB     -50.75636    -5.36213    -5.59460     0.04405     0.01610     0.04210
  largest force 18.4 meV/Å
```

The last point's cell, positions and forces are:

```
  volume of cell :      371.18
      direct lattice vectors                 reciprocal lattice vectors
    -3.939416905  0.009574676  0.032373556    -0.254071241 -0.000710917 -0.027359805
     0.015253775 -6.942713618  0.038748287    -0.000496503 -0.144136270 -0.017788377
    -1.459055158 -1.672495167 13.592675600     0.000606535  0.000412579  0.073684904

 POSITION                                       TOTAL-FORCE (eV/Angst)
 -----------------------------------------------------------------------------------
     -1.10178     -1.91253      6.37715        -0.000705     -0.001456      0.002877
     -3.04712     -6.93085      7.40789        -0.001942      0.006570     -0.000452
     -3.06219     -3.10952      7.59932        -0.000788      0.000717      0.000796
     -1.10045     -4.81854      6.59371        -0.002927     -0.000222     -0.001857
     -1.09308     -3.47402      7.71020         0.002571      0.004186      0.002100
     -3.06510     -1.49130      6.49599        -0.000005     -0.002476     -0.003740
     -4.58694     -1.93256     12.22027         0.001460     -0.014684      0.009753
     -3.07763     -5.34085      6.02346         0.007158     -0.002017     -0.002957
     -3.04988     -6.59361      9.45191         0.003141      0.001708      0.001161
     -1.12078     -2.11340      4.06563        -0.000766     -0.004197      0.002451
     -1.38961     -5.91718      1.49286        -0.006197      0.008592     -0.015090
     -2.67791     -3.61390     12.72991        -0.001286     -0.004310      0.007418
     -3.10312     -3.70259      4.02888        -0.000640      0.002972      0.002927
     -1.09025     -4.89002      9.83714         0.000539      0.004886     -0.006318
     -2.50026     -7.15336     12.87978        -0.005764      0.003805      0.009028
     -1.89749     -1.41234      1.29364         0.005568     -0.004709     -0.006425
     -1.06843     -1.37148      9.73657        -0.000089      0.002751     -0.000599
     -3.08968     -7.28374      4.24130         0.000671     -0.002114     -0.001072
 -----------------------------------------------------------------------------------
    total drift:                               -0.009504     -0.004453      0.012044
```

Step 3:

```
point 1
DAV:  24    -0.252377695740E+03   -0.24372E-06   -0.34759E-07 38955   0.101E-02
   1 F= -.25237770E+03 E0= -.25237770E+03  d E =0.000000E+00  mag=    -0.5643
  in kB     -83.85716   -20.18508   -15.75074     0.43872     0.98866     0.13742
  largest force 495.2 meV/Å
point 2
DAV:  14    -0.252425836475E+03    0.28569E-07   -0.63667E-07 39030   0.164E-02
   1 F= -.25242584E+03 E0= -.25242584E+03  d E =0.000000E+00  mag=    -0.5309
  in kB     -65.88111    -3.76119    -4.54763     0.61117     0.22226    -0.62095
  largest force 206.8 meV/Å
point 3
DAV:  14    -0.252426422429E+03    0.58099E-07   -0.47539E-07 38940   0.124E-02
   1 F= -.25242642E+03 E0= -.25242642E+03  d E =0.000000E+00  mag=    -0.5187
  in kB     -65.82790     1.09572    -5.08767    -0.70031     0.31462     2.11959
  largest force 192.4 meV/Å
point 4
DAV:  15    -0.252434394348E+03   -0.17407E-06   -0.57612E-07 38850   0.157E-02
   1 F= -.25243439E+03 E0= -.25243439E+03  d E =0.000000E+00  mag=    -0.5155
  in kB     -70.78921    -7.13914    -6.06500    -0.16587    -0.77741    -1.30540
  largest force 91.0 meV/Å
point 5
DAV:  14    -0.252446755862E+03   -0.63617E-06   -0.39378E-07 39000   0.119E-02
   1 F= -.25244676E+03 E0= -.25244676E+03  d E =0.000000E+00  mag=    -0.5123
  in kB     -68.38087    -7.74408    -6.52536     0.43053     0.16614    -0.64630
  largest force 91.0 meV/Å
point 6
DAV:  12    -0.252464970393E+03    0.83337E-06   -0.39203E-06 55590   0.268E-02
   1 F= -.25246497E+03 E0= -.25246497E+03  d E =0.000000E+00  mag=    -0.4959
  in kB     -65.12515    -5.27911    -7.75450     0.13661     0.00803     0.08649
  largest force 166.1 meV/Å
point 7
DAV:  12    -0.252502978469E+03    0.17422E-06   -0.17184E-06 43230   0.215E-02
   1 F= -.25250298E+03 E0= -.25250298E+03  d E =0.000000E+00  mag=    -0.4961
  in kB     -63.36300    -3.60718    -7.10812     0.09431    -0.80302     0.41242
  largest force 222.4 meV/Å
point 8
DAV:  13    -0.252550116615E+03   -0.32979E-06   -0.58663E-07 38970   0.162E-02
   1 F= -.25255012E+03 E0= -.25255012E+03  d E =0.000000E+00  mag=    -0.5265
  in kB     -61.40588    -1.85192    -6.00897     0.10748    -0.84189     0.06408
  largest force 219.8 meV/Å
point 9
DAV:  13    -0.252584686984E+03    0.80316E-06   -0.48507E-07 38955   0.152E-02
   1 F= -.25258469E+03 E0= -.25258469E+03  d E =0.000000E+00  mag=    -0.5768
  in kB     -60.27984    -1.93047    -3.45256     0.29350    -0.20382    -0.65098
  largest force 198.2 meV/Å
point 10
DAV:  13    -0.252563186685E+03    0.86681E-06   -0.68139E-07 39930   0.148E-02
   1 F= -.25256319E+03 E0= -.25256319E+03  d E =0.000000E+00  mag=    -0.5355
  in kB     -60.12617    -0.08092    -3.98090     0.66483     2.94818     0.36203
  largest force 518.7 meV/Å
point 11
DAV:  12    -0.252597917533E+03    0.39380E-06   -0.18476E-06 41175   0.234E-02
   1 F= -.25259792E+03 E0= -.25259792E+03  d E =0.000000E+00  mag=    -0.5792
  in kB     -61.21113    -4.28684    -3.69545     0.24766    -0.14168    -0.70967
  largest force 190.8 meV/Å
point 12
DAV:  13    -0.252611292427E+03   -0.52385E-06   -0.34096E-07 38505   0.108E-02
   1 F= -.25261129E+03 E0= -.25261129E+03  d E =0.000000E+00  mag=    -0.5772
  in kB     -61.23692    -5.44935    -5.37145     0.40100     0.24474    -0.01943
  largest force 90.7 meV/Å
point 13
DAV:  13    -0.252628964035E+03    0.74065E-06   -0.57924E-07 39000   0.145E-02
   1 F= -.25262896E+03 E0= -.25262896E+03  d E =0.000000E+00  mag=    -0.5944
  in kB     -60.44535    -6.51192    -4.36145     0.28441     0.57199    -0.00157
  largest force 116.5 meV/Å
point 14
DAV:  14    -0.252650518138E+03    0.12906E-06   -0.94495E-07 39690   0.151E-02
   1 F= -.25265052E+03 E0= -.25265052E+03  d E =0.000000E+00  mag=    -0.6060
  in kB     -58.63836    -7.93724    -5.81626     0.28684     1.43308     0.22596
  largest force 149.5 meV/Å
point 15
DAV:  13    -0.252666696425E+03    0.74320E-06   -0.83206E-07 39120   0.177E-02
   1 F= -.25266670E+03 E0= -.25266670E+03  d E =0.000000E+00  mag=    -0.6115
  in kB     -55.09099    -8.56159    -6.53170    -0.25092     1.31137     0.18004
  largest force 144.9 meV/Å
point 16
DAV:  21    -0.252666688646E+03    0.51266E-06   -0.54521E-06 60150   0.182E-02
   1 F= -.25266669E+03 E0= -.25266669E+03  d E =0.000000E+00  mag=    -0.6113
  in kB     -54.99022    -8.46124    -6.46837    -0.24062     1.33259     0.17721
  largest force 145.6 meV/Å
point 17
DAV:  14    -0.252680144577E+03    0.92838E-07   -0.70084E-07 39000   0.144E-02
   1 F= -.25268014E+03 E0= -.25268014E+03  d E =0.000000E+00  mag=    -0.6025
  in kB     -51.78277    -5.24173    -5.07471     0.00171    -0.12312     0.03720
  largest force 108.8 meV/Å
point 18
DAV:  14    -0.252676518900E+03   -0.73751E-06   -0.64080E-07 39000   0.133E-02
   1 F= -.25267652E+03 E0= -.25267652E+03  d E =0.000000E+00  mag=    -0.5739
  in kB     -54.03541    -3.38439    -6.63127     0.28848    -0.70063    -0.73707
  largest force 116.2 meV/Å
point 19
DAV:  13    -0.252685531508E+03    0.43330E-06   -0.79638E-07 39000   0.202E-02
   1 F= -.25268553E+03 E0= -.25268553E+03  d E =0.000000E+00  mag=    -0.5950
  in kB     -52.73145    -5.55954    -4.77043    -0.14253    -0.01689    -0.31964
  largest force 33.3 meV/Å
```

The last point's cell, positions and forces are:

```
  volume of cell :      371.12
      direct lattice vectors                 reciprocal lattice vectors
    -4.057893313 -0.018038578  0.072306026    -0.246976181  0.001122749 -0.030187529
    -0.032263309 -6.821352554  0.010255986     0.000341652 -0.146626278 -0.017405754
    -1.649949855 -1.599214674 13.439417326     0.001328507  0.000105854  0.074583684

 POSITION                                       TOTAL-FORCE (eV/Angst)
 -----------------------------------------------------------------------------------
     -1.22149     -1.71185      6.33810         0.001831      0.003814     -0.002298
     -3.24189     -6.69328      7.42910         0.002147      0.002271     -0.003212
     -3.21598     -2.98235      7.49961         0.005175      0.003013     -0.002277
     -1.20495     -4.63226      6.56171        -0.004865      0.001005     -0.001733
     -1.22529     -3.23946      7.61402         0.009945      0.000027     -0.005518
     -3.24975     -1.32901      6.46533        -0.004643     -0.011016      0.004658
     -5.33824     -2.86259     11.68347         0.020579     -0.000744      0.001453
     -3.24703     -5.06635      6.06715        -0.003729      0.004065      0.003136
     -3.18067     -6.47269      9.50157         0.000662      0.003590     -0.009520
     -1.25478     -1.88480      4.03644        -0.003533      0.000364     -0.003349
     -1.19197     -5.77442      1.17179         0.008120      0.000140      0.021892
     -3.31475     -3.93569     12.88860         0.008574     -0.002644      0.001590
     -3.28806     -3.45425      4.04444        -0.001421     -0.001054     -0.003179
     -5.25161     -4.71989      9.84895         0.001258      0.003998      0.000594
     -2.21208     -7.36586     12.43324        -0.028401     -0.004305     -0.016905
     -2.14331     -1.18632      1.40997        -0.004552     -0.000850      0.012418
     -5.14149     -1.33699      9.67287        -0.003798     -0.000815      0.005308
     -3.34815     -6.94300      4.24455        -0.003350     -0.000859     -0.003059
 -----------------------------------------------------------------------------------
    total drift:                               -0.004571     -0.002974     -0.012846
```

Step 4:

```
point 1
DAV:  24    -0.252253161672E+03   -0.33296E-06   -0.30006E-07 38850   0.949E-03
   1 F= -.25225316E+03 E0= -.25225316E+03  d E =0.000000E+00  mag=    -0.6310
  in kB     -80.28035   -20.22693   -15.79563     0.08631     1.29500    -0.33345
  largest force 444.8 meV/Å
point 2
DAV:  16    -0.252305270166E+03    0.11975E-06   -0.62683E-07 37620   0.164E-02
   1 F= -.25230527E+03 E0= -.25230527E+03  d E =0.000000E+00  mag=    -0.6384
  in kB     -62.75676    -1.98200    -6.43849     0.11393     0.02961     0.81783
  largest force 114.5 meV/Å
point 3
DAV:  14    -0.252309329322E+03   -0.45925E-06   -0.40275E-07 38820   0.121E-02
   1 F= -.25230933E+03 E0= -.25230933E+03  d E =0.000000E+00  mag=    -0.6132
  in kB     -64.10906    -2.91792    -4.42833     0.04046    -0.62851    -0.42240
  largest force 113.3 meV/Å
point 4
DAV:  13    -0.252322035955E+03    0.33250E-06   -0.90282E-07 39000   0.169E-02
   1 F= -.25232204E+03 E0= -.25232204E+03  d E =0.000000E+00  mag=    -0.6341
  in kB     -64.65865    -6.79638    -4.65370     0.18537     0.03821    -0.38873
  largest force 178.0 meV/Å
point 5
DAV:  12    -0.252286800587E+03    0.57295E-06   -0.35087E-06 54705   0.186E-02
   1 F= -.25228680E+03 E0= -.25228680E+03  d E =0.000000E+00  mag=    -0.6431
  in kB     -48.11765   -10.26004    -5.99881     2.12883     0.07506     0.05629
  largest force 973.7 meV/Å
point 6
DAV:  13    -0.252329104443E+03    0.40972E-06   -0.57035E-07 39030   0.152E-02
   1 F= -.25232910E+03 E0= -.25232910E+03  d E =0.000000E+00  mag=    -0.6309
  in kB     -61.29227    -6.48593    -5.95053     0.04779     0.03837     0.28683
  largest force 162.3 meV/Å
point 7
DAV:  13    -0.252336774190E+03    0.52168E-06   -0.84544E-07 39000   0.183E-02
   1 F= -.25233677E+03 E0= -.25233677E+03  d E =0.000000E+00  mag=    -0.6117
  in kB     -56.80448    -4.45751    -6.99549    -0.25786     0.01748     0.18200
  largest force 90.3 meV/Å
point 8
DAV:  13    -0.252338378221E+03    0.67132E-06   -0.59663E-07 38955   0.167E-02
   1 F= -.25233838E+03 E0= -.25233838E+03  d E =0.000000E+00  mag=    -0.6030
  in kB     -53.63182    -4.07763    -5.77490    -0.00880    -0.28967     0.21091
  largest force 77.8 meV/Å
point 9
DAV:  11    -0.252339587633E+03   -0.40846E-06   -0.96112E-07 42600   0.140E-02
   1 F= -.25233959E+03 E0= -.25233959E+03  d E =0.000000E+00  mag=    -0.6158
  in kB     -56.18945    -5.07756    -4.93309    -0.29998     0.01481    -0.06358
  largest force 27.6 meV/Å
point 10
DAV:   9    -0.252339666196E+03   -0.35507E-08   -0.40986E-06 51510   0.301E-02
   1 F= -.25233967E+03 E0= -.25233967E+03  d E =0.000000E+00  mag=    -0.6140
  in kB     -55.87848    -5.17011    -5.61887    -0.09822    -0.00431     0.06966
  largest force 20.0 meV/Å
```

The last point's cell, positions and forces are:

```
  volume of cell :      372.70
      direct lattice vectors                 reciprocal lattice vectors
    -4.180346577 -0.042031870  0.100478091    -0.240019686  0.002788994 -0.032327895
    -0.073591327 -6.743602734 -0.035402792     0.001090496 -0.148213279 -0.016630784
    -1.803044903 -1.500846709 13.257294345     0.001822040 -0.000416932  0.075630777

 POSITION                                       TOTAL-FORCE (eV/Angst)
 -----------------------------------------------------------------------------------
     -1.27426     -1.64156      6.24516         0.013399     -0.002147      0.001506
     -3.42676     -6.60842      7.32818         0.000364      0.001080      0.001692
     -3.32357     -2.95567      7.38122        -0.000495      0.000450      0.002131
     -1.29546     -4.54780      6.43218         0.000603     -0.001892     -0.001172
     -1.42279     -3.17708      7.49804         0.001422      0.006173     -0.001593
     -3.54483     -1.30265      6.37697        -0.010993     -0.005192      0.003901
     -5.55981     -2.86661     11.58293        -0.018510     -0.002026     -0.007419
     -3.41942     -4.95878      6.01080         0.012839     -0.000750     -0.002155
     -3.30156     -6.42255      9.39026        -0.002984      0.000422     -0.001752
     -1.38564     -1.76890      3.98278         0.002213     -0.006263      0.006629
     -1.36383     -5.63784      1.03867         0.002093     -0.003640     -0.009460
     -3.45735     -3.85654     12.75914        -0.002405      0.006811      0.004869
     -3.46699     -3.30940      4.01689         0.002048      0.002761     -0.001043
     -5.46221     -4.69484      9.73995         0.000174      0.001540      0.003240
     -2.37866     -7.23704     12.15725        -0.005741      0.000915      0.008603
     -2.25431     -1.11650      1.37990         0.003551      0.000835     -0.007245
     -5.26019     -1.35355      9.57817         0.001338      0.002468      0.002906
     -3.56882     -6.77127      4.15116         0.001084     -0.001544     -0.003641
 -----------------------------------------------------------------------------------
    total drift:                               -0.004101     -0.006210     -0.013449
```

Step 5:

```
point 1
DAV:  24    -0.251891147792E+03   -0.28068E-06   -0.40450E-07 38955   0.989E-03
   1 F= -.25189115E+03 E0= -.25189115E+03  d E =0.000000E+00  mag=    -0.6422
  in kB     -81.47362   -19.49147   -17.47873     0.08236     1.06273    -0.03660
  largest force 627.3 meV/Å
point 2
DAV:  16    -0.251884721076E+03   -0.12449E-06   -0.35301E-07 38505   0.104E-02
   1 F= -.25188472E+03 E0= -.25188472E+03  d E =0.000000E+00  mag=    -0.6270
  in kB     -35.22122    -6.25442    -7.61877     2.54129    -0.46643     0.46820
  largest force 1640.4 meV/Å
point 3
DAV:  15    -0.251953488395E+03   -0.92674E-07   -0.28333E-07 38970   0.114E-02
   1 F= -.25195349E+03 E0= -.25195349E+03  d E =0.000000E+00  mag=    -0.6617
  in kB     -69.49278    -9.28525    -9.50785    -0.19761    -0.16384    -0.51363
  largest force 420.4 meV/Å
point 4
DAV:  14    -0.251990093063E+03    0.72785E-06   -0.45778E-07 38580   0.138E-02
   1 F= -.25199009E+03 E0= -.25199009E+03  d E =0.000000E+00  mag=    -0.6407
  in kB     -54.30038    -3.50174    -4.53783     0.26111    -0.17336    -0.89379
  largest force 149.3 meV/Å
point 5
DAV:  12    -0.251995638469E+03   -0.54855E-06   -0.11190E-06 39705   0.176E-02
   1 F= -.25199564E+03 E0= -.25199564E+03  d E =0.000000E+00  mag=    -0.6231
  in kB     -54.89431    -4.90608    -5.86432     0.19244     0.22476     0.03067
  largest force 69.1 meV/Å
point 6
DAV:  15    -0.251998038228E+03   -0.46084E-06   -0.37070E-07 35505   0.114E-02
   1 F= -.25199804E+03 E0= -.25199804E+03  d E =0.000000E+00  mag=    -0.6019
  in kB     -54.43353    -5.19536    -6.12601     0.18758    -0.25691     0.35432
  largest force 82.5 meV/Å
point 7
DAV:  13    -0.252000900374E+03    0.20284E-06   -0.65341E-07 39000   0.160E-02
   1 F= -.25200090E+03 E0= -.25200090E+03  d E =0.000000E+00  mag=    -0.6037
  in kB     -53.85536    -6.00746    -6.75343    -0.10258    -0.37894     0.73689
  largest force 119.1 meV/Å
point 8
DAV:  13    -0.252002518737E+03   -0.72792E-06   -0.46447E-07 38535   0.133E-02
   1 F= -.25200252E+03 E0= -.25200252E+03  d E =0.000000E+00  mag=    -0.6198
  in kB     -54.00946    -5.89739    -6.43281    -0.41049     0.17151     0.26990
  largest force 102.3 meV/Å
point 9
DAV:   9    -0.252003423373E+03   -0.25096E-06   -0.89510E-06 72225   0.314E-02
   1 F= -.25200342E+03 E0= -.25200342E+03  d E =0.000000E+00  mag=    -0.6222
  in kB     -53.53799    -5.00435    -5.14792    -0.48894     0.20231    -0.22300
  largest force 54.1 meV/Å
point 10
DAV:  12    -0.252003711878E+03    0.67525E-06   -0.55460E-07 37710   0.135E-02
   1 F= -.25200371E+03 E0= -.25200371E+03  d E =0.000000E+00  mag=    -0.6140
  in kB     -53.15289    -5.02839    -5.61798    -0.08095    -0.18446     0.34992
  largest force 44.4 meV/Å
point 11
DAV:   9    -0.252003802274E+03    0.87433E-06   -0.19074E-06 41820   0.273E-02
   1 F= -.25200380E+03 E0= -.25200380E+03  d E =0.000000E+00  mag=    -0.6181
  in kB     -53.25347    -5.09902    -5.37960    -0.18448     0.06017    -0.07585
  largest force 27.4 meV/Å
point 12
DAV:  11    -0.252003879320E+03    0.50339E-06   -0.72953E-07 38430   0.148E-02
   1 F= -.25200388E+03 E0= -.25200388E+03  d E =0.000000E+00  mag=    -0.6191
  in kB     -53.39205    -5.21488    -5.50669    -0.26887     0.03595     0.00545
  largest force 14.4 meV/Å
```

The last point's cell, positions and forces are:

```
  volume of cell :      373.21
      direct lattice vectors                 reciprocal lattice vectors
    -4.306915746 -0.082380832  0.126919940    -0.233307359  0.005428843 -0.034572218
    -0.140872035 -6.682063564 -0.098616450     0.002403141 -0.149476668 -0.015473441
    -1.960026294 -1.378336769 13.010613838     0.002294153 -0.001185946  0.077080296

 POSITION                                       TOTAL-FORCE (eV/Angst)
 -----------------------------------------------------------------------------------
     -1.31194     -1.55263      6.12428         0.013396      0.000177     -0.000283
     -3.61026     -6.52708      7.17979        -0.003169     -0.003931     -0.004330
     -3.42117     -2.90931      7.23000        -0.007418     -0.000756     -0.001547
     -1.36582     -4.44294      6.26093         0.001104     -0.002072     -0.001825
     -1.55521     -3.10720      7.35006         0.006821      0.000933      0.004071
     -3.76974     -1.26394      6.25883        -0.014019     -0.000742      0.003335
     -5.84071     -2.89789     11.43951         0.007600      0.007448     -0.004005
     -3.58135     -4.85895      5.90428        -0.000810     -0.004804     -0.000881
     -3.44789     -6.39620      9.22333         0.002111      0.001737      0.002868
     -1.49227     -1.63836      3.90389        -0.002418     -0.003695     -0.002342
     -1.80236     -5.49062      0.79170         0.003172     -0.007582     -0.005180
     -3.64046     -3.78768     12.56408        -0.008539     -0.002052     -0.002479
     -3.61904     -3.16074      3.95582         0.000585      0.000000      0.003457
     -5.71067     -4.69479      9.57661        -0.000397      0.001271      0.000985
     -2.59919     -7.10459     11.82821         0.000981      0.002335      0.006808
     -2.39655     -1.09259      1.34713        -0.000969      0.012113      0.000533
     -5.37002     -1.38423      9.46690         0.000302      0.001215     -0.001603
     -3.81443     -6.60264      4.00730         0.001669     -0.001595      0.002420
 -----------------------------------------------------------------------------------
    total drift:                                0.009547     -0.001413     -0.006880
```

The table follows the longest of each kind of bond that the unstrained crystal has, which are the contacts within 1.2 times an atom's nearest distance and under 1 Å longer than the sum of the covalent radii, or else under 1.1 times that sum, counting only a cation's distances to anions. Together, the steps are:

| strain (%) | stress (GPa) | energy (meV/atom) | volume (Å³/atom) | space group | cell's moment (μB) | largest atom's moment (μB) | longest Mn–O (Å) | longest Mn–Se (Å) | longest Ti–O (Å) | longest Ti–Se (Å) |
| --- | --- | --- | --- | --- | --- | --- | --- | --- | --- | --- |
| 0.00 | -0.018 | 0.00 | 20.558 | P1 | 0.17 | 4.09 | 2.265 | 2.674 | 2.145 | 3.036 |
| 3.00 | 2.606 | 5.03 | 20.758 | P1 | 0.21 | 4.08 | 2.273 | 2.692 | 2.105 | 2.990 |
| 6.09 | 4.542 | 18.79 | 20.621 | P1 | 0.56 | 4.06 | 2.320 | 2.764 | 2.053 | 2.920 |
| 9.28 | 4.740 | 26.07 | 20.618 | P1 | 0.59 | 4.07 | 2.308 | 3.987 | 2.094 | 2.767 |
| 12.58 | 5.056 | 45.28 | 20.705 | P1 | 0.61 | 4.05 | 2.269 | 4.074 | 2.305 | 2.742 |
| 15.98 | 4.809 | 63.94 | 20.734 | P1 | 0.62 | 4.02 | 2.282 | 4.220 | 2.478 | 2.732 |

In the relaxed steps the other five stresses stay within 0.065 GPa of the unstrained cell's. The first step's rise in stress over its strain is 87.5 GPa, where the elastic tensor, calculated separately, gives 91.4 for a very small one. The work of a step is the mean of stress times volume at its two ends, times its logarithmic strain, summed over the components. Up to step 4 that comes to 54.8 meV per atom, against a rise in energy of 45.3.

The highest stress is 5.06 GPa, at step 4, so the peak lies at a strain between 9.3 and 16.0%. The curve doesn't bend steadily downwards before it, so the steps set no upper limit, and the strength is at least that. At step 5 the bond that has stretched most in proportion, which need not be the longest, is Mn–Se, from 2.67 Å at rest to 4.22. By the last relaxed step a new bond has formed, Mn–Se, from 3.93 Å at rest to 2.59, so the structure is rearranging and not only stretching. A contact that was no bond at rest counts as a new one once it comes from beyond 1.25 to within 1.15 times its atom's nearest distance at rest, or from beyond 1.5 to within 1.2, if it is then under 1 Å longer than the sum of the covalent radii.

### The shear on (0 0 −1) along [1 0 0]

In Cartesian axes the plane's normal is (0.00, -0.01, -1.00), and the side that it faces slides along (-1.00, 0.00, 0.00). Each step adds a strain of 4% to the last cell. Step 2, where the stress falls, started without a guess.

Step 1:

```
point 1
DAV:  23    -0.253099702669E+03   -0.73454E-06   -0.51840E-07 39000   0.134E-02
   1 F= -.25309970E+03 E0= -.25309970E+03  d E =0.000000E+00  mag=    -0.1625
  in kB      -5.32473    -4.45708    -2.73967     0.32832    -0.20097   -11.84865
  largest force 259.4 meV/Å
point 2
DAV:  15    -0.253134048240E+03   -0.84705E-06   -0.57565E-07 39000   0.160E-02
   1 F= -.25313405E+03 E0= -.25313405E+03  d E =0.000000E+00  mag=    -0.1581
  in kB      -5.19653    -4.76452    -7.19039     0.10089     0.43442    -0.81608
  largest force 113.7 meV/Å
point 3
DAV:  13    -0.253130603610E+03   -0.21961E-06   -0.78540E-07 40365   0.161E-02
   1 F= -.25313060E+03 E0= -.25313060E+03  d E =0.000000E+00  mag=    -0.1352
  in kB      -3.76622    -6.12654    -5.10593    -0.05799    -0.04527    -1.68171
  largest force 146.7 meV/Å
point 4
DAV:  13    -0.253140867909E+03   -0.83210E-06   -0.59973E-07 39000   0.153E-02
   1 F= -.25314087E+03 E0= -.25314087E+03  d E =0.000000E+00  mag=    -0.1545
  in kB      -5.25998    -4.94458    -4.70059    -0.00567     0.01952    -2.36350
  largest force 38.5 meV/Å
point 5
DAV:  11    -0.253142314775E+03    0.18188E-06   -0.11155E-06 42495   0.203E-02
   1 F= -.25314231E+03 E0= -.25314231E+03  d E =0.000000E+00  mag=    -0.1533
  in kB      -5.11224    -5.00316    -5.43195     0.03595     0.03012    -2.67352
  largest force 11.9 meV/Å
point 6
DAV:  10    -0.253142667734E+03   -0.29979E-06   -0.30497E-06 51420   0.169E-02
   1 F= -.25314267E+03 E0= -.25314267E+03  d E =0.000000E+00  mag=    -0.1531
  in kB      -5.07814    -5.04689    -5.46071    -0.05854     0.00250    -2.49301
  largest force 8.1 meV/Å
```

The last point's cell, positions and forces are:

```
  volume of cell :      371.93
      direct lattice vectors                 reciprocal lattice vectors
    -3.712214164 -0.008909360 -0.008262490    -0.269352804  0.000466008 -0.013174822
    -0.016805142 -7.140138431  0.091018267     0.000377193 -0.140286173 -0.018198065
    -0.690570067 -1.824932337 14.053817954    -0.000160800  0.000908825  0.071265154

 POSITION                                       TOTAL-FORCE (eV/Angst)
 -----------------------------------------------------------------------------------
     -0.61593     -2.04866      6.58670         0.000409      0.000234     -0.000916
     -2.47205     -7.10470      7.66421        -0.000026      0.001261     -0.002245
     -2.47064     -3.12027      7.93936         0.003655      0.000340      0.000723
     -0.61327     -4.94575      6.87143        -0.000800      0.001598      0.001449
     -0.61562     -3.63192      8.03655         0.003499     -0.002360      0.000586
     -2.47089     -1.50414      6.78493         0.000752      0.002348      0.001801
     -3.95639     -1.92439     12.50556         0.004460     -0.002610      0.003432
     -2.46683     -5.59764      6.15127         0.001144      0.000853     -0.000952
     -2.46736     -6.76567      9.72221        -0.000109      0.002199     -0.000891
     -0.62448     -2.38764      4.34836        -0.002346     -0.003518     -0.000642
     -1.63807     -6.36038      1.61561        -0.007288      0.003095      0.001792
     -2.08803     -3.74074     12.99486        -0.001230     -0.001487      0.002805
     -2.47743     -4.04894      4.07320        -0.000498     -0.003587     -0.001597
     -0.62124     -4.99348     10.13699         0.000662      0.000315     -0.001447
     -2.12315     -7.38248     13.53645        -0.002269     -0.000343      0.000980
     -1.66028     -1.64251      1.21726         0.000858      0.002413     -0.005146
     -0.58512     -1.37659     10.05612         0.001088     -0.000034      0.000445
     -2.51311     -7.69391      4.49128        -0.001960     -0.000718     -0.000177
 -----------------------------------------------------------------------------------
    total drift:                               -0.001090     -0.006718      0.001258
```

Step 2:

```
point 1
DAV:  23    -0.253066704026E+03   -0.85368E-06   -0.51230E-07 39000   0.134E-02
   1 F= -.25306670E+03 E0= -.25306670E+03  d E =0.000000E+00  mag=    -0.1479
  in kB      -5.41940    -4.43307    -3.06720     0.21755    -0.06716   -13.80212
  largest force 253.7 meV/Å
point 2
DAV:  16    -0.253112991589E+03   -0.35849E-06   -0.35256E-07 38160   0.108E-02
   1 F= -.25311299E+03 E0= -.25311299E+03  d E =0.000000E+00  mag=    -0.1286
  in kB      -4.73544    -5.19387    -5.44135    -0.40373     0.04698    -3.57339
  largest force 41.6 meV/Å
point 3
DAV:  14    -0.253118588660E+03   -0.48206E-06   -0.56168E-07 38925   0.148E-02
   1 F= -.25311859E+03 E0= -.25311859E+03  d E =0.000000E+00  mag=    -0.1510
  in kB      -5.28932    -5.18202    -5.48593     0.08423     0.12801    -2.74849
  largest force 31.1 meV/Å
point 4
DAV:  14    -0.253123426376E+03   -0.88380E-06   -0.69769E-07 39270   0.124E-02
   1 F= -.25312343E+03 E0= -.25312343E+03  d E =0.000000E+00  mag=    -0.1614
  in kB      -4.83970    -5.49555    -5.69093     0.29419     0.18375    -1.92847
  largest force 38.3 meV/Å
point 5
DAV:  14    -0.253125857871E+03   -0.83643E-06   -0.79793E-07 41175   0.109E-02
   1 F= -.25312586E+03 E0= -.25312586E+03  d E =0.000000E+00  mag=    -0.1791
  in kB      -5.59464    -5.12030    -5.87885     0.15467     0.03483    -0.76751
  largest force 68.8 meV/Å
point 6
DAV:  11    -0.253126567660E+03   -0.84023E-06   -0.22115E-06 48285   0.240E-02
   1 F= -.25312657E+03 E0= -.25312657E+03  d E =0.000000E+00  mag=    -0.1777
  in kB      -5.16781    -5.20795    -6.02720     0.11639    -0.03359    -0.10180
  largest force 26.5 meV/Å
point 7
DAV:  13    -0.253126754601E+03   -0.14927E-06   -0.55215E-07 39015   0.155E-02
   1 F= -.25312675E+03 E0= -.25312675E+03  d E =0.000000E+00  mag=    -0.1696
  in kB      -4.90698    -4.89224    -4.77434    -0.04948    -0.29202    -0.67791
  largest force 57.8 meV/Å
point 8
DAV:   9    -0.253127149714E+03   -0.53062E-06   -0.20305E-06 47925   0.224E-02
   1 F= -.25312715E+03 E0= -.25312715E+03  d E =0.000000E+00  mag=    -0.1735
  in kB      -5.06866    -5.09228    -5.30140    -0.00720    -0.08543    -0.84457
  largest force 12.3 meV/Å
point 9
DAV:  11    -0.253127057623E+03   -0.37625E-06   -0.55728E-07 39060   0.179E-02
   1 F= -.25312706E+03 E0= -.25312706E+03  d E =0.000000E+00  mag=    -0.1734
  in kB      -5.13092    -5.08751    -5.50938     0.09468     0.05698    -0.58673
  largest force 21.3 meV/Å
point 10
DAV:  10    -0.253127247716E+03    0.17491E-06   -0.31275E-06 48855   0.180E-02
   1 F= -.25312725E+03 E0= -.25312725E+03  d E =0.000000E+00  mag=    -0.1715
  in kB      -5.04137    -5.00529    -5.33120     0.03497    -0.01042    -0.74928
  largest force 11.5 meV/Å
```

The last point's cell, positions and forces are:

```
  volume of cell :      375.60
      direct lattice vectors                 reciprocal lattice vectors
    -3.711708781 -0.000317290 -0.008369497    -0.269412336 -0.000010126 -0.002373360
    -0.000637323 -7.137147665  0.102796678     0.000053108 -0.140374577 -0.018230674
    -0.125066132 -1.844844281 14.204773153    -0.000159123  0.001015853  0.070529404

 POSITION                                       TOTAL-FORCE (eV/Angst)
 -----------------------------------------------------------------------------------
     -0.18427     -2.07330      6.67725         0.001660      0.000028     -0.000159
     -2.04007     -7.11889      7.75865         0.000693     -0.000552     -0.000829
     -2.04225     -3.13512      8.03566         0.000218     -0.000548      0.000193
     -0.18573     -4.96641      6.96045         0.000617     -0.000483     -0.000651
     -0.18687     -3.65768      8.13171         0.000971     -0.000844     -0.000529
     -2.04024     -1.52458      6.87575         0.000011      0.000983     -0.000544
     -0.11558     -1.84948     12.64259        -0.003191     -0.000662      0.011035
     -2.04075     -5.61658      6.23918         0.006516      0.001644     -0.000838
     -2.04121     -6.77409      9.81592         0.002351     -0.001112     -0.002152
     -0.18292     -2.42099      4.45468         0.001093      0.001936     -0.000813
     -1.89140     -6.37262      1.62688        -0.002312     -0.001350     -0.000717
     -1.96972     -3.69140     13.06560        -0.001652     -0.001895      0.000319
     -2.03820     -4.07362      4.15526         0.000066      0.001339      0.001054
     -0.18756     -5.00883     10.23003        -0.000076     -0.000283     -0.000448
     -1.97396     -7.33548     13.71504        -0.002966      0.001249      0.000270
     -1.89140     -1.64913      1.15207        -0.003512     -0.001534     -0.002876
     -0.18433     -1.38545     10.15293         0.000443      0.001007     -0.002883
     -2.04083     -0.58438      4.48429        -0.000931      0.001077      0.000568
 -----------------------------------------------------------------------------------
    total drift:                                0.009220      0.009922     -0.004703
```

The table follows the longest of each kind of bond that the unstrained crystal has, which are the contacts within 1.2 times an atom's nearest distance and under 1 Å longer than the sum of the covalent radii, or else under 1.1 times that sum, counting only a cation's distances to anions. Together, the steps are:

| strain (%) | stress (GPa) | energy (meV/atom) | volume (Å³/atom) | space group | cell's moment (μB) | largest atom's moment (μB) | longest Mn–O (Å) | longest Mn–Se (Å) | longest Ti–O (Å) | longest Ti–Se (Å) |
| --- | --- | --- | --- | --- | --- | --- | --- | --- | --- | --- |
| 0.00 | 0.002 | 0.00 | 20.558 | P1 | 0.17 | 4.09 | 2.265 | 2.674 | 2.145 | 3.036 |
| 4.00 | 0.249 | 0.67 | 20.663 | P1 | 0.15 | 4.09 | 2.264 | 2.674 | 2.147 | 3.028 |
| 8.02 | 0.075 | 1.53 | 20.867 | P1 | 0.17 | 4.09 | 2.250 | 2.676 | 2.151 | 3.041 |

In the relaxed steps the other five stresses stay within 0.006 GPa of the unstrained cell's. The first step's rise in stress over its strain is 6.2 GPa, where the elastic tensor, calculated separately, gives 7.0 for a very small one. The work of a step is the mean of stress times volume at its two ends, times its logarithmic strain, summed over the components. Up to step 1 that comes to 0.7 meV per atom, against a rise in energy of 0.7.

The highest stress is 0.25 GPa, at step 1, so the peak lies at a strain between 0.0 and 8.0%. If the curve bends downwards, no step rises by more than the one before it, so the peak is at most 2 × 0.249 − 0.002 = 0.50 GPa. The strength is then 0.25 to 0.50 GPa. At step 2 the bond that has stretched most in proportion, which need not be the longest, is Mn–Se, from 2.64 Å at rest to 2.65.

### All the loads

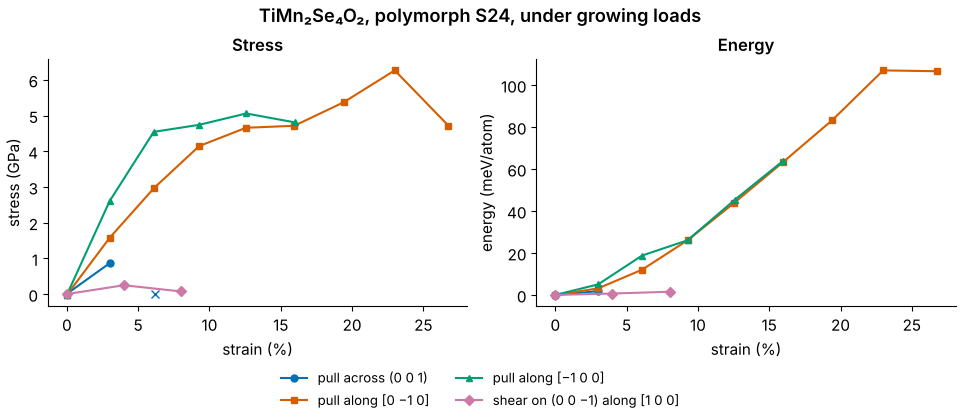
The stress (left) and the energy (right) of polymorph S24 along each load, with the other strains and the atoms relaxed at every step. A curve's peak, which lies near its highest point, is its ideal strength. A curve that ends without a peak gives only a lower bound on its strength. A cross at zero stress marks the strain of a further step, which isn't drawn since its atoms didn't settle.

In the pull across (0 0 1), the atoms were still moving when the last step stopped, with a force of 44 meV/Å. In the pull along [0 −1 0], step 8 stopped short of the limits, with a force of 30 meV/Å. In the pull along [−1 0 0], step 3 stopped short of the limits, with a force of 33 meV/Å. These strengths are for a perfect crystal at 0 K, with its symmetry kept, and along these loads alone. The weakest direction may be another, and vibrations and flaws would lower them all. Their ranges come from the steps' size alone, and leave out the k-mesh and the functional's error.

## Vibrations at the zone centre, in DFT: polymorph S24 of TiMn2Se4O2

### The relaxed cell

A calculation with spin can converge on a state that isn't the lowest. With a U, here 4.41 eV on Mn, several fillings of a partly filled shell can each be self-consistent too. So a single point in r²SCAN+rVV10+U came before the relaxation, on a coarse k-mesh and with scf.lower_state_search set to standard. At that setting our DFT code can try other magnetic orders of the same cell and keep a lower one. It doesn't always try any, and no setting proves that a state is the lowest.

That run ended at an energy of -66719.0450 eV, with a net moment of -0.25 μB in its cell. The magnetic atoms kept the relative signs that they started with. The relaxed cell has a net moment of -0.22 μB, with opposed moments (2 Mn up, 2 Mn down). The table has each atom that was given a starting moment or ended either run with at least 0.3 μB. These moments needn't add up to the cell's.

| Atom | Start (μB) | After the single point (μB) | Relaxed (μB) |
|---|---:|---:|---:|
| Mn1 | 4.51 | 4.51 | 4.55 |
| Mn2 | -4.24 | -4.19 | -4.19 |
| Mn3 | 4.13 | 4.13 | 4.13 |
| Mn4 | -4.24 | -4.29 | -4.28 |

Frequencies are curvatures of the energy at its minimum, and a low one moves a lot with a small error in the structure. So the cell and the atoms were relaxed again with the settings that give the forces: r²SCAN+rVV10 with a Hubbard U of 4.41 eV on Mn in our DFT code, with projector-augmented waves up to 500 eV and a mesh of 9×5×3 k-points through Γ. All the runs here are without spin–orbit coupling. Our DFT code's steps follow, between which the energy can also shift slightly as the basis follows the cell. The aim was forces under 0.004 eV/Å and stresses under 0.01 GPa.

| Step | Energy above the lowest (meV/atom) | Largest force component (eV/Å) | Pressure (GPa) |
| --- | --- | --- | --- |
| 1 | 3.989 | 0.1104 | -0.079 |
| 2 | 3.582 | 0.0803 | -0.049 |
| 3 | 3.287 | 0.0446 | -0.014 |
| 4 | 3.231 | 0.0275 | -0.017 |
| 5 | 3.147 | 0.0301 | 0.004 |
| 6 | 3.083 | 0.1530 | 0.033 |
| 7 | 0.385 | 0.1321 | -0.054 |
| 8 | 0.045 | 0.0540 | -0.005 |
| 9 | 0.006 | 0.0173 | -0.004 |
| 10 | 0.001 | 0.0062 | -0.005 |
| 11 | 0.000 | 0.0015 | -0.002 |

The volume went from 21.201 to 20.931 Å³ per atom. The total energy at rest is -3706.6189 eV per atom, which compares only with runs of the same build and settings and the same U. The space group is P1 and the point group 1. The primitive cell that it returned, averaged over that symmetry, has these vectors, as rows in Å. They fix the Cartesian axes x, y and z of every tensor below:

```
 3.7580  -0.0041   0.0295
-0.0037   7.1597   0.2673
 1.0433   2.8099  14.1157
```

| Atom | Fractional coordinates in the primitive cell | Moment (μB) |
| --- | --- | --- |
| O1 | 0.08098 0.14067 0.47041 | -0.02 |
| O2 | 0.55734 0.82319 0.54457 | 0.00 |
| O3 | 0.55311 0.25289 0.56214 | -0.01 |
| O4 | 0.07590 0.53836 0.48922 | -0.01 |
| Ti1 | 0.05114 0.31280 0.56912 | -0.01 |
| Ti2 | 0.57658 0.06022 0.48304 | 0.00 |
| Mn1 | 0.92276 0.13704 0.86632 | 4.55 |
| Mn2 | 0.59233 0.65266 0.43633 | -4.19 |
| Mn3 | 0.51195 0.72576 0.69520 | 4.13 |
| Mn4 | 0.13260 0.26774 0.30659 | -4.28 |
| Se1 | 0.39752 0.90892 0.10634 | -0.01 |
| Se2 | 0.40218 0.36475 0.92532 | -0.05 |
| Se3 | 0.64111 0.51265 0.28418 | 0.18 |
| Se4 | 0.00450 0.45379 0.71637 | -0.11 |
| Se5 | 0.39732 0.87029 0.95480 | -0.05 |
| Se6 | 0.42075 0.25481 0.08639 | -0.01 |
| Se7 | 0.00232 0.96199 0.72347 | -0.16 |
| Se8 | 0.63264 0.00362 0.31451 | 0.08 |

The spins are collinear and not all parallel, with 0.2 μB in the cell: opposed moments (2 Mn up, 2 Mn down); started from the lowest order of the magnetic calculations.

The U is the same as in the magnetic calculations, where it is calculated by linear response. A U belongs to its program's projectors, so this one is our DFT code's alone.

The tensors are averaged over the crystal's symmetry without its spins, which this order may break slightly.

On the 9×5×3 k-mesh, r²SCAN+rVV10+U gives this structure no gap. The levels are filled as a metal's, with a Gaussian smearing of 0.05 eV, and the frequencies can depend on both that width and the mesh. The response to an electric field wasn't calculated, as that is done here only for gaps above 0.3 eV.

### Displaced cells and force constants

Each atom that symmetry doesn't relate to an earlier one was moved by 0.015 Å, in as many directions as its site's symmetry needs, and in both senses unless symmetry turns one into the other. That takes 108 cells, where there would be 108 without symmetry. Our DFT code returned these energies in eV (at zero smearing) and forces along x, y and z in eV/Å, with the shifts in Å:

```
at rest; energy -66719.141070
O1 -0.00014 0.00056 0.00100
O2 0.00015 0.00035 0.00069
O3 -0.00053 -0.00060 0.00031
O4 -0.00001 -0.00013 0.00057
Ti1 0.00030 0.00007 -0.00137
Ti2 0.00025 -0.00132 0.00001
Mn1 -0.00026 0.00025 -0.00015
Mn2 -0.00010 0.00063 -0.00007
Mn3 -0.00007 0.00090 0.00103
Mn4 0.00015 -0.00024 -0.00077
Se1 -0.00016 -0.00148 -0.00015
Se2 -0.00011 0.00117 -0.00120
Se3 -0.00001 -0.00008 0.00037
Se4 0.00014 0.00036 0.00049
Se5 0.00028 -0.00088 0.00102
Se6 0.00031 0.00107 -0.00014
Se7 0.00003 -0.00021 -0.00070
Se8 -0.00022 -0.00043 -0.00093

O1 moved by 0.01500 -0.00002 0.00012; energy -66719.139279
O1 -0.23886 0.00259 -0.00253
O2 0.00325 -0.00119 0.00156
O3 0.08463 0.00036 0.00202
O4 -0.00107 -0.00057 0.00059
Ti1 0.01418 0.00086 -0.00043
Ti2 0.10915 -0.00322 0.00067
Mn1 -0.00029 0.00024 -0.00019
Mn2 -0.00044 0.00094 0.00007
Mn3 -0.00065 0.00095 0.00065
Mn4 0.00759 -0.00048 -0.00110
Se1 -0.00033 -0.00140 -0.00059
Se2 -0.00022 0.00115 -0.00120
Se3 0.00318 -0.00018 0.00046
Se4 0.00145 0.00021 0.00037
Se5 0.00038 -0.00092 0.00118
Se6 0.00045 0.00106 -0.00024
Se7 -0.00030 -0.00015 -0.00069
Se8 0.01791 -0.00028 -0.00059

O1 moved by -0.01500 0.00002 -0.00012; energy -66719.139282
O1 0.23848 0.00176 0.00166
O2 -0.00296 -0.00058 0.00111
O3 -0.08570 0.00021 0.00045
O4 0.00104 -0.00040 0.00053
Ti1 -0.01360 0.00070 -0.00067
Ti2 -0.10853 -0.00254 -0.00022
Mn1 -0.00023 0.00023 -0.00008
Mn2 0.00024 0.00077 0.00003
Mn3 0.00050 0.00093 0.00088
Mn4 -0.00729 -0.00025 -0.00127
Se1 0.00002 -0.00155 0.00030
Se2 0.00000 0.00119 -0.00121
Se3 -0.00320 -0.00008 0.00040
Se4 -0.00118 0.00023 0.00025
Se5 0.00018 -0.00084 0.00084
Se6 0.00019 0.00106 -0.00002
Se7 0.00037 -0.00022 -0.00084
Se8 -0.01835 -0.00064 -0.00215

O1 moved by -0.00001 0.01499 0.00056; energy -66719.140035
O1 0.00047 -0.13867 -0.03910
O2 0.00018 0.01678 -0.00843
O3 -0.00075 -0.00413 0.01963
O4 -0.00002 0.02340 0.00123
Ti1 0.00032 0.02645 -0.00297
Ti2 0.00042 0.06660 -0.00252
Mn1 -0.00022 0.00229 -0.00081
Mn2 -0.00010 -0.01149 0.00014
Mn3 -0.00011 -0.00349 0.00925
Mn4 0.00020 0.01250 -0.00004
Se1 -0.00022 -0.00242 -0.00069
Se2 -0.00040 0.00133 -0.00080
Se3 0.00002 0.00226 -0.00431
Se4 0.00020 0.01015 0.01413
Se5 0.00026 -0.00118 0.00107
Se6 0.00005 0.00188 -0.00026
Se7 0.00010 -0.00284 -0.00283
Se8 -0.00040 0.00055 0.01731

O1 moved by 0.00001 -0.01499 -0.00056; energy -66719.140020
O1 -0.00074 0.13613 0.03777
O2 0.00012 -0.01618 0.00998
O3 -0.00031 0.00243 -0.01892
O4 -0.00001 -0.02288 -0.00007
Ti1 0.00026 -0.02403 0.00270
Ti2 0.00009 -0.06829 0.00298
Mn1 -0.00030 -0.00178 0.00048
Mn2 -0.00010 0.01272 -0.00014
Mn3 -0.00004 0.00526 -0.00721
Mn4 0.00010 -0.01300 -0.00162
Se1 -0.00011 -0.00056 0.00039
Se2 0.00018 0.00103 -0.00162
Se3 -0.00003 -0.00248 0.00506
Se4 0.00008 -0.00923 -0.01289
Se5 0.00031 -0.00059 0.00097
Se6 0.00057 0.00028 0.00001
Se7 -0.00004 0.00241 0.00141
Se8 -0.00004 -0.00126 -0.01926

O1 moved by 0.00108 0.00292 0.01467; energy -66719.140110
O1 -0.01862 -0.06160 -0.12158
O2 0.00051 0.00304 -0.00441
O3 0.00634 0.01727 0.01724
O4 -0.00002 0.01474 -0.00963
Ti1 0.00127 0.00464 0.01951
Ti2 0.00917 0.00893 0.04341
Mn1 -0.00004 0.00059 -0.00294
Mn2 -0.00019 -0.00555 0.00820
Mn3 -0.00010 -0.00114 0.00313
Mn4 0.00079 0.00591 0.00197
Se1 -0.00059 -0.00261 -0.00138
Se2 -0.00075 0.00126 -0.00026
Se3 0.00036 -0.00457 0.00397
Se4 0.00022 0.00952 0.01424
Se5 0.00019 -0.00084 0.00190
Se6 0.00057 0.00199 0.00004
Se7 -0.00011 -0.00123 0.00864
Se8 0.00101 0.00962 0.01796

O1 moved by -0.00108 -0.00292 -0.01467; energy -66719.140010
O1 0.01799 0.05799 0.12324
O2 -0.00017 -0.00179 0.00534
O3 -0.00708 -0.01829 -0.01683
O4 -0.00001 -0.01453 0.01008
Ti1 -0.00074 -0.00136 -0.01869
Ti2 -0.00853 -0.01114 -0.04332
Mn1 -0.00046 -0.00013 0.00244
Mn2 0.00000 0.00665 -0.00821
Mn3 -0.00005 0.00291 -0.00083
Mn4 -0.00047 -0.00608 -0.00555
Se1 0.00023 -0.00048 0.00106
Se2 0.00056 0.00115 -0.00213
Se3 -0.00038 0.00431 -0.00326
Se4 0.00007 -0.00869 -0.01310
Se5 0.00040 -0.00099 0.00017
Se6 0.00001 0.00030 -0.00030
Se7 0.00017 0.00076 -0.00991
Se8 -0.00152 -0.01061 -0.02019

O2 moved by 0.01500 -0.00002 0.00012; energy -66719.140726
O1 0.00298 0.00077 0.00097
O2 -0.04598 0.00164 -0.00044
O3 0.00076 -0.00074 0.00023
O4 0.00745 -0.00019 0.00065
Ti1 0.00010 0.00018 -0.00142
Ti2 0.02476 -0.00280 0.00102
Mn1 0.00039 0.00028 -0.00004
Mn2 0.00354 0.00070 0.00006
Mn3 0.00291 0.00090 0.00086
Mn4 0.00084 -0.00021 -0.00076
Se1 -0.00012 -0.00143 -0.00010
Se2 -0.00014 0.00112 -0.00128
Se3 -0.00003 -0.00010 0.00039
Se4 0.00209 0.00039 0.00050
Se5 0.00022 -0.00086 0.00095
Se6 0.00038 0.00107 -0.00003
Se7 0.00386 -0.00025 -0.00057
Se8 -0.00400 -0.00048 -0.00097

O2 moved by -0.01500 0.00002 -0.00012; energy -66719.140721
O1 -0.00325 0.00089 0.00078
O2 0.04633 0.00159 0.00056
O3 -0.00181 -0.00059 0.00027
O4 -0.00748 -0.00039 0.00044
Ti1 0.00049 0.00003 -0.00144
Ti2 -0.02428 -0.00291 0.00081
Mn1 -0.00091 0.00022 -0.00027
Mn2 -0.00374 0.00083 0.00016
Mn3 -0.00305 0.00098 0.00054
Mn4 -0.00054 -0.00027 -0.00073
Se1 -0.00021 -0.00154 -0.00020
Se2 -0.00007 0.00121 -0.00112
Se3 0.00002 -0.00007 0.00036
Se4 -0.00181 0.00028 0.00053
Se5 0.00034 -0.00090 0.00108
Se6 0.00024 0.00109 -0.00024
Se7 -0.00379 -0.00011 -0.00076
Se8 0.00355 -0.00036 -0.00076

O2 moved by -0.00001 0.01499 0.00056; energy -66719.138374
O1 -0.00042 0.01672 0.00008
O2 -0.00143 -0.36296 0.15593
O3 -0.00066 0.02434 0.01889
O4 0.00024 0.03865 -0.00585
Ti1 0.00028 -0.03751 -0.00253
Ti2 0.00190 0.31994 -0.17154
Mn1 -0.00035 -0.00183 0.00179
Mn2 -0.00010 0.00287 -0.00629
Mn3 -0.00022 0.00575 0.01920
Mn4 0.00009 -0.00550 0.00593
Se1 0.00033 -0.00113 -0.00002
Se2 -0.00003 0.00112 -0.00113
Se3 -0.00004 0.00129 -0.00185
Se4 0.00020 0.00820 -0.00444
Se5 0.00008 -0.00049 0.00110
Se6 0.00041 0.00014 -0.00023
Se7 0.00003 0.00102 0.00279
Se8 -0.00030 -0.01061 -0.01181

O2 moved by 0.00001 -0.01499 -0.00056; energy -66719.138539
O1 0.00013 -0.01561 0.00190
O2 0.00160 0.34504 -0.13882
O3 -0.00039 -0.02508 -0.01796
O4 -0.00027 -0.03889 0.00671
Ti1 0.00032 0.03736 -0.00044
Ti2 -0.00126 -0.30189 0.15756
Mn1 -0.00017 0.00235 -0.00205
Mn2 -0.00008 -0.00319 0.00452
Mn3 0.00007 -0.00419 -0.01708
Mn4 0.00021 0.00496 -0.00728
Se1 -0.00065 -0.00184 -0.00029
Se2 -0.00018 0.00124 -0.00128
Se3 0.00003 -0.00145 0.00259
Se4 0.00008 -0.00740 0.00547
Se5 0.00048 -0.00129 0.00093
Se6 0.00020 0.00203 -0.00002
Se7 0.00004 -0.00159 -0.00436
Se8 -0.00015 0.00943 0.00991

O2 moved by 0.00108 0.00292 0.01467; energy -66719.139811
O1 0.00027 -0.00525 -0.00232
O2 -0.00216 0.08334 -0.18748
O3 -0.00028 -0.00579 -0.01259
O4 0.00070 0.01261 -0.00525
Ti1 0.00013 -0.00206 0.01488
Ti2 0.00154 -0.09058 0.08515
Mn1 0.00005 -0.00094 -0.00388
Mn2 -0.00008 0.01727 0.02549
Mn3 -0.00014 -0.00285 0.05101
Mn4 0.00029 0.00386 -0.00169
Se1 -0.00070 -0.00308 -0.00086
Se2 0.00001 0.00166 -0.00057
Se3 0.00013 -0.00017 0.00075
Se4 0.00025 -0.00690 0.00259
Se5 0.00048 -0.00077 0.00175
Se6 -0.00014 0.00198 -0.00054
Se7 0.00016 0.01022 0.01284
Se8 -0.00050 -0.01256 0.02073

O2 moved by -0.00108 -0.00292 -0.01467; energy -66719.139807
O1 -0.00054 0.00609 0.00423
O2 0.00237 -0.08058 0.18402
O3 -0.00078 0.00460 0.01327
O4 -0.00075 -0.01283 0.00623
Ti1 0.00047 0.00238 -0.01718
Ti2 -0.00092 0.08904 -0.08358
Mn1 -0.00055 0.00140 0.00339
Mn2 -0.00005 -0.01828 -0.02759
Mn3 -0.00010 0.00377 -0.04369
Mn4 0.00001 -0.00444 0.00008
Se1 0.00035 -0.00001 0.00055
Se2 -0.00020 0.00077 -0.00182
Se3 -0.00014 -0.00011 0.00002
Se4 0.00003 0.00755 -0.00166
Se5 0.00011 -0.00107 0.00032
Se6 0.00072 0.00030 0.00027
Se7 -0.00009 -0.01054 -0.01404
Se8 0.00006 0.01195 -0.02282

O3 moved by 0.01500 -0.00002 0.00012; energy -66719.139252
O1 0.08503 -0.00022 0.00082
O2 0.00144 0.00085 0.00048
O3 -0.24191 -0.00202 -0.00110
O4 0.02612 0.00096 -0.00017
Ti1 0.09493 0.00164 0.00052
Ti2 0.00802 -0.00244 -0.00052
Mn1 -0.00005 0.00033 -0.00012
Mn2 0.00132 0.00063 -0.00010
Mn3 -0.00120 0.00074 0.00118
Mn4 0.00087 -0.00023 -0.00081
Se1 0.00000 -0.00142 -0.00011
Se2 -0.00042 0.00126 -0.00141
Se3 -0.00004 -0.00013 0.00043
Se4 0.00906 0.00068 0.00108
Se5 -0.00007 -0.00091 0.00083
Se6 0.00048 0.00098 -0.00009
Se7 0.01408 -0.00040 -0.00045
Se8 0.00236 -0.00035 -0.00047

O3 moved by -0.01500 0.00002 -0.00012; energy -66719.139267
O1 -0.08530 -0.00013 -0.00056
O2 -0.00113 0.00089 0.00035
O3 0.24087 -0.00203 0.00279
O4 -0.02613 0.00100 -0.00059
Ti1 -0.09436 0.00144 -0.00067
Ti2 -0.00751 -0.00249 -0.00050
Mn1 -0.00047 0.00028 -0.00020
Mn2 -0.00152 0.00060 -0.00008
Mn3 0.00105 0.00067 0.00116
Mn4 -0.00057 -0.00013 -0.00080
Se1 -0.00034 -0.00155 -0.00020
Se2 0.00020 0.00107 -0.00099
Se3 0.00003 -0.00013 0.00040
Se4 -0.00879 0.00080 0.00067
Se5 0.00064 -0.00086 0.00120
Se6 0.00012 0.00119 -0.00017
Se7 -0.01401 -0.00014 -0.00098
Se8 -0.00279 -0.00049 -0.00083

O3 moved by -0.00001 0.01499 0.00056; energy -66719.139886
O1 -0.00024 -0.00242 0.02040
O2 0.00019 0.02582 -0.01015
O3 -0.00015 -0.15461 -0.06089
O4 0.00012 0.02345 -0.01639
Ti1 0.00049 0.06183 0.00407
Ti2 0.00021 0.04961 0.03569
Mn1 -0.00029 0.00299 -0.00153
Mn2 -0.00017 -0.01634 0.01049
Mn3 -0.00007 -0.00706 0.00605
Mn4 0.00020 0.00624 -0.00393
Se1 -0.00064 -0.00223 -0.00043
Se2 -0.00002 0.00134 -0.00135
Se3 0.00000 -0.00189 -0.00201
Se4 -0.00001 0.01061 0.01159
Se5 0.00049 -0.00130 0.00101
Se6 -0.00026 0.00202 0.00010
Se7 0.00015 0.00100 -0.00901
Se8 -0.00001 0.00093 0.01631

O3 moved by 0.00001 -0.01499 -0.00056; energy -66719.139859
O1 -0.00004 0.00416 -0.01854
O2 0.00011 -0.02580 0.01175
O3 -0.00092 0.15959 0.06694
O4 -0.00015 -0.02356 0.01719
Ti1 0.00010 -0.06288 -0.00707
Ti2 0.00032 -0.05736 -0.04012
Mn1 -0.00023 -0.00249 0.00124
Mn2 -0.00003 0.01771 -0.01048
Mn3 -0.00008 0.00887 -0.00420
Mn4 0.00010 -0.00683 0.00240
Se1 0.00033 -0.00074 0.00015
Se2 -0.00019 0.00102 -0.00107
Se3 -0.00001 0.00171 0.00277
Se4 0.00029 -0.00995 -0.01056
Se5 0.00007 -0.00047 0.00102
Se6 0.00088 0.00013 -0.00035
Se7 -0.00008 -0.00128 0.00761
Se8 -0.00045 -0.00185 -0.01867

O3 moved by 0.00108 0.00292 0.01467; energy -66719.140067
O1 0.00654 0.01808 0.01807
O2 0.00038 0.02355 -0.01764
O3 -0.01899 -0.08620 -0.11680
O4 0.00216 0.00519 -0.01199
Ti1 0.00762 0.01252 0.04140
Ti2 0.00071 0.03199 0.05803
Mn1 -0.00023 0.00067 -0.00222
Mn2 0.00003 -0.00362 0.00005
Mn3 -0.00021 -0.00194 0.01056
Mn4 0.00029 0.00412 -0.00669
Se1 -0.00068 -0.00224 -0.00044
Se2 -0.00009 0.00125 -0.00107
Se3 0.00007 -0.00130 0.00358
Se4 0.00081 0.01005 0.00613
Se5 0.00043 -0.00117 0.00093
Se6 -0.00003 0.00191 -0.00019
Se7 0.00110 -0.01161 0.00670
Se8 0.00010 -0.00128 0.01159

O3 moved by -0.00108 -0.00292 -0.01467; energy -66719.140031
O1 -0.00711 -0.01708 -0.01607
O2 -0.00008 -0.02351 0.01966
O3 0.01799 0.09121 0.12072
O4 -0.00222 -0.00573 0.01329
Ti1 -0.00698 -0.01307 -0.04464
Ti2 -0.00005 -0.03924 -0.06152
Mn1 -0.00027 -0.00019 0.00180
Mn2 -0.00022 0.00504 -0.00021
Mn3 0.00006 0.00371 -0.00865
Mn4 0.00001 -0.00464 0.00520
Se1 0.00035 -0.00082 0.00017
Se2 -0.00010 0.00114 -0.00135
Se3 -0.00008 0.00116 -0.00289
Se4 -0.00048 -0.00918 -0.00500
Se5 0.00015 -0.00065 0.00110
Se6 0.00063 0.00033 -0.00009
Se7 -0.00102 0.01110 -0.00802
Se8 -0.00056 0.00042 -0.01350

O4 moved by 0.01500 -0.00002 0.00012; energy -66719.140033
O1 -0.00120 0.00064 0.00101
O2 0.00762 0.00073 0.00086
O3 0.02561 -0.00100 0.00066
O4 -0.13817 -0.00262 0.00182
Ti1 0.01346 0.00091 -0.00186
Ti2 0.00151 -0.00133 0.00011
Mn1 -0.00061 0.00029 -0.00020
Mn2 0.08549 0.00224 -0.00124
Mn3 -0.00098 0.00091 0.00094
Mn4 0.00020 -0.00023 -0.00077
Se1 -0.00013 -0.00143 -0.00017
Se2 0.00012 0.00123 -0.00103
Se3 0.00582 -0.00014 0.00044
Se4 -0.00167 0.00020 0.00038
Se5 0.00024 -0.00083 0.00102
Se6 0.00013 0.00095 -0.00029
Se7 0.00162 -0.00012 -0.00073
Se8 0.00096 -0.00042 -0.00094

O4 moved by -0.01500 0.00002 -0.00012; energy -66719.140034
O1 0.00092 0.00068 0.00105
O2 -0.00731 0.00041 0.00067
O3 -0.02666 -0.00097 0.00026
O4 0.13812 -0.00270 0.00421
Ti1 -0.01286 0.00095 -0.00219
Ti2 -0.00100 -0.00136 0.00006
Mn1 0.00008 0.00021 -0.00005
Mn2 -0.08565 0.00236 -0.00249
Mn3 0.00083 0.00085 0.00098
Mn4 0.00010 -0.00026 -0.00079
Se1 -0.00018 -0.00154 -0.00013
Se2 -0.00033 0.00111 -0.00139
Se3 -0.00584 -0.00007 0.00017
Se4 0.00195 0.00049 0.00047
Se5 0.00032 -0.00093 0.00101
Se6 0.00048 0.00120 0.00003
Se7 -0.00155 -0.00003 -0.00088
Se8 -0.00141 -0.00043 -0.00097

O4 moved by -0.00001 0.01499 0.00056; energy -66719.139086
O1 -0.00028 0.02311 0.01091
O2 0.00026 0.03871 0.00584
O3 -0.00053 0.02214 0.00086
O4 -0.00143 -0.26510 0.15282
Ti1 0.00139 0.20330 -0.13863
Ti2 0.00028 -0.03740 -0.00119
Mn1 -0.00029 0.00153 0.00080
Mn2 -0.00008 0.01100 -0.00237
Mn3 -0.00005 0.00013 -0.00890
Mn4 0.00013 -0.00061 -0.00407
Se1 0.00006 -0.00114 0.00001
Se2 -0.00009 0.00092 -0.00198
Se3 -0.00012 -0.00441 -0.00223
Se4 0.00014 -0.01073 -0.00079
Se5 0.00035 -0.00089 0.00063
Se6 0.00047 0.00090 0.00035
Se7 0.00008 0.01244 -0.00928
Se8 -0.00030 0.00609 -0.00279

O4 moved by 0.00001 -0.01499 -0.00056; energy -66719.139061
O1 0.00000 -0.02246 -0.00920
O2 0.00005 -0.03798 -0.00442
O3 -0.00053 -0.02356 -0.00023
O4 0.00151 0.27672 -0.16359
Ti1 -0.00089 -0.21465 0.14787
Ti2 0.00022 0.03500 0.00149
Mn1 -0.00022 -0.00108 -0.00127
Mn2 -0.00012 -0.00973 0.00199
Mn3 -0.00009 0.00166 0.01095
Mn4 0.00016 -0.00006 0.00260
Se1 -0.00039 -0.00192 -0.00031
Se2 -0.00010 0.00148 -0.00042
Se3 0.00010 0.00434 0.00312
Se4 0.00013 0.01171 0.00172
Se5 0.00023 -0.00091 0.00142
Se6 0.00013 0.00134 -0.00063
Se7 -0.00003 -0.01298 0.00807
Se8 -0.00015 -0.00692 0.00083

O4 moved by 0.00108 0.00292 0.01467; energy -66719.140180
O1 -0.00014 0.00594 -0.00717
O2 0.00086 0.00192 -0.00296
O3 0.00163 -0.01204 -0.00910
O4 -0.00958 0.10925 -0.14691
Ti1 0.00050 -0.10210 0.10162
Ti2 0.00032 0.00406 0.00810
Mn1 0.00000 0.00233 -0.00327
Mn2 0.00637 -0.00362 0.01558
Mn3 -0.00012 -0.00169 0.00339
Mn4 0.00023 -0.00500 -0.00064
Se1 -0.00052 -0.00126 -0.00059
Se2 -0.00034 0.00086 -0.00023
Se3 0.00068 0.00907 0.01500
Se4 -0.00027 0.00024 0.02235
Se5 0.00028 -0.00068 0.00141
Se6 0.00011 0.00146 0.00022
Se7 0.00006 -0.00482 0.00413
Se8 -0.00008 -0.00394 -0.00090

O4 moved by -0.00108 -0.00292 -0.01467; energy -66719.140080
O1 -0.00014 -0.00495 0.00889
O2 -0.00053 -0.00119 0.00405
O3 -0.00268 0.01095 0.00942
O4 0.01017 -0.10544 0.14660
Ti1 -0.00007 0.09820 -0.10305
Ti2 0.00018 -0.00667 -0.00776
Mn1 -0.00050 -0.00186 0.00281
Mn2 -0.00701 0.00501 -0.01514
Mn3 -0.00003 0.00348 -0.00125
Mn4 0.00007 0.00440 -0.00082
Se1 0.00016 -0.00186 0.00024
Se2 0.00014 0.00157 -0.00215
Se3 -0.00071 -0.00936 -0.01445
Se4 0.00053 0.00035 -0.02102
Se5 0.00030 -0.00117 0.00068
Se6 0.00048 0.00086 -0.00047
Se7 0.00000 0.00448 -0.00554
Se8 -0.00037 0.00318 -0.00103

Ti1 moved by 0.01500 -0.00002 0.00012; energy -66719.140020
O1 0.01377 0.00096 0.00168
O2 -0.00004 0.00100 0.00044
O3 0.09421 -0.00118 0.00115
O4 0.01318 -0.00054 0.00064
Ti1 -0.14009 0.00186 -0.00118
Ti2 0.00846 -0.00363 -0.00132
Mn1 0.00004 0.00035 -0.00012
Mn2 0.00667 0.00060 -0.00008
Mn3 0.00024 0.00056 0.00112
Mn4 0.00006 -0.00011 -0.00086
Se1 -0.00022 -0.00142 -0.00020
Se2 -0.00057 0.00115 -0.00155
Se3 0.00086 -0.00018 0.00034
Se4 0.00274 0.00057 0.00066
Se5 0.00027 -0.00091 0.00101
Se6 0.00054 0.00105 0.00006
Se7 -0.00055 0.00025 -0.00122
Se8 0.00042 -0.00041 -0.00057

Ti1 moved by -0.01500 0.00002 -0.00012; energy -66719.140014
O1 -0.01406 0.00100 0.00137
O2 0.00034 0.00097 0.00051
O3 -0.09529 -0.00156 -0.00044
O4 -0.01320 -0.00011 0.00004
Ti1 0.14067 0.00166 0.00082
Ti2 -0.00793 -0.00322 -0.00115
Mn1 -0.00056 0.00036 -0.00018
Mn2 -0.00686 0.00052 -0.00007
Mn3 -0.00039 0.00067 0.00103
Mn4 0.00024 -0.00011 -0.00078
Se1 -0.00010 -0.00155 -0.00012
Se2 0.00036 0.00117 -0.00087
Se3 -0.00087 -0.00015 0.00026
Se4 -0.00248 0.00053 0.00065
Se5 0.00029 -0.00086 0.00102
Se6 0.00006 0.00113 -0.00031
Se7 0.00063 -0.00005 -0.00105
Se8 -0.00086 -0.00041 -0.00072

Ti1 moved by -0.00001 0.01499 0.00056; energy -66719.138297
O1 -0.00002 0.02471 -0.00127
O2 0.00014 -0.03747 0.00654
O3 -0.00040 0.06256 0.00250
O4 0.00134 0.21511 -0.14598
Ti1 -0.00081 -0.37280 0.10252
Ti2 -0.00028 0.06234 0.02287
Mn1 -0.00036 -0.01012 0.00147
Mn2 0.00013 0.02768 -0.02915
Mn3 -0.00009 0.02128 0.00357
Mn4 -0.00006 -0.00839 0.01301
Se1 -0.00015 -0.00157 0.00059
Se2 0.00031 0.00150 -0.00047
Se3 0.00001 0.00624 0.00452
Se4 -0.00007 0.02340 0.01656
Se5 0.00007 -0.00064 0.00149
Se6 0.00064 0.00059 -0.00194
Se7 -0.00019 -0.00939 0.01158
Se8 -0.00024 -0.00503 -0.00838

Ti1 moved by 0.00001 -0.01499 -0.00056; energy -66719.138399
O1 -0.00025 -0.02565 0.00123
O2 0.00017 0.03792 -0.00514
O3 -0.00065 -0.06240 -0.00203
O4 -0.00127 -0.20263 0.13439
Ti1 0.00125 0.35982 -0.09114
Ti2 0.00080 -0.06480 -0.02344
Mn1 -0.00016 0.01062 -0.00169
Mn2 -0.00032 -0.02648 0.02881
Mn3 -0.00006 -0.01964 -0.00138
Mn4 0.00036 0.00796 -0.01466
Se1 -0.00018 -0.00144 -0.00087
Se2 -0.00053 0.00092 -0.00205
Se3 -0.00003 -0.00639 -0.00373
Se4 0.00034 -0.02124 -0.01399
Se5 0.00049 -0.00117 0.00052
Se6 -0.00003 0.00159 0.00172
Se7 0.00027 0.00890 -0.01307
Se8 -0.00021 0.00411 0.00654

Ti1 moved by 0.00108 0.00292 0.01467; energy -66719.139126
O1 0.00086 0.00035 0.01815
O2 0.00002 -0.00840 0.01782
O3 0.00635 0.01565 0.04311
O4 0.00023 -0.10064 0.10221
Ti1 -0.00850 0.03036 -0.25330
Ti2 0.00036 0.04339 0.00738
Mn1 -0.00043 -0.00412 0.00526
Mn2 0.00024 -0.01729 0.01917
Mn3 -0.00001 0.01310 -0.01773
Mn4 -0.00017 -0.00415 0.02131
Se1 0.00072 -0.00073 0.00101
Se2 -0.00002 0.00103 -0.00182
Se3 -0.00023 -0.00260 -0.00936
Se4 0.00006 0.02825 0.05495
Se5 0.00015 -0.00053 0.00056
Se6 0.00082 -0.00031 -0.00062
Se7 -0.00017 0.00263 0.00817
Se8 -0.00027 0.00401 -0.01626

Ti1 moved by -0.00108 -0.00292 -0.01467; energy -66719.139274
O1 -0.00111 -0.00245 -0.02052
O2 0.00029 0.00944 -0.01672
O3 -0.00787 -0.01633 -0.04151
O4 -0.00014 0.10553 -0.10347
Ti1 0.00958 -0.03483 0.25176
Ti2 0.00005 -0.04601 -0.00592
Mn1 -0.00002 0.00431 -0.00621
Mn2 -0.00046 0.01844 -0.01829
Mn3 -0.00014 -0.01109 0.01976
Mn4 0.00048 0.00312 -0.02279
Se1 -0.00116 -0.00282 -0.00139
Se2 -0.00011 0.00167 -0.00056
Se3 0.00021 0.00208 0.00986
Se4 0.00018 -0.02473 -0.05079
Se5 0.00050 -0.00153 0.00166
Se6 -0.00029 0.00303 0.00032
Se7 0.00017 -0.00336 -0.00921
Se8 -0.00016 -0.00449 0.01401

Ti2 moved by 0.01500 -0.00002 0.00012; energy -66719.139922
O1 0.10871 0.00179 0.00141
O2 0.02467 0.00012 0.00096
O3 0.00727 -0.00111 -0.00005
O4 0.00124 -0.00050 0.00062
Ti1 0.00848 0.00125 -0.00043
Ti2 -0.15334 -0.00280 -0.00015
Mn1 -0.00037 0.00022 -0.00022
Mn2 -0.00313 0.00100 0.00019
Mn3 -0.00096 0.00099 0.00052
Mn4 0.00623 -0.00042 -0.00110
Se1 -0.00019 -0.00156 -0.00053
Se2 -0.00006 0.00120 -0.00105
Se3 0.00013 -0.00017 0.00045
Se4 -0.00061 0.00022 0.00045
Se5 0.00032 -0.00089 0.00119
Se6 0.00032 0.00108 -0.00047
Se7 -0.00066 -0.00013 -0.00072
Se8 0.00198 -0.00031 -0.00108

Ti2 moved by -0.01500 0.00002 -0.00012; energy -66719.139913
O1 -0.10910 0.00163 -0.00128
O2 -0.02437 0.00022 0.00050
O3 -0.00832 -0.00147 -0.00050
O4 -0.00127 -0.00062 0.00058
Ti1 -0.00791 0.00207 0.00031
Ti2 0.15401 -0.00369 0.00224
Mn1 -0.00015 0.00026 -0.00009
Mn2 0.00292 0.00102 0.00023
Mn3 0.00082 0.00098 0.00055
Mn4 -0.00592 -0.00017 -0.00183
Se1 -0.00015 -0.00137 0.00024
Se2 -0.00015 0.00114 -0.00136
Se3 -0.00014 -0.00024 0.00053
Se4 0.00089 0.00010 0.00020
Se5 0.00025 -0.00087 0.00084
Se6 0.00031 0.00105 0.00021
Se7 0.00073 -0.00017 -0.00074
Se8 -0.00243 0.00011 -0.00062

Ti2 moved by -0.00001 0.01499 0.00056; energy -66719.137117
O1 -0.00044 0.06742 -0.00029
O2 0.00165 0.29982 -0.14268
O3 -0.00068 0.05593 0.03056
O4 -0.00014 -0.03673 0.01363
Ti1 -0.00012 0.06324 0.03227
Ti2 -0.00061 -0.52799 0.09717
Mn1 -0.00012 -0.00055 -0.00095
Mn2 -0.00040 0.05993 0.02058
Mn3 0.00020 0.01030 -0.03892
Mn4 0.00017 -0.01174 -0.02442
Se1 -0.00030 0.00061 0.00041
Se2 -0.00013 0.00060 -0.00134
Se3 0.00015 -0.00483 0.01207
Se4 0.00006 -0.01268 -0.00652
Se5 0.00038 -0.00061 0.00082
Se6 0.00125 0.00010 0.00012
Se7 -0.00011 0.00895 0.00174
Se8 -0.00081 0.02823 0.00576

Ti2 moved by 0.00001 -0.01499 -0.00056; energy -66719.137041
O1 0.00014 -0.06736 0.00270
O2 -0.00148 -0.32097 0.15849
O3 -0.00040 -0.05178 -0.02539
O4 0.00011 0.03675 -0.01259
Ti1 0.00070 -0.06315 -0.03440
Ti2 0.00130 0.54481 -0.11603
Mn1 -0.00040 0.00103 0.00070
Mn2 0.00021 -0.05932 -0.02133
Mn3 -0.00035 -0.00848 0.04128
Mn4 0.00013 0.01076 0.02320
Se1 0.00001 -0.00355 -0.00066
Se2 -0.00008 0.00174 -0.00109
Se3 -0.00016 0.00454 -0.01100
Se4 0.00022 0.01335 0.00740
Se5 0.00016 -0.00115 0.00117
Se6 -0.00061 0.00200 -0.00033
Se7 0.00017 -0.00935 -0.00331
Se8 0.00034 -0.02988 -0.00882

Ti2 moved by 0.00108 0.00292 0.01467; energy -66719.139135
O1 0.00776 0.00906 0.04417
O2 0.00116 -0.10420 0.08701
O3 -0.00044 0.04762 0.06011
O4 0.00001 -0.00872 0.01088
Ti1 0.00079 0.03499 0.00739
Ti2 -0.00983 0.00693 -0.25165
Mn1 -0.00054 0.00133 0.00409
Mn2 -0.00018 0.01565 -0.02255
Mn3 -0.00031 -0.00650 0.01519
Mn4 0.00059 -0.02422 0.00839
Se1 0.00034 0.00106 0.00189
Se2 0.00031 0.00102 -0.00195
Se3 -0.00013 0.00168 0.00038
Se4 0.00018 -0.00625 -0.00725
Se5 0.00044 -0.00124 -0.00033
Se6 0.00057 -0.00051 0.00042
Se7 0.00009 0.00110 -0.00948
Se8 -0.00082 0.03118 0.05328

Ti2 moved by -0.00108 -0.00292 -0.01467; energy -66719.139199
O1 -0.00801 -0.00855 -0.04307
O2 -0.00102 0.10271 -0.08704
O3 -0.00075 -0.04302 -0.05549
O4 -0.00003 0.00868 -0.01047
Ti1 -0.00008 -0.03432 -0.00979
Ti2 0.01049 -0.01123 0.25514
Mn1 0.00007 -0.00088 -0.00517
Mn2 -0.00001 -0.01426 0.02362
Mn3 0.00015 0.00813 -0.01354
Mn4 -0.00033 0.02377 -0.00972
Se1 -0.00073 -0.00444 -0.00224
Se2 -0.00044 0.00157 -0.00038
Se3 0.00012 -0.00230 0.00012
Se4 0.00008 0.00688 0.00843
Se5 0.00019 -0.00074 0.00245
Se6 -0.00004 0.00306 -0.00068
Se7 -0.00009 -0.00153 0.00799
Se8 0.00043 -0.03356 -0.06016

Mn1 moved by 0.01500 -0.00002 0.00012; energy -66719.140683
O1 -0.00018 0.00058 0.00118
O2 0.00081 0.00027 0.00093
O3 -0.00031 -0.00064 0.00030
O4 -0.00037 -0.00015 0.00082
Ti1 0.00060 -0.00001 -0.00152
Ti2 0.00014 -0.00118 -0.00027
Mn1 -0.05063 -0.00135 0.00125
Mn2 -0.00011 0.00060 -0.00023
Mn3 -0.00176 0.00097 0.00121
Mn4 0.00014 -0.00025 -0.00091
Se1 -0.00168 -0.00070 -0.00037
Se2 0.02577 0.00381 -0.00034
Se3 0.00000 -0.00008 0.00039
Se4 0.00334 0.00131 -0.00026
Se5 0.02286 -0.00143 0.00101
Se6 -0.00105 0.00037 -0.00013
Se7 0.00267 -0.00164 -0.00221
Se8 -0.00025 -0.00048 -0.00083

Mn1 moved by -0.01500 0.00002 -0.00012; energy -66719.140701
O1 -0.00011 0.00053 0.00080
O2 -0.00050 0.00043 0.00043
O3 -0.00074 -0.00056 0.00031
O4 0.00033 -0.00008 0.00030
Ti1 0.00000 0.00012 -0.00119
Ti2 0.00036 -0.00147 0.00031
Mn1 0.05021 0.00153 -0.00349
Mn2 -0.00009 0.00065 0.00010
Mn3 0.00161 0.00085 0.00084
Mn4 0.00015 -0.00024 -0.00062
Se1 0.00138 -0.00214 0.00023
Se2 -0.02605 0.00005 -0.00148
Se3 -0.00001 -0.00007 0.00035
Se4 -0.00307 -0.00077 0.00144
Se5 -0.02237 -0.00159 0.00170
Se6 0.00171 0.00167 -0.00002
Se7 -0.00262 0.00144 0.00107
Se8 -0.00020 -0.00038 -0.00104

Mn1 moved by -0.00001 0.01499 0.00056; energy -66719.140556
O1 -0.00013 0.00259 0.00087
O2 0.00020 -0.00163 -0.00028
O3 -0.00050 0.00210 0.00015
O4 0.00001 0.00114 0.00234
Ti1 0.00030 -0.01016 -0.00342
Ti2 0.00022 -0.00222 0.00150
Mn1 -0.00165 -0.07010 -0.01086
Mn2 -0.00012 0.00101 -0.00102
Mn3 -0.00006 0.00919 0.00144
Mn4 0.00006 -0.00007 -0.00095
Se1 -0.00283 -0.00685 -0.01141
Se2 -0.00126 0.02793 0.00072
Se3 -0.00003 0.00015 0.00043
Se4 0.00087 0.01135 -0.01228
Se5 0.00238 0.02076 0.00082
Se6 0.00410 0.00004 0.01330
Se7 -0.00131 0.01489 0.01941
Se8 -0.00024 -0.00014 -0.00076

Mn1 moved by 0.00001 -0.01499 -0.00056; energy -66719.140523
O1 -0.00015 -0.00145 0.00114
O2 0.00011 0.00234 0.00161
O3 -0.00056 -0.00330 0.00050
O4 -0.00004 -0.00142 -0.00119
Ti1 0.00029 0.01030 0.00066
Ti2 0.00029 -0.00046 -0.00149
Mn1 0.00098 0.07022 0.01114
Mn2 -0.00008 0.00025 0.00088
Mn3 -0.00009 -0.00739 0.00054
Mn4 0.00024 -0.00041 -0.00060
Se1 0.00249 0.00370 0.01106
Se2 0.00110 -0.02450 -0.00237
Se3 0.00002 -0.00031 0.00032
Se4 -0.00054 -0.01015 0.01259
Se5 -0.00183 -0.02309 0.00184
Se6 -0.00348 0.00228 -0.01365
Se7 0.00147 -0.01592 -0.02187
Se8 -0.00021 -0.00072 -0.00111

Mn1 moved by 0.00108 0.00292 0.01467; energy -66719.140616
O1 -0.00017 0.00041 -0.00163
O2 0.00035 0.00200 -0.00358
O3 -0.00046 -0.00137 -0.00150
O4 -0.00008 0.00127 -0.00236
Ti1 0.00031 -0.00059 0.00372
Ti2 0.00014 -0.00247 0.00519
Mn1 -0.00163 -0.02150 -0.06436
Mn2 -0.00015 0.00074 0.00231
Mn3 -0.00048 0.00177 0.00077
Mn4 0.00010 -0.00059 0.00075
Se1 0.00086 0.00048 0.01446
Se2 0.00026 0.01638 -0.00161
Se3 -0.00028 -0.00002 -0.00105
Se4 0.00048 -0.00682 0.01049
Se5 0.00013 -0.00835 0.00028
Se6 0.00183 0.00014 0.01567
Se7 -0.00095 0.01899 0.02558
Se8 -0.00027 -0.00050 -0.00310

Mn1 moved by -0.00108 -0.00292 -0.01467; energy -66719.140482
O1 -0.00011 0.00069 0.00352
O2 -0.00005 -0.00125 0.00479
O3 -0.00060 0.00016 0.00206
O4 0.00005 -0.00149 0.00339
Ti1 0.00029 0.00074 -0.00630
Ti2 0.00036 -0.00019 -0.00494
Mn1 0.00059 0.02272 0.06572
Mn2 -0.00005 0.00051 -0.00235
Mn3 0.00033 0.00011 0.00119
Mn4 0.00019 0.00013 -0.00217
Se1 -0.00122 -0.00388 -0.01465
Se2 -0.00024 -0.01350 -0.00072
Se3 0.00026 -0.00012 0.00171
Se4 -0.00015 0.00778 -0.00978
Se5 0.00055 0.00644 0.00178
Se6 -0.00124 0.00242 -0.01590
Se7 0.00120 -0.02088 -0.02850
Se8 -0.00018 -0.00039 0.00115

Mn2 moved by 0.01500 -0.00002 0.00012; energy -66719.140345
O1 -0.00048 0.00062 0.00101
O2 0.00380 0.00026 0.00052
O3 0.00089 -0.00057 0.00034
O4 0.08553 -0.00163 0.00288
Ti1 0.00706 -0.00027 -0.00109
Ti2 -0.00277 -0.00164 0.00000
Mn1 -0.00027 0.00022 -0.00016
Mn2 -0.09639 0.00270 -0.00253
Mn3 -0.00033 0.00094 0.00097
Mn4 -0.00131 -0.00030 -0.00081
Se1 -0.00017 -0.00151 -0.00012
Se2 -0.00007 0.00119 -0.00111
Se3 0.00111 -0.00014 0.00039
Se4 -0.00013 0.00034 0.00049
Se5 0.00027 -0.00086 0.00102
Se6 0.00035 0.00104 -0.00030
Se7 0.00019 -0.00017 -0.00069
Se8 0.00272 -0.00023 -0.00081

Mn2 moved by -0.01500 0.00002 -0.00012; energy -66719.140350
O1 0.00020 0.00059 0.00101
O2 -0.00349 0.00037 0.00068
O3 -0.00194 -0.00062 0.00030
O4 -0.08560 -0.00165 0.00159
Ti1 -0.00647 -0.00021 -0.00115
Ti2 0.00328 -0.00123 0.00004
Mn1 -0.00025 0.00027 -0.00011
Mn2 0.09624 0.00238 -0.00164
Mn3 0.00018 0.00088 0.00104
Mn4 0.00161 -0.00022 -0.00078
Se1 -0.00015 -0.00145 -0.00018
Se2 -0.00014 0.00115 -0.00129
Se3 -0.00113 0.00021 0.00069
Se4 0.00041 0.00035 0.00042
Se5 0.00029 -0.00091 0.00101
Se6 0.00027 0.00110 0.00003
Se7 -0.00012 -0.00019 -0.00073
Se8 -0.00318 -0.00082 -0.00093

Mn2 moved by -0.00001 0.01499 0.00056; energy -66719.140272
O1 -0.00004 -0.01144 -0.00258
O2 -0.00007 0.00316 0.02019
O3 -0.00052 -0.01720 -0.00085
O4 -0.00003 0.01053 -0.00521
Ti1 0.00054 0.02709 -0.02423
Ti2 0.00029 0.05938 0.00254
Mn1 -0.00029 0.00058 0.00000
Mn2 0.00005 -0.10600 -0.01107
Mn3 -0.00013 -0.00113 0.00918
Mn4 0.00021 0.01410 0.00018
Se1 -0.00014 -0.00296 -0.00058
Se2 -0.00019 0.00156 -0.00117
Se3 -0.00054 0.01074 0.02278
Se4 0.00018 0.00262 0.00250
Se5 0.00029 -0.00121 0.00113
Se6 -0.00001 0.00197 -0.00036
Se7 0.00009 -0.00259 -0.00125
Se8 0.00029 0.01078 -0.01118

Mn2 moved by 0.00001 -0.01499 -0.00056; energy -66719.140288
O1 -0.00024 0.01250 0.00452
O2 0.00036 -0.00109 -0.01731
O3 -0.00053 0.01598 0.00138
O4 0.00001 -0.01048 0.00663
Ti1 0.00005 -0.02662 0.02157
Ti2 0.00021 -0.06126 -0.00225
Mn1 -0.00022 -0.00009 -0.00029
Mn2 -0.00027 0.10392 0.01085
Mn3 -0.00002 0.00291 -0.00710
Mn4 0.00008 -0.01457 -0.00183
Se1 -0.00019 -0.00002 0.00028
Se2 -0.00002 0.00078 -0.00123
Se3 0.00054 -0.01123 -0.02300
Se4 0.00010 -0.00191 -0.00153
Se5 0.00027 -0.00055 0.00090
Se6 0.00063 0.00018 0.00010
Se7 -0.00002 0.00217 -0.00015
Se8 -0.00073 -0.01064 0.00846

Mn2 moved by 0.00108 0.00292 0.01467; energy -66719.140240
O1 -0.00019 -0.00200 0.00836
O2 0.00008 -0.00439 0.03292
O3 -0.00040 0.00636 -0.00182
O4 0.00689 -0.00089 0.01488
Ti1 0.00062 -0.02364 0.01844
Ti2 0.00025 0.03190 -0.02666
Mn1 -0.00044 -0.00074 0.00231
Mn2 -0.00696 -0.02706 -0.10003
Mn3 -0.00022 0.00412 0.01191
Mn4 0.00001 0.00589 -0.00538
Se1 -0.00009 -0.00206 0.00022
Se2 0.00004 0.00140 -0.00170
Se3 -0.00055 0.02087 0.04041
Se4 0.00023 -0.00148 -0.00570
Se5 0.00037 -0.00105 0.00085
Se6 0.00039 0.00109 -0.00033
Se7 0.00013 0.00067 -0.00408
Se8 -0.00014 -0.00899 0.01541

Mn2 moved by -0.00108 -0.00292 -0.01467; energy -66719.140306
O1 -0.00009 0.00301 -0.00661
O2 0.00018 0.00732 -0.02955
O3 -0.00065 -0.00768 0.00244
O4 -0.00644 0.00041 -0.01438
Ti1 0.00000 0.02399 -0.02121
Ti2 0.00024 -0.03430 0.02689
Mn1 -0.00006 0.00117 -0.00280
Mn2 0.00624 0.02783 0.10125
Mn3 0.00007 -0.00225 -0.00969
Mn4 0.00029 -0.00662 0.00387
Se1 -0.00027 -0.00103 -0.00057
Se2 -0.00023 0.00102 -0.00067
Se3 0.00061 -0.02294 -0.04226
Se4 0.00005 0.00224 0.00665
Se5 0.00022 -0.00079 0.00124
Se6 0.00021 0.00121 0.00005
Se7 -0.00007 -0.00112 0.00276
Se8 -0.00030 0.00852 -0.01741

Mn3 moved by 0.01500 -0.00002 0.00012; energy -66719.140427
O1 -0.00071 0.00059 0.00101
O2 0.00313 0.00036 0.00103
O3 -0.00166 -0.00056 0.00032
O4 -0.00092 -0.00018 0.00060
Ti1 0.00061 0.00011 -0.00146
Ti2 -0.00064 -0.00144 0.00007
Mn1 -0.00194 0.00027 -0.00044
Mn2 -0.00036 0.00064 -0.00008
Mn3 -0.08571 -0.00013 -0.00077
Mn4 0.00016 -0.00024 -0.00076
Se1 -0.00007 -0.00152 -0.00017
Se2 -0.00052 0.00148 -0.00123
Se3 0.00000 -0.00007 0.00037
Se4 0.03836 -0.00112 0.00121
Se5 0.00004 -0.00097 0.00098
Se6 0.00032 0.00103 -0.00027
Se7 0.05028 0.00215 0.00055
Se8 -0.00036 -0.00044 -0.00096

Mn3 moved by -0.01500 0.00002 -0.00012; energy -66719.140428
O1 0.00043 0.00053 0.00095
O2 -0.00283 0.00038 0.00074
O3 0.00060 -0.00067 0.00029
O4 0.00089 -0.00006 0.00050
Ti1 -0.00002 0.00014 -0.00122
Ti2 0.00115 -0.00134 0.00013
Mn1 0.00141 0.00023 0.00015
Mn2 0.00016 0.00063 0.00002
Mn3 0.08553 0.00158 0.00132
Mn4 0.00014 -0.00028 -0.00077
Se1 -0.00025 -0.00145 -0.00014
Se2 0.00032 0.00087 -0.00118
Se3 -0.00001 -0.00009 0.00036
Se4 -0.03806 -0.00048 -0.00005
Se5 0.00053 -0.00080 0.00104
Se6 0.00029 0.00112 0.00000
Se7 -0.05019 0.00007 -0.00121
Se8 -0.00009 -0.00039 -0.00097

Mn3 moved by -0.00001 0.01499 0.00056; energy -66719.140310
O1 -0.00013 -0.00344 -0.00019
O2 0.00014 0.00611 -0.00184
O3 -0.00049 -0.00834 -0.00063
O4 0.00003 -0.00116 -0.00179
Ti1 0.00021 0.02030 0.00621
Ti2 0.00033 0.00678 -0.00861
Mn1 -0.00017 0.00858 -0.00100
Mn2 -0.00011 -0.00122 0.00397
Mn3 -0.00109 -0.10212 0.00242
Mn4 0.00020 -0.00048 -0.00052
Se1 0.00009 -0.00105 -0.00001
Se2 0.00062 0.00182 -0.00335
Se3 0.00004 -0.00049 -0.00021
Se4 -0.00034 0.03292 -0.00332
Se5 -0.00001 -0.00119 0.00155
Se6 -0.00039 0.00086 -0.00005
Se7 0.00126 0.04242 0.00846
Se8 -0.00019 -0.00034 -0.00109

Mn3 moved by 0.00001 -0.01499 -0.00056; energy -66719.140280
O1 -0.00015 0.00460 0.00219
O2 0.00016 -0.00539 0.00357
O3 -0.00056 0.00714 0.00132
O4 -0.00006 0.00094 0.00291
Ti1 0.00039 -0.02025 -0.00895
Ti2 0.00017 -0.00965 0.00860
Mn1 -0.00034 -0.00810 0.00065
Mn2 -0.00009 0.00251 -0.00410
Mn3 0.00089 0.10405 -0.00174
Mn4 0.00010 -0.00002 -0.00101
Se1 -0.00041 -0.00194 -0.00030
Se2 -0.00083 0.00052 0.00092
Se3 -0.00005 0.00033 0.00095
Se4 0.00063 -0.03412 0.00462
Se5 0.00058 -0.00058 0.00049
Se6 0.00101 0.00131 -0.00021
Se7 -0.00116 -0.04086 -0.00909
Se8 -0.00026 -0.00051 -0.00081

Mn3 moved by 0.00108 0.00292 0.01467; energy -66719.140420
O1 -0.00029 0.00771 0.00114
O2 0.00024 0.01780 0.04126
O3 -0.00066 0.00254 0.00872
O4 -0.00014 -0.01005 0.00432
Ti1 0.00050 0.00715 -0.01905
Ti2 -0.00002 -0.03928 0.02035
Mn1 -0.00018 0.00233 -0.00074
Mn2 -0.00021 0.00779 0.00986
Mn3 -0.00691 -0.01469 -0.08519
Mn4 0.00012 -0.00276 0.00176
Se1 0.00051 -0.00041 0.00126
Se2 -0.00086 -0.00091 -0.00331
Se3 -0.00017 -0.00020 -0.00112
Se4 0.00308 0.00510 0.01156
Se5 -0.00032 0.00028 0.00117
Se6 0.00101 0.00155 0.00321
Se7 0.00465 0.01513 0.01246
Se8 -0.00035 0.00090 -0.00767

Mn3 moved by -0.00108 -0.00292 -0.01467; energy -66719.140353
O1 0.00001 -0.00668 0.00082
O2 0.00016 -0.01637 -0.04531
O3 -0.00040 -0.00375 -0.00812
O4 0.00011 0.00996 -0.00329
Ti1 0.00009 -0.00699 0.01657
Ti2 0.00054 0.03706 -0.02059
Mn1 -0.00033 -0.00182 0.00026
Mn2 0.00002 -0.00660 -0.01013
Mn3 0.00648 0.01486 0.09319
Mn4 0.00018 0.00227 -0.00328
Se1 -0.00082 -0.00258 -0.00152
Se2 0.00065 0.00325 0.00082
Se3 0.00016 0.00004 0.00185
Se4 -0.00283 -0.00419 -0.01057
Se5 0.00087 -0.00202 0.00085
Se6 -0.00039 0.00065 -0.00341
Se7 -0.00439 -0.01532 -0.01396
Se8 -0.00010 -0.00177 0.00582

Mn4 moved by 0.01500 -0.00002 0.00012; energy -66719.140104
O1 0.00730 0.00063 0.00109
O2 0.00084 0.00030 0.00078
O3 0.00019 -0.00056 0.00037
O4 0.00003 -0.00017 0.00066
Ti1 0.00021 -0.00007 -0.00158
Ti2 0.00632 -0.00155 0.00028
Mn1 -0.00027 0.00016 -0.00016
Mn2 -0.00156 0.00071 -0.00013
Mn3 -0.00006 0.00095 0.00100
Mn4 -0.12913 -0.00114 -0.00047
Se1 0.00001 -0.00187 0.00035
Se2 -0.00025 0.00163 -0.00169
Se3 0.07413 0.00100 0.00085
Se4 0.00015 0.00039 0.00068
Se5 0.00026 -0.00075 0.00097
Se6 0.00065 0.00025 -0.00180
Se7 0.00002 -0.00020 -0.00068
Se8 0.04114 0.00026 -0.00050

Mn4 moved by -0.01500 0.00002 -0.00012; energy -66719.140101
O1 -0.00758 0.00054 0.00087
O2 -0.00053 0.00030 0.00061
O3 -0.00125 -0.00060 0.00030
O4 -0.00006 -0.00008 0.00048
Ti1 0.00039 0.00010 -0.00133
Ti2 -0.00582 -0.00124 -0.00002
Mn1 -0.00026 0.00034 -0.00013
Mn2 0.00136 0.00059 0.00006
Mn3 -0.00009 0.00084 0.00104
Mn4 0.12947 -0.00056 -0.00088
Se1 -0.00034 -0.00109 -0.00064
Se2 0.00005 0.00070 -0.00070
Se3 -0.07412 0.00253 -0.00066
Se4 0.00013 0.00035 0.00034
Se5 0.00031 -0.00101 0.00107
Se6 -0.00009 0.00189 0.00152
Se7 0.00005 -0.00022 -0.00070
Se8 -0.04161 -0.00341 -0.00122

Mn4 moved by -0.00001 0.01499 0.00056; energy -66719.140161
O1 -0.00027 0.01320 0.00469
O2 0.00014 -0.00485 0.00590
O3 -0.00059 0.00571 0.00330
O4 0.00004 -0.00029 -0.00431
Ti1 0.00030 -0.00762 -0.00257
Ti2 0.00030 -0.01255 -0.02183
Mn1 -0.00026 0.00041 -0.00053
Mn2 -0.00015 0.01493 0.00339
Mn3 -0.00003 0.00078 -0.00142
Mn4 -0.00029 -0.12752 0.01793
Se1 -0.00027 0.00162 0.00064
Se2 0.00074 0.00052 -0.00045
Se3 -0.00077 0.06939 -0.01117
Se4 0.00003 0.00133 0.00174
Se5 0.00027 -0.00057 0.00068
Se6 -0.00063 -0.00044 0.00053
Se7 -0.00005 -0.00026 0.00000
Se8 0.00152 0.04618 0.00349

Mn4 moved by 0.00001 -0.01499 -0.00056; energy -66719.140069
O1 -0.00001 -0.01209 -0.00284
O2 0.00017 0.00552 -0.00457
O3 -0.00046 -0.00690 -0.00269
O4 -0.00006 0.00014 0.00521
Ti1 0.00030 0.00761 0.00000
Ti2 0.00021 0.01009 0.02191
Mn1 -0.00025 0.00006 0.00015
Mn2 -0.00005 -0.01355 -0.00339
Mn3 -0.00012 0.00104 0.00348
Mn4 0.00070 0.12666 -0.01893
Se1 -0.00005 -0.00463 -0.00096
Se2 -0.00094 0.00183 -0.00193
Se3 0.00071 -0.06732 0.01134
Se4 0.00025 -0.00064 -0.00079
Se5 0.00030 -0.00121 0.00137
Se6 0.00123 0.00267 -0.00078
Se7 0.00012 -0.00014 -0.00138
Se8 -0.00205 -0.04914 -0.00520

Mn4 moved by 0.00108 0.00292 0.01467; energy -66719.140761
O1 0.00042 0.00351 0.00635
O2 0.00021 0.00579 -0.00042
O3 -0.00045 -0.00222 -0.00443
O4 0.00000 -0.00347 0.00038
Ti1 0.00011 0.01129 0.01780
Ti2 0.00095 -0.02735 0.00939
Mn1 -0.00041 0.00005 0.00127
Mn2 -0.00019 0.00461 -0.00429
Mn3 -0.00008 0.00104 0.00300
Mn4 -0.00881 -0.00514 -0.03856
Se1 -0.00031 0.00222 -0.00179
Se2 0.00281 -0.00096 0.00203
Se3 0.00588 0.00401 0.00716
Se4 0.00008 -0.00137 -0.00335
Se5 0.00023 -0.00161 0.00005
Se6 -0.00364 0.00134 -0.00201
Se7 0.00006 -0.00009 -0.00285
Se8 0.00315 0.00833 0.01027

Mn4 moved by -0.00108 -0.00292 -0.01467; energy -66719.140814
O1 -0.00071 -0.00268 -0.00234
O2 0.00010 -0.00517 0.00186
O3 -0.00060 0.00107 0.00505
O4 -0.00003 0.00315 0.00075
Ti1 0.00048 -0.01115 -0.02038
Ti2 -0.00039 0.02435 -0.00944
Mn1 -0.00011 0.00044 -0.00161
Mn2 0.00000 -0.00326 0.00404
Mn3 -0.00007 0.00078 -0.00098
Mn4 0.00903 0.00564 0.03466
Se1 -0.00001 -0.00529 0.00155
Se2 -0.00308 0.00336 -0.00450
Se3 -0.00586 -0.00465 -0.00641
Se4 0.00020 0.00207 0.00435
Se5 0.00034 -0.00015 0.00200
Se6 0.00436 0.00082 0.00178
Se7 0.00001 -0.00030 0.00147
Se8 -0.00367 -0.00906 -0.01186

Se1 moved by 0.01500 -0.00002 0.00012; energy -66719.140926
O1 -0.00031 0.00052 0.00059
O2 0.00020 0.00086 0.00003
O3 -0.00036 -0.00107 -0.00014
O4 0.00002 0.00012 0.00016
Ti1 0.00023 0.00005 -0.00038
Ti2 0.00023 -0.00150 0.00061
Mn1 -0.00181 -0.00265 0.00173
Mn2 -0.00011 0.00065 0.00003
Mn3 0.00001 0.00113 0.00168
Mn4 0.00033 -0.00035 -0.00094
Se1 -0.01973 -0.00599 -0.01300
Se2 -0.00482 0.00089 0.00188
Se3 -0.00014 -0.00031 0.00094
Se4 0.00030 0.00056 0.00028
Se5 0.01402 0.00278 0.01032
Se6 0.01010 0.00503 -0.00230
Se7 0.00156 -0.00053 -0.00125
Se8 0.00027 -0.00020 -0.00024

Se1 moved by -0.01500 0.00002 -0.00012; energy -66719.140920
O1 0.00005 0.00060 0.00140
O2 0.00010 -0.00017 0.00133
O3 -0.00070 -0.00014 0.00076
O4 -0.00005 -0.00036 0.00096
Ti1 0.00036 0.00008 -0.00235
Ti2 0.00028 -0.00115 -0.00059
Mn1 0.00128 0.00299 -0.00197
Mn2 -0.00009 0.00061 -0.00016
Mn3 -0.00016 0.00068 0.00039
Mn4 -0.00003 -0.00014 -0.00061
Se1 0.01912 0.00341 0.01155
Se2 0.00469 0.00154 -0.00410
Se3 0.00015 0.00018 -0.00021
Se4 -0.00002 0.00015 0.00070
Se5 -0.01323 -0.00439 -0.00742
Se6 -0.00957 -0.00341 0.00207
Se7 -0.00150 0.00014 -0.00013
Se8 -0.00071 -0.00064 -0.00162

Se1 moved by -0.00001 0.01499 0.00056; energy -66719.140097
O1 -0.00007 -0.00033 0.00007
O2 0.00022 0.00075 -0.00095
O3 -0.00045 -0.00130 -0.00027
O4 0.00004 0.00023 0.00082
Ti1 0.00036 -0.00004 -0.00035
Ti2 0.00013 0.00068 0.00241
Mn1 0.00041 -0.00567 0.00357
Mn2 -0.00013 -0.00084 -0.00032
Mn3 -0.00012 0.00133 0.00208
Mn4 -0.00025 0.00282 0.00247
Se1 -0.00531 -0.13137 -0.02898
Se2 -0.00245 0.02128 -0.02575
Se3 0.00009 0.00128 -0.00144
Se4 0.00069 0.00117 0.00177
Se5 0.00409 0.02382 0.05265
Se6 0.00196 0.08910 -0.00537
Se7 0.00019 -0.00262 -0.00227
Se8 0.00060 -0.00031 -0.00014

Se1 moved by 0.00001 -0.01499 -0.00056; energy -66719.140119
O1 -0.00020 0.00150 0.00198
O2 0.00009 -0.00010 0.00239
O3 -0.00060 0.00016 0.00093
O4 -0.00007 -0.00054 0.00039
Ti1 0.00024 0.00012 -0.00252
Ti2 0.00038 -0.00334 -0.00251
Mn1 -0.00093 0.00600 -0.00422
Mn2 -0.00007 0.00211 0.00012
Mn3 -0.00004 0.00053 -0.00009
Mn4 0.00054 -0.00325 -0.00392
Se1 0.00479 0.12075 0.03045
Se2 0.00227 -0.01863 0.02310
Se3 -0.00012 -0.00138 0.00219
Se4 -0.00041 -0.00051 -0.00064
Se5 -0.00354 -0.02541 -0.05166
Se6 -0.00120 -0.07972 0.00458
Se7 -0.00012 0.00226 0.00099
Se8 -0.00101 -0.00057 -0.00157

Se1 moved by 0.00108 0.00292 0.01467; energy -66719.139407
O1 -0.00057 -0.00013 -0.00034
O2 0.00023 0.00063 -0.00045
O3 -0.00046 -0.00106 -0.00011
O4 -0.00002 0.00016 0.00010
Ti1 0.00025 0.00074 0.00007
Ti2 -0.00017 -0.00048 0.00263
Mn1 -0.00066 -0.01254 0.01729
Mn2 -0.00008 -0.00011 0.00040
Mn3 -0.00010 0.00108 0.00265
Mn4 0.00058 0.00120 -0.00204
Se1 -0.01228 -0.04516 -0.21586
Se2 0.00147 0.00057 0.00617
Se3 -0.00037 0.00019 0.00189
Se4 -0.00004 0.00115 0.00034
Se5 0.01089 0.04482 0.17271
Se6 -0.00058 0.01005 0.01160
Se7 0.00082 -0.00180 -0.00027
Se8 0.00109 0.00066 0.00322

Se1 moved by -0.00108 -0.00292 -0.01467; energy -66719.139316
O1 0.00027 0.00121 0.00227
O2 0.00008 0.00008 0.00178
O3 -0.00060 -0.00016 0.00070
O4 -0.00001 -0.00038 0.00098
Ti1 0.00034 -0.00056 -0.00271
Ti2 0.00065 -0.00212 -0.00247
Mn1 0.00017 0.01322 -0.01803
Mn2 -0.00011 0.00134 -0.00049
Mn3 -0.00005 0.00070 -0.00059
Mn4 -0.00027 -0.00166 0.00046
Se1 0.01301 0.04637 0.22946
Se2 -0.00175 0.00172 -0.00884
Se3 0.00032 -0.00030 -0.00119
Se4 0.00031 -0.00046 0.00062
Se5 -0.01133 -0.05090 -0.18431
Se6 0.00124 -0.00805 -0.01161
Se7 -0.00077 0.00142 -0.00105
Se8 -0.00150 -0.00148 -0.00499

Se2 moved by 0.01500 -0.00002 0.00012; energy -66719.140848
O1 -0.00025 0.00031 0.00041
O2 0.00011 0.00042 0.00079
O3 -0.00084 -0.00051 0.00032
O4 0.00021 -0.00012 0.00033
Ti1 -0.00017 0.00046 -0.00137
Ti2 0.00030 -0.00138 0.00038
Mn1 0.02568 -0.00163 -0.00191
Mn2 -0.00006 0.00054 0.00007
Mn3 -0.00049 0.00163 0.00015
Mn4 -0.00002 0.00049 0.00211
Se1 -0.00495 -0.00398 0.00243
Se2 -0.02801 0.00383 -0.01532
Se3 -0.00006 -0.00025 0.00013
Se4 -0.00066 -0.00056 0.00048
Se5 -0.00219 0.00175 -0.00066
Se6 0.01140 -0.00052 0.01340
Se7 0.00033 -0.00018 -0.00054
Se8 -0.00033 -0.00032 -0.00118

Se2 moved by -0.01500 0.00002 -0.00012; energy -66719.140867
O1 -0.00004 0.00084 0.00162
O2 0.00019 0.00027 0.00060
O3 -0.00022 -0.00068 0.00030
O4 -0.00024 -0.00014 0.00084
Ti1 0.00076 -0.00039 -0.00139
Ti2 0.00021 -0.00130 -0.00040
Mn1 -0.02616 0.00063 0.00099
Mn2 -0.00013 0.00073 -0.00023
Mn3 0.00033 0.00015 0.00196
Mn4 0.00033 -0.00099 -0.00371
Se1 0.00455 0.00136 -0.00275
Se2 0.02821 -0.00003 0.01410
Se3 0.00005 0.00011 0.00063
Se4 0.00087 0.00134 0.00055
Se5 0.00280 -0.00365 0.00258
Se6 -0.01114 0.00249 -0.01424
Se7 -0.00027 -0.00020 -0.00082
Se8 -0.00011 -0.00055 -0.00062

Se2 moved by -0.00001 0.01499 0.00056; energy -66719.140443
O1 -0.00016 0.00071 0.00105
O2 0.00010 0.00027 0.00119
O3 -0.00044 -0.00046 0.00033
O4 0.00006 -0.00042 0.00029
Ti1 0.00028 0.00044 -0.00177
Ti2 0.00029 -0.00187 -0.00018
Mn1 0.00156 0.02567 0.00947
Mn2 -0.00007 0.00101 0.00003
Mn3 0.00025 0.00153 -0.00135
Mn4 0.00061 -0.00080 -0.00279
Se1 -0.00034 0.01744 -0.00419
Se2 0.00110 -0.08195 0.02159
Se3 -0.00031 0.00154 -0.00022
Se4 -0.00051 0.00101 0.00018
Se5 -0.00107 0.02145 -0.01492
Se6 -0.00126 0.01605 -0.00753
Se7 0.00000 -0.00100 -0.00116
Se8 -0.00010 -0.00063 -0.00002

Se2 moved by 0.00001 -0.01499 -0.00056; energy -66719.140450
O1 -0.00012 0.00039 0.00093
O2 0.00020 0.00042 0.00020
O3 -0.00062 -0.00077 0.00029
O4 -0.00009 0.00017 0.00083
Ti1 0.00031 -0.00023 -0.00098
Ti2 0.00021 -0.00075 0.00019
Mn1 -0.00212 -0.02614 -0.01046
Mn2 -0.00013 0.00023 -0.00016
Mn3 -0.00040 0.00022 0.00337
Mn4 -0.00031 0.00031 0.00123
Se1 -0.00002 -0.02098 0.00404
Se2 -0.00116 0.08558 -0.02255
Se3 0.00029 -0.00169 0.00095
Se4 0.00075 -0.00040 0.00082
Se5 0.00166 -0.02360 0.01720
Se6 0.00180 -0.01315 0.00617
Se7 0.00007 0.00060 -0.00019
Se8 -0.00036 -0.00024 -0.00186

Se2 moved by 0.00108 0.00292 0.01467; energy -66719.139686
O1 -0.00015 0.00097 0.00185
O2 0.00006 0.00036 0.00142
O3 -0.00073 -0.00067 0.00052
O4 0.00018 -0.00097 0.00163
Ti1 -0.00005 0.00084 -0.00227
Ti2 0.00042 -0.00155 -0.00081
Mn1 0.00247 0.00631 0.00074
Mn2 0.00000 0.00076 -0.00060
Mn3 -0.00006 -0.00083 -0.00114
Mn4 -0.00027 0.00029 0.00217
Se1 0.00227 -0.02209 0.01154
Se2 -0.01536 0.01486 -0.18833
Se3 0.00039 -0.00078 0.00053
Se4 -0.00184 -0.00334 0.01551
Se5 -0.00138 0.02042 -0.00662
Se6 0.01444 -0.01436 0.16390
Se7 -0.00010 0.00020 0.00001
Se8 -0.00029 -0.00042 -0.00005

Se2 moved by -0.00108 -0.00292 -0.01467; energy -66719.139808
O1 -0.00013 0.00021 0.00020
O2 0.00025 0.00028 -0.00001
O3 -0.00031 -0.00046 0.00014
O4 -0.00022 0.00074 -0.00042
Ti1 0.00067 -0.00095 -0.00058
Ti2 0.00009 -0.00114 0.00075
Mn1 -0.00313 -0.00668 -0.00136
Mn2 -0.00020 0.00053 0.00040
Mn3 -0.00010 0.00283 0.00321
Mn4 0.00059 -0.00080 -0.00378
Se1 -0.00254 0.01912 -0.01132
Se2 0.01389 -0.00947 0.17451
Se3 -0.00039 0.00062 0.00023
Se4 0.00225 0.00411 -0.01462
Se5 0.00191 -0.02184 0.00828
Se6 -0.01265 0.01396 -0.15252
Se7 0.00016 -0.00061 -0.00141
Se8 -0.00014 -0.00046 -0.00170

Se3 moved by 0.01500 -0.00002 0.00012; energy -66719.140458
O1 0.00305 0.00055 0.00123
O2 0.00013 0.00029 0.00088
O3 -0.00056 -0.00059 0.00043
O4 0.00581 -0.00026 0.00104
Ti1 0.00116 0.00011 -0.00178
Ti2 0.00039 -0.00113 -0.00024
Mn1 -0.00025 0.00023 -0.00043
Mn2 0.00102 0.00023 -0.00047
Mn3 -0.00007 0.00095 0.00082
Mn4 0.07426 -0.00305 0.00025
Se1 -0.00030 -0.00138 -0.00049
Se2 -0.00017 0.00085 -0.00073
Se3 -0.08204 0.00368 -0.00201
Se4 0.00012 0.00036 0.00068
Se5 0.00032 -0.00050 0.00168
Se6 0.00080 0.00026 0.00055
Se7 0.00003 -0.00019 -0.00053
Se8 -0.00371 -0.00042 -0.00088

Se3 moved by -0.01500 0.00002 -0.00012; energy -66719.140449
O1 -0.00333 0.00059 0.00087
O2 0.00018 0.00041 0.00057
O3 -0.00049 -0.00056 0.00021
O4 -0.00584 0.00002 0.00021
Ti1 -0.00057 -0.00001 -0.00101
Ti2 0.00012 -0.00164 0.00015
Mn1 -0.00027 0.00026 0.00014
Mn2 -0.00121 0.00095 0.00013
Mn3 -0.00008 0.00085 0.00121
Mn4 -0.07399 -0.00127 -0.00125
Se1 -0.00002 -0.00158 0.00021
Se2 -0.00004 0.00149 -0.00167
Se3 0.08202 0.00011 0.00219
Se4 0.00016 0.00038 0.00031
Se5 0.00024 -0.00126 0.00034
Se6 -0.00017 0.00188 -0.00083
Se7 0.00003 -0.00023 -0.00086
Se8 0.00326 -0.00041 -0.00091

Se3 moved by -0.00001 0.01499 0.00056; energy -66719.140283
O1 -0.00014 0.00293 -0.00393
O2 0.00014 0.00164 0.00036
O3 -0.00052 -0.00246 -0.00050
O4 -0.00014 -0.00498 0.01141
Ti1 0.00032 0.00665 -0.00527
Ti2 0.00026 -0.00570 0.00300
Mn1 -0.00027 0.00047 -0.00020
Mn2 -0.00045 0.01186 0.02226
Mn3 -0.00007 0.00048 0.00095
Mn4 -0.00046 0.06685 -0.00937
Se1 -0.00040 -0.00021 -0.00011
Se2 -0.00029 0.00281 -0.00223
Se3 0.00176 -0.10767 -0.01638
Se4 0.00009 0.00111 0.00161
Se5 0.00022 -0.00073 0.00088
Se6 0.00019 0.00315 0.00108
Se7 0.00002 -0.00069 -0.00041
Se8 -0.00027 0.02446 -0.00317

Se3 moved by 0.00001 -0.01499 -0.00056; energy -66719.140215
O1 -0.00013 -0.00182 0.00583
O2 0.00016 -0.00095 0.00092
O3 -0.00053 0.00126 0.00104
O4 0.00011 0.00479 -0.01050
Ti1 0.00027 -0.00659 0.00280
Ti2 0.00025 0.00303 -0.00288
Mn1 -0.00025 0.00001 -0.00011
Mn2 0.00024 -0.01019 -0.02128
Mn3 -0.00008 0.00133 0.00115
Mn4 0.00079 -0.06970 0.00836
Se1 0.00004 -0.00274 -0.00026
Se2 0.00007 -0.00045 -0.00019
Se3 -0.00175 0.10957 0.01574
Se4 0.00019 -0.00044 -0.00069
Se5 0.00034 -0.00105 0.00114
Se6 0.00041 -0.00096 -0.00140
Se7 0.00005 0.00030 -0.00100
Se8 -0.00017 -0.02542 0.00135

Se3 moved by 0.00108 0.00292 0.01467; energy -66719.140589
O1 0.00008 -0.00371 0.00458
O2 0.00015 -0.00164 0.00143
O3 -0.00055 -0.00343 0.00389
O4 0.00040 -0.00419 0.01799
Ti1 0.00049 0.00572 -0.01253
Ti2 0.00025 0.00916 -0.00154
Mn1 -0.00023 0.00040 -0.00158
Mn2 -0.00053 0.02460 0.04229
Mn3 -0.00006 0.00031 -0.00038
Mn4 0.00603 0.00200 0.00645
Se1 0.00032 -0.00306 0.00169
Se2 -0.00039 0.00089 -0.00109
Se3 -0.00713 -0.03577 -0.06308
Se4 0.00020 0.00198 0.00355
Se5 0.00026 0.00066 0.00180
Se6 0.00104 0.00137 0.00286
Se7 0.00002 -0.00090 0.00090
Se8 -0.00035 0.00558 -0.00722

Se3 moved by -0.00108 -0.00292 -0.01467; energy -66719.140529
O1 -0.00035 0.00481 -0.00259
O2 0.00015 0.00224 -0.00008
O3 -0.00050 0.00222 -0.00323
O4 -0.00041 0.00406 -0.01681
Ti1 0.00011 -0.00566 0.00991
Ti2 0.00025 -0.01173 0.00154
Mn1 -0.00029 0.00009 0.00127
Mn2 0.00026 -0.02137 -0.03993
Mn3 -0.00009 0.00150 0.00243
Mn4 -0.00576 -0.00197 -0.00805
Se1 -0.00067 0.00010 -0.00200
Se2 0.00018 0.00146 -0.00132
Se3 0.00723 0.03315 0.06124
Se4 0.00007 -0.00128 -0.00257
Se5 0.00030 -0.00245 0.00023
Se6 -0.00044 0.00077 -0.00318
Se7 0.00005 0.00049 -0.00228
Se8 -0.00010 -0.00645 0.00543

Se4 moved by 0.01500 -0.00002 0.00012; energy -66719.140691
O1 0.00117 0.00080 0.00108
O2 0.00210 0.00038 0.00063
O3 0.00840 -0.00084 0.00018
O4 -0.00183 -0.00012 0.00048
Ti1 0.00289 0.00007 -0.00092
Ti2 -0.00050 -0.00143 0.00015
Mn1 0.00293 0.00087 -0.00013
Mn2 -0.00037 0.00069 0.00001
Mn3 0.03813 0.00143 0.00129
Mn4 0.00016 -0.00036 -0.00086
Se1 -0.00001 -0.00090 -0.00046
Se2 -0.00085 0.00059 -0.00301
Se3 -0.00002 -0.00013 0.00048
Se4 -0.05049 -0.00064 0.00004
Se5 0.00035 -0.00102 0.00090
Se6 0.00303 0.00083 0.00154
Se7 -0.00515 0.00005 -0.00070
Se8 0.00005 -0.00031 -0.00070

Se4 moved by -0.01500 0.00002 -0.00012; energy -66719.140685
O1 -0.00146 0.00050 0.00098
O2 -0.00179 0.00036 0.00064
O3 -0.00945 -0.00069 0.00008
O4 0.00180 -0.00014 0.00069
Ti1 -0.00231 0.00030 -0.00124
Ti2 0.00101 -0.00119 0.00000
Mn1 -0.00346 -0.00032 -0.00024
Mn2 0.00017 0.00058 -0.00010
Mn3 -0.03830 0.00252 0.00051
Mn4 0.00014 -0.00016 -0.00071
Se1 -0.00032 -0.00204 0.00015
Se2 0.00066 0.00172 0.00058
Se3 0.00002 -0.00004 0.00028
Se4 0.05080 -0.00113 0.00078
Se5 0.00021 -0.00076 0.00113
Se6 -0.00244 0.00132 -0.00168
Se7 0.00522 -0.00033 -0.00069
Se8 -0.00049 -0.00051 -0.00117

Se4 moved by -0.00001 0.01499 0.00056; energy -66719.140314
O1 -0.00020 0.01049 0.00887
O2 0.00028 0.00828 -0.00820
O3 -0.00064 0.00979 0.00826
O4 -0.00020 -0.01142 0.00365
Ti1 0.00015 0.02155 0.02260
Ti2 0.00034 -0.01440 -0.00434
Mn1 0.00080 0.01060 -0.00902
Mn2 -0.00008 0.00306 -0.00270
Mn3 -0.00035 0.03525 -0.00057
Mn4 0.00019 0.00088 -0.00289
Se1 0.00003 -0.00067 0.00050
Se2 -0.00102 0.00202 -0.00458
Se3 -0.00002 0.00068 0.00200
Se4 0.00046 -0.10047 -0.01633
Se5 0.00010 -0.00153 0.00078
Se6 0.00036 -0.00193 0.00135
Se7 -0.00001 0.02927 -0.00130
Se8 -0.00020 -0.00145 0.00193

Se4 moved by 0.00001 -0.01499 -0.00056; energy -66719.140296
O1 -0.00008 -0.00931 -0.00683
O2 0.00003 -0.00761 0.00958
O3 -0.00042 -0.01101 -0.00768
O4 0.00017 0.01133 -0.00245
Ti1 0.00045 -0.02236 -0.02692
Ti2 0.00017 0.01182 0.00435
Mn1 -0.00138 -0.01067 0.00952
Mn2 -0.00012 -0.00181 0.00253
Mn3 0.00018 -0.03160 0.00236
Mn4 0.00010 -0.00135 0.00136
Se1 -0.00036 -0.00238 -0.00077
Se2 0.00082 0.00038 0.00208
Se3 0.00001 -0.00084 -0.00126
Se4 -0.00011 0.10086 0.01845
Se5 0.00047 -0.00025 0.00126
Se6 0.00026 0.00411 -0.00166
Se7 0.00008 -0.02990 -0.00013
Se8 -0.00026 0.00059 -0.00378

Se4 moved by 0.00108 0.00292 0.01467; energy -66719.140158
O1 -0.00008 0.01509 0.01343
O2 0.00028 -0.00306 0.00210
O3 0.00027 0.01196 0.00523
O4 -0.00040 -0.00426 0.02271
Ti1 0.00014 0.01603 0.05182
Ti2 0.00038 -0.01031 -0.00726
Mn1 -0.00077 -0.01052 0.01079
Mn2 -0.00003 0.00328 -0.00712
Mn3 0.00317 0.00306 0.01254
Mn4 0.00036 0.00133 -0.00527
Se1 -0.00031 -0.00012 -0.00039
Se2 -0.00048 0.00045 0.01324
Se3 0.00015 0.00107 0.00350
Se4 -0.00300 -0.03005 -0.11779
Se5 0.00029 -0.00037 0.00010
Se6 0.00035 0.00036 0.00404
Se7 -0.00028 0.00788 -0.00689
Se8 -0.00004 -0.00184 0.00522

Se4 moved by -0.00108 -0.00292 -0.01467; energy -66719.140111
O1 -0.00021 -0.01421 -0.01169
O2 0.00002 0.00369 -0.00062
O3 -0.00135 -0.01334 -0.00466
O4 0.00038 0.00425 -0.02232
Ti1 0.00057 -0.01847 -0.05777
Ti2 0.00013 0.00786 0.00733
Mn1 0.00022 0.01033 -0.01084
Mn2 -0.00017 -0.00207 0.00702
Mn3 -0.00328 -0.00131 -0.01054
Mn4 -0.00006 -0.00186 0.00379
Se1 -0.00002 -0.00291 0.00014
Se2 0.00030 0.00196 -0.01546
Se3 -0.00016 -0.00125 -0.00279
Se4 0.00313 0.03427 0.12218
Se5 0.00029 -0.00144 0.00193
Se6 0.00027 0.00180 -0.00411
Se7 0.00035 -0.00832 0.00556
Se8 -0.00040 0.00100 -0.00713

Se5 moved by 0.01500 -0.00002 0.00012; energy -66719.140856
O1 -0.00004 0.00054 0.00090
O2 0.00009 0.00014 0.00093
O3 -0.00089 -0.00039 0.00044
O4 -0.00006 -0.00007 0.00055
Ti1 0.00029 -0.00013 -0.00151
Ti2 0.00029 -0.00122 0.00010
Mn1 0.02239 0.00305 -0.00283
Mn2 -0.00011 0.00064 0.00000
Mn3 -0.00032 0.00064 0.00052
Mn4 0.00013 -0.00026 -0.00082
Se1 0.01333 0.00234 0.01043
Se2 -0.00260 -0.00024 -0.00254
Se3 0.00004 -0.00013 0.00036
Se4 0.00020 0.00016 0.00053
Se5 -0.02791 -0.00784 -0.00942
Se6 -0.00467 0.00257 0.00275
Se7 -0.00002 0.00046 -0.00024
Se8 -0.00016 -0.00028 -0.00014

Se5 moved by -0.01500 0.00002 -0.00012; energy -66719.140857
O1 -0.00024 0.00058 0.00111
O2 0.00021 0.00055 0.00045
O3 -0.00017 -0.00080 0.00018
O4 0.00003 -0.00019 0.00059
Ti1 0.00031 0.00027 -0.00124
Ti2 0.00022 -0.00143 -0.00010
Mn1 -0.02287 -0.00131 0.00180
Mn2 -0.00009 0.00062 -0.00015
Mn3 0.00016 0.00119 0.00159
Mn4 0.00017 -0.00023 -0.00070
Se1 -0.01388 -0.00527 -0.01149
Se2 0.00241 0.00269 0.00003
Se3 -0.00005 -0.00002 0.00038
Se4 0.00007 0.00053 0.00048
Se5 0.02874 0.00509 0.01295
Se6 0.00520 -0.00081 -0.00303
Se7 0.00007 -0.00091 -0.00113
Se8 -0.00029 -0.00057 -0.00171

Se5 moved by -0.00001 0.01499 0.00056; energy -66719.140371
O1 -0.00018 0.00026 0.00117
O2 0.00017 0.00075 0.00079
O3 -0.00056 -0.00101 0.00012
O4 0.00003 -0.00014 0.00083
Ti1 0.00027 0.00033 -0.00096
Ti2 0.00026 -0.00105 -0.00037
Mn1 -0.00007 0.02284 -0.01252
Mn2 -0.00007 0.00030 -0.00015
Mn3 -0.00017 0.00059 0.00228
Mn4 0.00029 0.00010 -0.00164
Se1 0.00341 0.02284 0.05055
Se2 0.00243 0.02264 0.01568
Se3 0.00038 0.00003 0.00194
Se4 0.00000 -0.00031 0.00116
Se5 -0.00625 -0.09283 -0.06108
Se6 -0.00005 0.02411 0.00081
Se7 0.00033 0.00110 0.00215
Se8 -0.00021 -0.00057 -0.00076

Se5 moved by 0.00001 -0.01499 -0.00056; energy -66719.140360
O1 -0.00010 0.00086 0.00081
O2 0.00014 -0.00006 0.00058
O3 -0.00050 -0.00019 0.00049
O4 -0.00006 -0.00010 0.00030
Ti1 0.00033 -0.00021 -0.00179
Ti2 0.00025 -0.00159 0.00042
Mn1 -0.00043 -0.02187 0.01158
Mn2 -0.00012 0.00095 0.00002
Mn3 0.00002 0.00125 -0.00022
Mn4 0.00002 -0.00058 0.00008
Se1 -0.00366 -0.02650 -0.05036
Se2 -0.00263 -0.01995 -0.01808
Se3 -0.00040 -0.00016 -0.00119
Se4 0.00028 0.00103 -0.00017
Se5 0.00671 0.09008 0.06298
Se6 0.00070 -0.02126 -0.00076
Se7 -0.00028 -0.00142 -0.00354
Se8 -0.00024 -0.00029 -0.00114

Se5 moved by 0.00108 0.00292 0.01467; energy -66719.139474
O1 0.00002 0.00052 0.00189
O2 0.00008 0.00046 0.00145
O3 -0.00073 -0.00067 0.00024
O4 -0.00001 -0.00055 0.00107
Ti1 0.00029 0.00066 -0.00198
Ti2 0.00044 -0.00139 -0.00148
Mn1 0.00105 0.00444 -0.00347
Mn2 -0.00008 0.00069 -0.00031
Mn3 -0.00014 0.00129 0.00127
Mn4 0.00013 -0.00049 -0.00185
Se1 0.00934 0.05037 0.18491
Se2 -0.00138 -0.01041 -0.00227
Se3 0.00072 -0.00019 0.00142
Se4 0.00001 0.00000 -0.00023
Se5 -0.01301 -0.07496 -0.20200
Se6 0.00369 0.02544 0.00974
Se7 -0.00062 0.00385 0.01012
Se8 0.00020 0.00091 0.00151

Se5 moved by -0.00108 -0.00292 -0.01467; energy -66719.139558
O1 -0.00030 0.00061 0.00015
O2 0.00023 0.00023 -0.00003
O3 -0.00031 -0.00054 0.00043
O4 -0.00002 0.00025 0.00008
Ti1 0.00030 -0.00040 -0.00080
Ti2 0.00007 -0.00128 0.00141
Mn1 -0.00163 -0.00365 0.00280
Mn2 -0.00011 0.00058 0.00015
Mn3 -0.00001 0.00043 0.00073
Mn4 0.00017 -0.00001 0.00030
Se1 -0.00871 -0.04871 -0.17174
Se2 0.00112 0.01237 -0.00026
Se3 -0.00073 0.00008 -0.00071
Se4 0.00027 0.00069 0.00122
Se5 0.01259 0.06854 0.19061
Se6 -0.00300 -0.02312 -0.00955
Se7 0.00073 -0.00432 -0.01147
Se8 -0.00064 -0.00175 -0.00331

Se6 moved by 0.01500 -0.00002 0.00012; energy -66719.140932
O1 -0.00001 0.00028 0.00133
O2 0.00022 0.00047 0.00022
O3 -0.00034 -0.00116 0.00007
O4 -0.00019 0.00006 0.00036
Ti1 0.00054 0.00037 -0.00090
Ti2 0.00026 -0.00040 0.00013
Mn1 -0.00165 0.00418 0.00088
Mn2 -0.00005 0.00029 0.00008
Mn3 -0.00007 0.00016 0.00193
Mn4 0.00058 -0.00102 -0.00476
Se1 0.00967 0.00027 -0.00205
Se2 0.01136 -0.00096 0.01387
Se3 0.00049 -0.00020 0.00115
Se4 0.00289 0.00042 0.00036
Se5 -0.00463 -0.00147 0.00506
Se6 -0.01995 0.00020 -0.01639
Se7 0.00028 -0.00029 -0.00090
Se8 0.00059 -0.00124 -0.00045

Se6 moved by -0.01500 0.00002 -0.00012; energy -66719.140906
O1 -0.00026 0.00083 0.00066
O2 0.00007 0.00022 0.00116
O3 -0.00071 -0.00004 0.00055
O4 0.00016 -0.00031 0.00078
Ti1 0.00006 -0.00023 -0.00185
Ti2 0.00026 -0.00225 -0.00012
Mn1 0.00112 -0.00353 -0.00117
Mn2 -0.00013 0.00096 -0.00022
Mn3 -0.00008 0.00163 0.00015
Mn4 -0.00019 0.00054 0.00320
Se1 -0.00998 -0.00276 0.00169
Se2 -0.01116 0.00333 -0.01554
Se3 -0.00048 0.00006 -0.00040
Se4 -0.00261 0.00028 0.00064
Se5 0.00527 -0.00038 -0.00283
Se6 0.01989 0.00137 0.01517
Se7 -0.00021 -0.00011 -0.00048
Se8 -0.00101 0.00037 -0.00138

Se6 moved by -0.00001 0.01499 0.00056; energy -66719.140157
O1 -0.00015 0.00134 0.00172
O2 0.00014 -0.00064 0.00175
O3 -0.00063 0.00034 0.00095
O4 -0.00015 -0.00037 0.00095
Ti1 0.00028 -0.00044 -0.00300
Ti2 0.00027 -0.00224 -0.00163
Mn1 -0.00090 -0.00031 -0.00068
Mn2 -0.00013 0.00154 -0.00033
Mn3 -0.00013 0.00066 0.00164
Mn4 -0.00074 -0.00180 -0.00017
Se1 0.00396 0.07944 -0.00725
Se2 -0.00096 0.01583 -0.01217
Se3 -0.00080 0.00204 0.00039
Se4 -0.00005 -0.00261 0.00055
Se5 0.00197 0.02083 0.02157
Se6 -0.00090 -0.11602 -0.00179
Se7 -0.00029 0.00109 -0.00072
Se8 -0.00077 0.00130 -0.00179

Se6 moved by 0.00001 -0.01499 -0.00056; energy -66719.140152
O1 -0.00013 -0.00019 0.00031
O2 0.00017 0.00133 -0.00031
O3 -0.00042 -0.00152 -0.00030
O4 0.00012 0.00007 0.00022
Ti1 0.00032 0.00058 0.00018
Ti2 0.00025 -0.00048 0.00155
Mn1 0.00040 0.00090 0.00009
Mn2 -0.00007 -0.00025 0.00015
Mn3 -0.00002 0.00115 0.00036
Mn4 0.00104 0.00130 -0.00131
Se1 -0.00460 -0.08956 0.00764
Se2 0.00081 -0.01371 0.01038
Se3 0.00076 -0.00216 0.00027
Se4 0.00033 0.00332 0.00051
Se5 -0.00136 -0.02303 -0.01980
Se6 0.00168 0.12591 0.00050
Se7 0.00037 -0.00144 -0.00053
Se8 0.00035 -0.00224 0.00009

Se6 moved by 0.00108 0.00292 0.01467; energy -66719.139550
O1 -0.00025 0.00055 0.00137
O2 0.00026 0.00007 0.00046
O3 -0.00049 -0.00024 0.00032
O4 -0.00021 0.00032 0.00088
Ti1 0.00049 -0.00181 -0.00177
Ti2 -0.00009 -0.00122 0.00024
Mn1 -0.00062 0.01289 0.01283
Mn2 -0.00026 0.00056 -0.00023
Mn3 -0.00024 0.00077 0.00452
Mn4 -0.00162 0.00010 -0.00287
Se1 -0.00083 0.00985 0.01106
Se2 0.01205 -0.00769 0.15036
Se3 0.00052 0.00147 0.00318
Se4 0.00183 0.00110 0.00416
Se5 0.00295 0.00369 0.01445
Se6 -0.01440 -0.01682 -0.20103
Se7 -0.00011 -0.00007 -0.00182
Se8 0.00103 -0.00355 0.00391

Se6 moved by -0.00108 -0.00292 -0.01467; energy -66719.139485
O1 -0.00004 0.00057 0.00063
O2 0.00005 0.00061 0.00091
O3 -0.00056 -0.00096 0.00030
O4 0.00018 -0.00055 0.00025
Ti1 0.00010 0.00189 -0.00096
Ti2 0.00058 -0.00142 -0.00022
Mn1 0.00013 -0.01262 -0.01350
Mn2 0.00006 0.00070 0.00011
Mn3 0.00009 0.00107 -0.00246
Mn4 0.00186 -0.00059 0.00129
Se1 0.00052 -0.01268 -0.01123
Se2 -0.01357 0.01206 -0.16446
Se3 -0.00054 -0.00153 -0.00241
Se4 -0.00157 -0.00040 -0.00315
Se5 -0.00244 -0.00562 -0.01275
Se6 0.01640 0.01723 0.21288
Se7 0.00018 -0.00033 0.00044
Se8 -0.00143 0.00256 -0.00563

Se7 moved by 0.01500 -0.00002 0.00012; energy -66719.140563
O1 -0.00047 0.00060 0.00095
O2 0.00398 0.00035 0.00056
O3 0.01353 -0.00049 0.00030
O4 0.00157 -0.00021 0.00054
Ti1 -0.00031 0.00010 -0.00141
Ti2 -0.00044 -0.00147 0.00012
Mn1 0.00238 -0.00103 -0.00107
Mn2 0.00006 0.00068 0.00001
Mn3 0.05015 0.00082 0.00144
Mn4 0.00013 -0.00034 -0.00075
Se1 0.00136 -0.00136 0.00055
Se2 0.00020 0.00115 -0.00134
Se3 0.00000 -0.00010 0.00037
Se4 -0.00505 0.00018 0.00047
Se5 0.00024 -0.00052 0.00034
Se6 0.00055 0.00074 -0.00025
Se7 -0.06760 0.00116 0.00001
Se8 -0.00027 -0.00029 -0.00084

Se7 moved by -0.01500 0.00002 -0.00012; energy -66719.140558
O1 0.00019 0.00049 0.00105
O2 -0.00367 0.00030 0.00068
O3 -0.01457 -0.00059 0.00009
O4 -0.00160 -0.00016 0.00061
Ti1 0.00090 0.00035 -0.00133
Ti2 0.00095 -0.00120 -0.00006
Mn1 -0.00289 0.00139 0.00064
Mn2 -0.00025 0.00057 -0.00010
Mn3 -0.05032 -0.00165 -0.00006
Mn4 0.00016 -0.00018 -0.00080
Se1 -0.00169 -0.00161 -0.00081
Se2 -0.00041 0.00121 -0.00105
Se3 0.00000 -0.00007 0.00038
Se4 0.00533 0.00035 0.00043
Se5 0.00032 -0.00123 0.00169
Se6 0.00006 0.00140 -0.00003
Se7 0.06769 0.00114 -0.00030
Se8 -0.00017 -0.00053 -0.00103

Se7 moved by -0.00001 0.01499 0.00056; energy -66719.140338
O1 -0.00010 -0.00216 0.00096
O2 0.00000 0.00140 0.01166
O3 -0.00056 0.00060 -0.01126
O4 0.00001 0.01259 -0.00652
Ti1 0.00040 -0.00863 0.00349
Ti2 0.00029 0.00796 -0.00099
Mn1 -0.00203 0.01606 0.01888
Mn2 -0.00010 -0.00183 0.00117
Mn3 0.00094 0.04160 0.00837
Mn4 0.00016 -0.00026 -0.00075
Se1 -0.00051 -0.00395 -0.00127
Se2 -0.00009 0.00033 -0.00058
Se3 0.00002 -0.00054 -0.00018
Se4 0.00035 0.02996 0.00261
Se5 0.00096 0.00030 0.00528
Se6 0.00022 0.00237 -0.00029
Se7 0.00027 -0.09578 -0.02951
Se8 -0.00022 -0.00003 -0.00106

Se7 moved by 0.00001 -0.01499 -0.00056; energy -66719.140344
O1 -0.00018 0.00324 0.00120
O2 0.00030 -0.00066 -0.01020
O3 -0.00050 -0.00193 0.01187
O4 -0.00004 -0.01271 0.00766
Ti1 0.00021 0.00913 -0.00674
Ti2 0.00021 -0.01060 0.00075
Mn1 0.00143 -0.01491 -0.01799
Mn2 -0.00010 0.00306 -0.00136
Mn3 -0.00113 -0.04177 -0.00700
Mn4 0.00014 -0.00020 -0.00081
Se1 0.00019 0.00096 0.00096
Se2 -0.00012 0.00201 -0.00179
Se3 -0.00004 0.00039 0.00094
Se4 -0.00007 -0.02901 -0.00170
Se5 -0.00039 -0.00212 -0.00332
Se6 0.00040 -0.00016 0.00002
Se7 -0.00008 0.09610 0.02830
Se8 -0.00024 -0.00085 -0.00077

Se7 moved by 0.00108 0.00292 0.01467; energy -66719.140387
O1 -0.00016 -0.00235 0.01054
O2 0.00038 0.00348 0.01544
O3 0.00064 -0.00870 0.00706
O4 0.00011 -0.00636 0.00570
Ti1 0.00016 0.01029 0.00582
Ti2 0.00030 0.00325 -0.00941
Mn1 -0.00225 0.02320 0.02727
Mn2 -0.00004 -0.00025 -0.00314
Mn3 0.00444 0.01707 0.01406
Mn4 0.00018 0.00051 -0.00305
Se1 -0.00067 -0.00358 0.00049
Se2 0.00005 0.00051 -0.00029
Se3 0.00015 0.00007 0.00178
Se4 -0.00016 0.00579 -0.00517
Se5 0.00078 0.00176 0.01207
Se6 0.00011 0.00126 -0.00127
Se7 -0.00394 -0.04517 -0.08037
Se8 -0.00008 -0.00079 0.00248

Se7 moved by -0.00108 -0.00292 -0.01467; energy -66719.140454
O1 -0.00011 0.00354 -0.00877
O2 -0.00010 -0.00292 -0.01427
O3 -0.00174 0.00760 -0.00636
O4 -0.00015 0.00605 -0.00456
Ti1 0.00045 -0.00969 -0.00883
Ti2 0.00021 -0.00595 0.00930
Mn1 0.00156 -0.02103 -0.02607
Mn2 -0.00015 0.00152 0.00297
Mn3 -0.00478 -0.01553 -0.01192
Mn4 0.00012 -0.00098 0.00153
Se1 0.00035 0.00058 -0.00067
Se2 -0.00025 0.00183 -0.00209
Se3 -0.00016 -0.00021 -0.00104
Se4 0.00043 -0.00502 0.00621
Se5 -0.00018 -0.00352 -0.00993
Se6 0.00050 0.00092 0.00100
Se7 0.00439 0.04288 0.07783
Se8 -0.00037 -0.00009 -0.00432

Se8 moved by 0.01500 -0.00002 0.00012; energy -66719.140590
O1 0.01800 0.00064 0.00126
O2 -0.00362 0.00022 0.00084
O3 0.00205 -0.00031 0.00048
O4 0.00117 -0.00025 0.00070
Ti1 0.00094 0.00002 -0.00164
Ti2 0.00246 -0.00185 -0.00047
Mn1 -0.00028 0.00024 -0.00020
Mn2 0.00286 0.00108 -0.00023
Mn3 -0.00020 0.00094 0.00086
Mn4 0.04154 0.00275 -0.00066
Se1 0.00035 -0.00071 0.00102
Se2 -0.00021 0.00131 -0.00129
Se3 -0.00349 -0.00020 0.00049
Se4 0.00041 0.00041 0.00070
Se5 0.00035 -0.00088 0.00145
Se6 0.00111 0.00044 0.00122
Se7 -0.00002 -0.00021 -0.00052
Se8 -0.06340 -0.00365 -0.00400

Se8 moved by -0.01500 0.00002 -0.00012; energy -66719.140600
O1 -0.01828 0.00070 0.00106
O2 0.00393 0.00053 0.00041
O3 -0.00310 -0.00102 0.00012
O4 -0.00120 -0.00006 0.00052
Ti1 -0.00034 0.00015 -0.00119
Ti2 -0.00193 -0.00078 0.00008
Mn1 -0.00024 0.00025 -0.00008
Mn2 -0.00305 0.00022 -0.00007
Mn3 0.00005 0.00085 0.00122
Mn4 -0.04122 -0.00081 -0.00096
Se1 -0.00062 -0.00224 -0.00131
Se2 0.00001 0.00103 -0.00111
Se3 0.00348 -0.00001 0.00031
Se4 -0.00013 0.00032 0.00029
Se5 0.00021 -0.00088 0.00057
Se6 -0.00048 0.00169 -0.00150
Se7 0.00008 -0.00021 -0.00088
Se8 0.06281 0.00024 0.00253

Se8 moved by -0.00001 0.01499 0.00056; energy -66719.140212
O1 -0.00002 0.00164 0.01172
O2 0.00016 -0.00973 -0.00911
O3 -0.00044 0.00139 -0.00055
O4 0.00003 0.00649 -0.00442
Ti1 0.00026 -0.00492 0.00347
Ti2 -0.00017 0.02698 0.03006
Mn1 -0.00030 0.00054 -0.00038
Mn2 0.00028 0.01089 -0.01005
Mn3 -0.00011 0.00095 0.00215
Mn4 0.00207 0.04861 -0.00115
Se1 0.00007 -0.00142 0.00106
Se2 -0.00001 0.00102 -0.00112
Se3 0.00001 0.02476 0.00128
Se4 0.00026 -0.00054 -0.00059
Se5 0.00045 -0.00108 0.00249
Se6 -0.00045 0.00296 -0.00338
Se7 0.00016 0.00021 -0.00102
Se8 -0.00225 -0.10878 -0.02048

Se8 moved by 0.00001 -0.01499 -0.00056; energy -66719.140293
O1 -0.00026 -0.00073 -0.00993
O2 0.00015 0.01040 0.01025
O3 -0.00061 -0.00275 0.00105
O4 -0.00006 -0.00675 0.00548
Ti1 0.00034 0.00513 -0.00593
Ti2 0.00067 -0.02945 -0.02908
Mn1 -0.00021 -0.00007 0.00002
Mn2 -0.00049 -0.01057 0.01094
Mn3 -0.00004 0.00087 -0.00004
Mn4 -0.00169 -0.04707 -0.00043
Se1 -0.00040 -0.00163 -0.00136
Se2 -0.00021 0.00135 -0.00127
Se3 -0.00002 -0.02488 -0.00064
Se4 0.00003 0.00121 0.00151
Se5 0.00012 -0.00070 -0.00047
Se6 0.00106 -0.00075 0.00312
Se7 -0.00010 -0.00061 -0.00038
Se8 0.00175 0.10699 0.01717

Se8 moved by 0.00108 0.00292 0.01467; energy -66719.140032
O1 0.00188 0.01810 0.01862
O2 -0.00043 -0.01326 0.02291
O3 -0.00019 0.01665 0.00936
O4 0.00009 -0.00057 -0.00003
Ti1 0.00051 -0.00771 -0.01413
Ti2 -0.00040 0.01007 0.06359
Mn1 -0.00015 0.00055 -0.00239
Mn2 0.00008 -0.00765 0.01631
Mn3 -0.00003 0.00103 -0.00552
Mn4 0.00381 0.01297 0.00926
Se1 0.00053 -0.00090 0.00402
Se2 -0.00037 0.00203 -0.00056
Se3 -0.00020 0.00277 -0.00531
Se4 0.00037 0.00277 0.00592
Se5 0.00106 -0.00084 0.00359
Se6 0.00061 0.00033 0.00421
Se7 0.00012 -0.00040 0.00269
Se8 -0.00729 -0.03593 -0.13254

Se8 moved by -0.00108 -0.00292 -0.01467; energy -66719.140098
O1 -0.00210 -0.01672 -0.01651
O2 0.00072 0.01356 -0.02114
O3 -0.00085 -0.01750 -0.00858
O4 -0.00012 0.00040 0.00107
Ti1 0.00009 0.00774 0.01132
Ti2 0.00075 -0.01091 -0.05862
Mn1 -0.00037 -0.00007 0.00204
Mn2 -0.00030 0.00853 -0.01624
Mn3 -0.00012 0.00078 0.00750
Mn4 -0.00346 -0.01361 -0.01101
Se1 -0.00091 -0.00215 -0.00446
Se2 0.00015 0.00033 -0.00190
Se3 0.00018 -0.00295 0.00606
Se4 -0.00009 -0.00203 -0.00490
Se5 -0.00051 -0.00096 -0.00168
Se6 -0.00003 0.00188 -0.00456
Se7 -0.00006 -0.00002 -0.00406
Se8 0.00703 0.03368 0.12567
```

The force constants are Φ(iα, jβ) = −ΔF(jβ)/Δu(iα), with the forces at rest taken off. In the first cell the force on O1 changes by -0.23874 eV/Å along its shift, so its spring that way is 0.23874/0.015 = 15.916 eV/Å² from this one sense. The two senses are averaged, and symmetry supplies the other atoms.

An exact Φ is symmetric, and each row sums to zero over the atoms, since moving the whole crystal costs nothing. The raw one is asymmetric by 0.0011 eV/Å² in root mean square and 0.012 at most, and its sums miss zero by up to 0.00082. Both faults were taken out. That repair, weighted by the masses and applied to a mode's eigenvector, measures the mode's noise, which is taken as no less than the root-mean-square asymmetry divided by the mode's mean mass, weighted by the squared displacements. For the lowest mode its size is 6.18e-05 eV/Å²/amu, which is worth 521.47 × √6.18e-05 = 4.1 cm⁻¹. A mode whose frequency is under its own noise can't be told from zero.

Each site's own block of Φ gives the springs that hold it when all other atoms stand still, and the frequencies at which it would rattle alone:

| Site | Atoms | Principal springs (eV/Å²) | Lone frequencies (cm⁻¹) |
| --- | --- | --- | --- |
| O1 | 1 | 6.13 10.83 15.91 | 323 429 520 |
| O2 | 1 | 3.08 8.00 30.73 | 229 369 723 |
| O3 | 1 | 4.54 13.08 16.09 | 278 472 523 |
| O4 | 1 | 3.89 9.21 26.79 | 257 396 675 |
| Ti1 | 1 | 9.36 13.91 29.44 | 231 281 409 |
| Ti2 | 1 | 10.24 15.82 39.09 | 241 300 471 |
| Mn1 | 1 | 3.29 3.97 5.09 | 128 140 159 |
| Mn2 | 1 | 6.38 6.43 7.37 | 178 178 191 |
| Mn3 | 1 | 5.70 6.00 7.05 | 168 172 187 |
| Mn4 | 1 | 2.47 8.61 8.83 | 111 206 209 |
| Se1 | 1 | 1.25 8.06 15.18 | 65 167 229 |
| Se2 | 1 | 1.80 5.16 13.26 | 79 133 214 |
| Se3 | 1 | 3.79 5.47 7.46 | 114 137 160 |
| Se4 | 1 | 3.38 6.26 8.43 | 108 147 170 |
| Se5 | 1 | 1.83 4.34 14.28 | 79 122 222 |
| Se6 | 1 | 1.25 8.06 14.23 | 66 167 221 |
| Se7 | 1 | 3.83 4.51 7.55 | 115 125 161 |
| Se8 | 1 | 4.20 6.70 9.07 | 120 152 177 |

### The modes

Dividing Φ by the square roots of the two masses gives the dynamical matrix, whose eigenvalues are the squared frequencies. Three are the crystal's rigid translations, which leaves 51 optical modes. The matrix was first split by the point group's representations, so that each mode has a label however close two frequencies lie. By symmetry the optical modes are 51A, allowed in both Raman and infrared spectra.

For the highest mode the eigenvalue is 2.5521 eV/Å²/amu, and 521.47 × √2.5521 = 833.1 cm⁻¹. The number of atoms that take part is the inverse of the sum of the squares of their shares of the kinetic energy.

| Mode | cm⁻¹ | THz | Symmetry | Allowed in | Atoms taking part | Kinetic energy and motion |
| --- | --- | --- | --- | --- | --- | --- |
| 1 | 23.7 | 0.71 | A | Raman and infrared | 9.3 | Se 68%, Mn 21% |
| 2 | 31.9 | 0.96 | A | Raman and infrared | 5.6 | Se 88% |
| 3 | 35.1 | 1.05 | A | Raman and infrared | 8.6 | Se 67%, Mn 21% |
| 4 | 45.2 | 1.35 | A | Raman and infrared | 2.6 | Se 93% |
| 5 | 50.0 | 1.50 | A | Raman and infrared | 2.7 | Se 89% |
| 6 | 54.9 | 1.65 | A | Raman and infrared | 5.8 | Se 70%, Mn 29% |
| 7 | 60.6 | 1.82 | A | Raman and infrared | 9.0 | Se 70%, Mn 22% |
| 8 | 67.2 | 2.01 | A | Raman and infrared | 8.8 | Se 73%, Mn 20% |
| 9 | 79.0 | 2.37 | A | Raman and infrared | 7.3 | Se 59%, Mn 28% |
| 10 | 89.4 | 2.68 | A | Raman and infrared | 5.1 | Mn 48%, Se 27% |
| 11 | 96.1 | 2.88 | A | Raman and infrared | 12.7 | Se 60%, Mn 23% |
| 12 | 99.2 | 2.97 | A | Raman and infrared | 9.9 | Se 71% |
| 13 | 103.1 | 3.09 | A | Raman and infrared | 4.3 | Se 73%, Mn 21% |
| 14 | 110.1 | 3.30 | A | Raman and infrared | 2.3 | Se 97% |
| 15 | 111.7 | 3.35 | A | Raman and infrared | 6.8 | Se 58%, Mn 29% |
| 16 | 119.7 | 3.59 | A | Raman and infrared | 3.8 | Se 76%, Mn 19% |
| 17 | 120.9 | 3.63 | A | Raman and infrared | 7.4 | Mn 49%, Se 41% |
| 18 | 127.7 | 3.83 | A | Raman and infrared | 6.7 | Mn 46%, Se 41% |
| 19 | 139.3 | 4.18 | A | Raman and infrared | 4.5 | Ti 42%, Mn 32%, O 15% |
| 20 | 145.0 | 4.35 | A | Raman and infrared | 7.3 | Se 62%, Mn 32% |
| 21 | 149.8 | 4.49 | A | Raman and infrared | 2.5 | Mn 65%, Se 34% |
| 22 | 151.6 | 4.55 | A | Raman and infrared | 6.3 | Se 68%, Mn 17% |
| 23 | 152.6 | 4.58 | A | Raman and infrared | 6.1 | Se 86% |
| 24 | 160.4 | 4.81 | A | Raman and infrared | 6.7 | Se 70%, Mn 27% |
| 25 | 170.1 | 5.10 | A | Raman and infrared | 4.0 | Se 51%, Mn 45% |
| 26 | 185.7 | 5.57 | A | Raman and infrared | 7.5 | Se 55%, Mn 36% |
| 27 | 190.4 | 5.71 | A | Raman and infrared | 6.7 | Mn 49%, Se 44% |
| 28 | 198.3 | 5.94 | A | Raman and infrared | 4.8 | Mn 38%, Ti 29%, Se 17% |
| 29 | 198.6 | 5.95 | A | Raman and infrared | 4.5 | Mn 47%, O 25% |
| 30 | 203.6 | 6.11 | A | Raman and infrared | 4.4 | Ti 38%, Mn 32%, Se 15% |
| 31 | 208.0 | 6.24 | A | Raman and infrared | 2.4 | Mn 64%, Se 34% |
| 32 | 217.3 | 6.52 | A | Raman and infrared | 9.0 | Se 61%, Mn 18% |
| 33 | 218.7 | 6.56 | A | Raman and infrared | 4.4 | Se 80% |
| 34 | 226.4 | 6.79 | A | Raman and infrared | 8.0 | Mn 42%, O 29%, Se 15% |
| 35 | 238.9 | 7.16 | A | Raman and infrared | 1.8 | Mn 72%, Se 27% |
| 36 | 248.8 | 7.46 | A | Raman and infrared | 4.3 | Mn 44%, Se 28%, Ti 18% |
| 37 | 253.2 | 7.59 | A | Raman and infrared | 2.2 | O 63%, Ti 34% |
| 38 | 263.6 | 7.90 | A | Raman and infrared | 1.8 | O 78% |
| 39 | 293.1 | 8.79 | A | Raman and infrared | 2.1 | Se 98% |
| 40 | 305.1 | 9.15 | A | Raman and infrared | 4.7 | O 54%, Ti 31% |
| 41 | 306.2 | 9.18 | A | Raman and infrared | 2.1 | Se 99% |
| 42 | 330.1 | 9.90 | A | Raman and infrared | 3.4 | Ti 72%, O 20% |
| 43 | 363.0 | 10.88 | A | Raman and infrared | 2.7 | O 78%, Ti 20% |
| 44 | 391.1 | 11.72 | A | Raman and infrared | 1.7 | O 86% |
| 45 | 412.8 | 12.38 | A | Raman and infrared | 1.7 | O 84% |
| 46 | 457.7 | 13.72 | A | Raman and infrared | 1.5 | O 90% |
| 47 | 464.8 | 13.93 | A | Raman and infrared | 3.4 | O 85%; stretches Ti–O |
| 48 | 508.8 | 15.25 | A | Raman and infrared | 1.6 | O 81%, Ti 18%; stretches Ti–O |
| 49 | 617.9 | 18.53 | A | Raman and infrared | 2.2 | O 97%; stretches Ti–O |
| 50 | 751.5 | 22.53 | A | Raman and infrared | 1.9 | O 78%, Ti 22%; stretches Ti–O |
| 51 | 833.1 | 24.97 | A | Raman and infrared | 1.9 | O 75%, Ti 25%; stretches Ti–O |

The eigenvectors of the lowest and highest modes follow, weighted by mass and of unit length, with one partner of any degenerate set:

| Atom | 24 cm⁻¹ (A) | 32 cm⁻¹ (A) | 35 cm⁻¹ (A) | 751 cm⁻¹ (A) | 833 cm⁻¹ (A) |
| --- | --- | --- | --- | --- | --- |
| O1 | -0.103 -0.007 0.000 | -0.004 -0.061 0.008 | 0.009 -0.104 0.005 | -0.001 0.030 0.049 | -0.001 -0.011 0.003 |
| O2 | -0.093 -0.004 0.001 | -0.004 -0.080 0.000 | 0.010 -0.088 0.012 | -0.002 -0.178 0.194 | -0.004 -0.709 0.418 |
| O3 | -0.099 -0.005 -0.001 | -0.004 -0.061 0.004 | 0.010 -0.106 0.004 | 0.000 0.062 0.062 | 0.000 0.029 0.041 |
| O4 | -0.107 -0.006 0.002 | -0.004 -0.065 -0.031 | 0.010 -0.111 0.013 | -0.005 -0.663 0.514 | 0.001 0.226 -0.129 |
| Ti1 | -0.176 -0.012 0.002 | -0.007 -0.090 -0.027 | 0.017 -0.197 0.022 | 0.002 0.340 -0.281 | 0.000 -0.134 0.046 |
| Ti2 | -0.179 -0.008 0.000 | -0.007 -0.118 0.037 | 0.016 -0.175 -0.015 | 0.001 0.090 -0.110 | 0.002 0.426 -0.222 |
| Mn1 | 0.329 0.037 -0.004 | 0.016 -0.187 0.039 | -0.079 0.317 -0.051 | 0.000 0.001 0.006 | 0.000 -0.001 0.003 |
| Mn2 | -0.200 -0.018 0.012 | -0.008 -0.076 -0.057 | 0.018 -0.218 0.043 | 0.000 -0.004 -0.012 | 0.000 -0.019 -0.024 |
| Mn3 | -0.122 0.005 0.000 | -0.005 -0.161 0.015 | 0.025 -0.016 0.039 | 0.000 0.000 -0.018 | 0.000 0.003 0.008 |
| Mn4 | -0.212 -0.035 -0.005 | -0.008 0.056 0.064 | 0.004 -0.231 -0.021 | 0.000 0.000 0.002 | 0.000 -0.007 0.014 |
| Se1 | 0.306 0.001 -0.025 | 0.064 0.494 0.207 | 0.013 0.182 -0.127 | 0.001 0.001 0.001 | 0.000 0.001 0.000 |
| Se2 | 0.422 0.044 0.022 | -0.035 -0.021 -0.292 | -0.075 0.389 0.128 | 0.000 0.000 -0.002 | 0.000 0.000 0.000 |
| Se3 | -0.259 -0.041 0.026 | -0.011 0.057 -0.137 | 0.004 -0.257 0.036 | 0.000 -0.009 -0.013 | 0.000 0.005 -0.001 |
| Se4 | -0.121 0.006 -0.010 | -0.004 -0.203 -0.045 | 0.029 -0.029 -0.062 | 0.000 -0.007 -0.010 | 0.000 0.012 -0.001 |
| Se5 | 0.428 0.042 -0.047 | 0.075 -0.017 0.364 | -0.115 0.413 -0.193 | 0.000 0.000 -0.001 | 0.000 0.000 0.000 |
| Se6 | 0.237 0.019 0.026 | -0.054 0.445 -0.211 | 0.093 0.213 0.074 | 0.000 -0.001 0.001 | 0.000 -0.001 0.000 |
| Se7 | -0.138 0.004 -0.009 | -0.007 -0.212 0.052 | 0.020 -0.025 0.107 | 0.000 0.013 -0.013 | 0.000 -0.008 -0.001 |
| Se8 | -0.247 -0.039 0.011 | -0.005 0.047 0.012 | 0.013 -0.288 0.008 | 0.000 0.008 -0.008 | 0.000 -0.006 -0.010 |

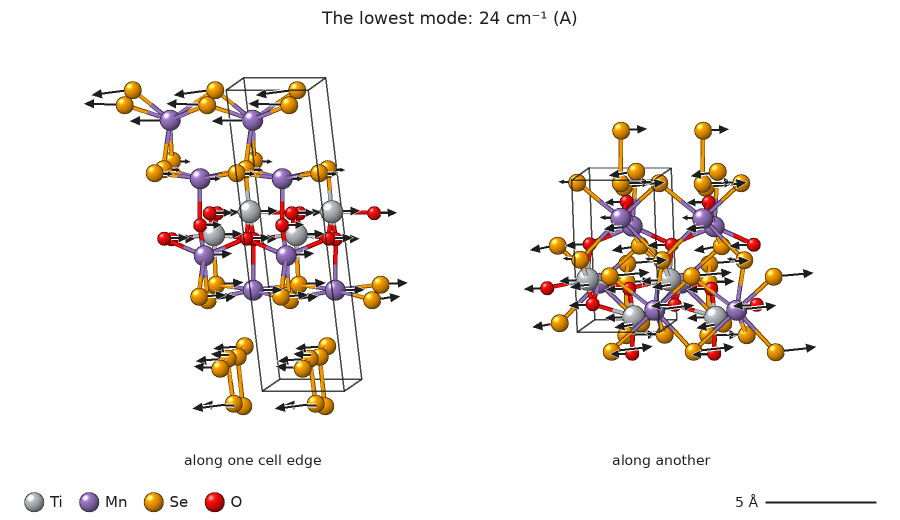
The lowest mode of polymorph S24 of TiMn2Se4O2, at 24 cm⁻¹ (A). Its kinetic energy and motion: Se 68%, Mn 21%. The arrows give the atoms' displacements, much enlarged and seen along two edges of the cell. Those under 15% of the largest are left out.

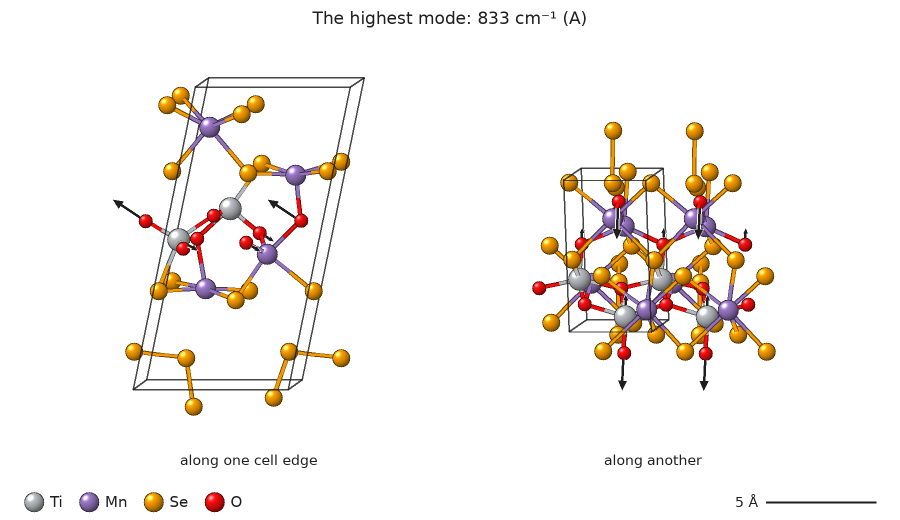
The highest mode of polymorph S24 of TiMn2Se4O2, at 833 cm⁻¹ (A). Its kinetic energy and motion: O 75%, Ti 25%; stretches Ti–O. The arrows give the atoms' displacements, much enlarged and seen along two edges of the cell. Those under 15% of the largest are left out.

### Convergence and error bars

To test the settings, a mode was frozen in, by 0.03 Å for the atom that moves most, in both senses. The table has its normal coordinate Q in Å √amu, and the returned forces projected on it, in eV/(Å √amu). The frequency is 521.47 times the root of (F₋ − F₊)/2Q.

| Mode | k-mesh | Cutoff (eV) | Q | F₊ | F₋ | cm⁻¹ |
| --- | --- | --- | --- | --- | --- | --- |
| 24 cm⁻¹ (A) | 9×5×3 | 500 | 0.61648 | -0.001257 | 0.001293 | 23.72 |
| 24 cm⁻¹ (A) | 14×8×4 | 500 | 0.61648 | -0.001266 | 0.001294 | 23.76 |
| 24 cm⁻¹ (A) | 9×5×3 | 650 | 0.61648 | -0.001257 | 0.001292 | 23.71 |
| 833 cm⁻¹ (A) | 9×5×3 | 500 | 0.14583 | -0.338958 | 0.408886 | 835.02 |
| 833 cm⁻¹ (A) | 14×8×4 | 500 | 0.14583 | -0.344807 | 0.402259 | 834.59 |
| 833 cm⁻¹ (A) | 9×5×3 | 650 | 0.14583 | -0.340790 | 0.406181 | 834.54 |

So the mode at 24 cm⁻¹ (A) moves by 0.05 for the finer mesh, 0.00 for the higher cutoff, 0.00 for freezing the mode in place of single atoms and 0.35 for the noise in the force constants, which add in quadrature to ±0.4 cm⁻¹.

So the mode at 833 cm⁻¹ (A) moves by 0.43 for the finer mesh, 0.49 for the higher cutoff, 1.96 for freezing the mode in place of single atoms and 0.07 for the noise in the force constants, which add in quadrature to ±2.1 cm⁻¹.

The error bars are numerical, and rounded up. They leave out the functional's own error, which is usually the larger, and all effects of temperature.

### Against the learned potential

The search kept no frequencies for this cell, so they can't be compared.


```
Our DFT code, r²SCAN+rVV10+U with spin, the search for a lower electronic state: 18 atoms (P1 at rest), 5×3×2 k-points, 500 eV, 11 s on one NVIDIA H100 GPU
Our DFT code, r²SCAN+rVV10+U with spin, a relaxation of the cell and the atoms: 18 atoms (P1 at rest), 9×5×3 k-points, 500 eV, 34 s on one NVIDIA H100 GPU
Our DFT code, r²SCAN+rVV10+U with spin, the forces and stress at rest: 18 atoms (P1 at rest), 9×5×3 k-points, 500 eV, 6 s on one NVIDIA H100 GPU
Our DFT code, r²SCAN+rVV10+U with spin, the forces of a displaced cell: 18 atoms (P1 at rest), 9×5×3 k-points, 500 eV, 6 s (median of 108 runs) on one NVIDIA H100 GPU
Our DFT code, r²SCAN+rVV10+U with spin, the forces of a frozen mode: 18 atoms (P1 at rest), 9×5×3 k-points, 500 eV, 6 s (median of 4 runs) on one NVIDIA H100 GPU
Our DFT code, r²SCAN+rVV10+U with spin, the forces of a frozen mode: 18 atoms (P1 at rest), 14×8×4 k-points, 500 eV, 13 s (median of 4 runs) on one NVIDIA H100 GPU
Our DFT code, r²SCAN+rVV10+U with spin, the forces of a frozen mode: 18 atoms (P1 at rest), 9×5×3 k-points, 650 eV, 7 s (median of 4 runs) on one NVIDIA H100 GPU
```

### Limits

Only Γ was calculated, so these modes say nothing of distortions that enlarge the cell. They are harmonic, at 0 K.

## The vibrations under pressure: polymorph S24 of TiMn2Se4O2

The modes are from r²SCAN+rVV10 with a Hubbard U of 4.41 eV on Mn, in our DFT code. The log of the vibrations tells of the spins and the U.

Pressure shortens bonds and usually raises their frequencies, and a mode that falls instead may point to a coming distortion. The elastic constants and the atoms' shifts under strain, from strained cells, gave the cell and the atoms for a small pressure of each sign. Each of those cells then had its force constants calculated as the relaxed one had, by displacements of 0.015 Å in r²SCAN+rVV10 with a Hubbard U of 4.41 eV on Mn, in our DFT code.

The relaxed cell was strained in each of the six ways, in both senses, with the atoms held at their fractional places. The stress in GPa, positive in tension, and the forces in eV/Å are from r²SCAN+rVV10 with a Hubbard U of 4.41 eV on Mn on a mesh of 11×6×3 k-points. Shears are engineering strains, and tensors are listed as xx, yy, zz, yz, xz and xy. Our DFT code returned:

```
strain xx +1%
stress 1.6137 0.3358 0.2695 0.0108 0.0201 0.0036
O1 0.00023 -0.06546 0.03996
O2 0.00076 0.01205 -0.00848
O3 0.00128 0.02969 -0.05167
O4 0.00122 -0.00148 -0.01418
Ti1 0.00207 -0.09294 -0.12008
Ti2 -0.00214 0.19547 0.03656
Mn1 0.00322 0.00807 -0.03483
Mn2 -0.00175 -0.06110 0.05893
Mn3 0.00103 0.00994 0.01426
Mn4 -0.00344 0.01449 0.05205
Se1 0.00422 0.00015 -0.00921
Se2 0.00127 -0.01023 0.00932
Se3 -0.00236 -0.07329 0.01903
Se4 0.00084 0.03788 0.00279
Se5 -0.00105 0.00457 0.02484
Se6 -0.00398 -0.00358 -0.01123
Se7 -0.00088 -0.04922 -0.00925
Se8 -0.00052 0.04499 0.00119

strain xx -1%
stress -1.4559 -0.7169 -0.3372 -0.0296 0.0148 0.0018
O1 -0.00127 0.08363 -0.05383
O2 0.00050 0.01543 0.01072
O3 -0.00128 -0.05317 0.05419
O4 -0.00031 -0.01168 0.00559
Ti1 -0.00111 0.14108 0.12779
Ti2 0.00209 -0.22499 -0.03522
Mn1 0.00188 -0.00115 -0.04607
Mn2 0.00114 0.07512 -0.05967
Mn3 -0.00143 -0.02071 -0.03243
Mn4 0.00293 -0.02643 -0.02936
Se1 0.00591 0.02488 0.00927
Se2 0.00454 0.07099 0.02496
Se3 -0.00247 0.07232 -0.03166
Se4 0.00288 -0.03081 -0.00752
Se5 -0.00279 -0.07059 0.03988
Se6 -0.00967 -0.02480 0.00557
Se7 0.00172 0.04269 0.02192
Se8 -0.00326 -0.06178 -0.00413

strain yy +1%
stress 0.6624 1.4016 0.5253 -0.0884 0.0244 0.0089
O1 -0.00072 0.04665 0.02944
O2 0.00205 0.32641 -0.16839
O3 0.00034 -0.05402 -0.04505
O4 -0.00063 -0.25241 0.14380
Ti1 0.00192 0.20734 -0.17125
Ti2 -0.00163 -0.30562 0.18644
Mn1 0.00638 0.00874 -0.06568
Mn2 -0.00076 0.05242 0.02695
Mn3 0.00170 0.00041 -0.04597
Mn4 -0.00278 0.01363 0.00989
Se1 0.01014 0.16188 -0.02812
Se2 0.00443 -0.05841 0.02899
Se3 -0.00702 -0.07049 0.01064
Se4 -0.00070 -0.00781 -0.02498
Se5 0.00386 0.07821 0.04579
Se6 -0.01104 -0.19828 -0.00448
Se7 -0.00377 -0.01343 0.00996
Se8 -0.00175 0.06475 0.06203

strain yy -1%
stress -0.3809 -1.8590 -0.6290 0.0782 0.0114 -0.0040
O1 -0.00030 -0.04899 -0.04363
O2 -0.00087 -0.31964 0.18430
O3 -0.00031 0.05222 0.05567
O4 0.00191 0.26171 -0.17351
Ti1 -0.00102 -0.18201 0.19088
Ti2 0.00174 0.30938 -0.20488
Mn1 -0.00168 -0.00238 -0.00807
Mn2 -0.00015 -0.05104 -0.01870
Mn3 -0.00223 -0.01149 0.02956
Mn4 0.00235 -0.02631 0.01236
Se1 -0.00148 -0.15841 0.02920
Se2 0.00137 0.12286 0.00226
Se3 0.00265 0.06616 -0.02249
Se4 0.00465 0.01718 0.01803
Se5 -0.00750 -0.14936 0.01769
Se6 -0.00176 0.19380 -0.00098
Se7 0.00476 0.00300 0.00065
Se8 -0.00211 -0.07667 -0.06836

strain zz +1%
stress 0.4485 0.3805 1.5623 0.0276 0.0789 0.0025
O1 -0.00027 0.03046 0.03723
O2 0.00189 0.15923 -0.06495
O3 -0.00098 -0.06629 -0.02802
O4 -0.00104 -0.12693 0.10464
Ti1 0.00012 0.14410 -0.06971
Ti2 0.00029 -0.12859 0.02789
Mn1 0.00342 -0.00763 -0.02242
Mn2 0.00030 -0.00807 -0.00936
Mn3 -0.00029 0.00911 -0.09274
Mn4 0.00340 -0.02408 0.04876
Se1 -0.01135 -0.01172 -0.28940
Se2 0.03571 -0.00154 0.24707
Se3 -0.00642 0.03118 0.06642
Se4 0.00461 -0.05074 -0.08293
Se5 0.01981 0.02514 0.26284
Se6 -0.03944 -0.01803 -0.27765
Se7 -0.00007 0.03016 0.00102
Se8 -0.00967 0.01425 0.14128

strain zz -1%
stress -0.1532 -0.7769 -1.7553 -0.0626 -0.0511 0.0033
O1 -0.00079 -0.03155 -0.04574
O2 -0.00066 -0.13056 0.05647
O3 0.00101 0.06108 0.03450
O4 0.00238 0.12707 -0.12571
Ti1 0.00093 -0.11719 0.07280
Ti2 -0.00040 0.11798 -0.01751
Mn1 0.00131 0.01602 -0.05256
Mn2 -0.00120 0.01689 0.01903
Mn3 -0.00024 -0.02144 0.08974
Mn4 -0.00425 0.01272 -0.03229
Se1 0.02356 0.04654 0.31577
Se2 -0.03412 0.06591 -0.24279
Se3 0.00163 -0.04203 -0.08357
Se4 -0.00126 0.06642 0.08111
Se5 -0.02603 -0.09944 -0.22475
Se6 0.03008 -0.01570 0.30180
Se7 0.00092 -0.04371 0.00844
Se8 0.00714 -0.02898 -0.15475

strain yz +2%
stress 0.1881 -0.3847 0.0116 0.9599 0.0222 0.0294
O1 -0.00082 0.06898 0.02803
O2 -0.00072 -0.32009 0.15121
O3 0.00014 -0.06467 -0.09796
O4 0.00302 0.38768 -0.28007
Ti1 -0.00221 -0.46049 0.32685
Ti2 0.00339 0.42699 -0.16904
Mn1 0.00575 -0.01950 -0.05282
Mn2 -0.00085 -0.00037 -0.07004
Mn3 0.00041 0.00996 0.08007
Mn4 0.00153 -0.01477 0.00167
Se1 0.00702 -0.09013 -0.04249
Se2 -0.00224 0.12492 -0.09583
Se3 -0.00256 0.04209 0.06904
Se4 0.00373 -0.05567 -0.13149
Se5 0.00865 0.04194 0.19810
Se6 -0.01811 -0.06370 -0.02823
Se7 -0.00351 -0.05852 0.06555
Se8 -0.00260 0.04537 0.04741

strain yz -2%
stress 0.1079 -0.0507 -0.1681 -0.9825 0.0118 -0.0240
O1 -0.00018 -0.07914 -0.04365
O2 0.00187 0.32733 -0.13933
O3 -0.00007 0.07026 0.11061
O4 -0.00163 -0.35809 0.23806
Ti1 0.00319 0.46602 -0.30370
Ti2 -0.00341 -0.42390 0.15593
Mn1 -0.00211 0.02803 -0.00977
Mn2 -0.00016 0.00120 0.08447
Mn3 -0.00103 -0.02140 -0.09141
Mn4 -0.00210 0.00238 0.01880
Se1 0.00347 0.11530 0.05498
Se2 0.00710 -0.06184 0.12396
Se3 -0.00198 -0.05505 -0.08765
Se4 0.00059 0.07842 0.13192
Se5 -0.01382 -0.11504 -0.15118
Se6 0.00544 0.03945 0.02846
Se7 0.00503 0.03663 -0.05941
Se8 -0.00018 -0.05057 -0.06105

strain xz +2%
stress 0.1599 -0.1725 0.0888 -0.0063 0.6243 0.0470
O1 0.11693 -0.00011 -0.00115
O2 0.00060 0.01048 0.00287
O3 -0.13588 -0.00026 0.00087
O4 -0.05422 -0.00213 -0.00741
Ti1 -0.08877 0.01294 -0.00163
Ti2 -0.00637 -0.00501 -0.00107
Mn1 0.04337 0.01012 -0.03190
Mn2 0.09569 0.00666 0.00402
Mn3 0.03965 -0.00479 -0.00716
Mn4 0.02131 -0.00545 0.00827
Se1 -0.02969 0.00304 -0.03776
Se2 -0.00394 0.02349 0.07703
Se3 0.05936 -0.00399 -0.01114
Se4 -0.01741 0.00913 -0.00078
Se5 -0.00296 -0.02380 0.08096
Se6 -0.03749 -0.01287 -0.05982
Se7 -0.06262 -0.01130 0.00146
Se8 0.06243 -0.00613 -0.01569

strain xz -2%
stress 0.1489 -0.1995 -0.1712 -0.0168 -0.5837 -0.0410
O1 -0.11838 0.00134 -0.00901
O2 0.00082 0.01904 -0.00728
O3 0.13584 -0.00414 0.00211
O4 0.05553 -0.00682 -0.00442
Ti1 0.08972 0.02373 0.00811
Ti2 0.00633 -0.01746 0.01027
Mn1 -0.03876 -0.00212 -0.04471
Mn2 -0.09688 0.00692 0.00197
Mn3 -0.04024 -0.00726 -0.00888
Mn4 -0.02169 -0.00664 0.00826
Se1 0.03771 0.02175 0.03823
Se2 0.01262 0.03784 -0.04315
Se3 -0.06459 -0.00461 -0.00148
Se4 0.02096 0.00251 -0.01001
Se5 0.00168 -0.04410 -0.01686
Se6 0.02240 -0.01425 0.05688
Se7 0.06341 -0.00048 0.00740
Se8 -0.06648 -0.00523 0.01255

strain xy +2%
stress 0.1252 -0.1906 -0.0418 0.0153 0.0623 0.7589
O1 0.04377 0.00466 -0.00606
O2 0.03143 0.01941 -0.00107
O3 -0.03346 -0.00828 0.00466
O4 0.00367 -0.00752 -0.00615
Ti1 -0.05347 0.02784 0.00274
Ti2 0.07862 -0.01881 0.00120
Mn1 0.01333 0.01046 -0.03766
Mn2 -0.10042 0.00687 0.00153
Mn3 0.01893 -0.00321 -0.00987
Mn4 0.05384 -0.01435 0.01342
Se1 0.00736 0.01010 -0.00572
Se2 -0.04510 0.04141 0.00377
Se3 -0.16316 0.00097 -0.00670
Se4 0.06188 -0.00393 0.00177
Se5 0.03962 -0.02258 0.04932
Se6 -0.01320 -0.02867 -0.00467
Se7 -0.07719 -0.00381 0.00137
Se8 0.13354 -0.01055 -0.00187

strain xy -2%
stress 0.1214 -0.2164 -0.0404 -0.0381 -0.0257 -0.7532
O1 -0.04497 0.00491 -0.00642
O2 -0.03010 0.01431 -0.00038
O3 0.03353 -0.00922 0.00314
O4 -0.00252 -0.00092 -0.00998
Ti1 0.05437 0.01571 0.00905
Ti2 -0.07852 -0.00974 -0.00089
Mn1 -0.00807 -0.00531 -0.04590
Mn2 0.09960 0.00571 0.00134
Mn3 -0.01949 -0.00887 -0.01076
Mn4 -0.05403 -0.00297 0.00942
Se1 0.00224 0.01514 0.00522
Se2 0.05102 0.02695 0.03234
Se3 0.15783 0.00954 -0.00698
Se4 -0.05824 0.00081 -0.00663
Se5 -0.04290 -0.04898 0.01620
Se6 -0.00031 0.00100 0.00005
Se7 0.07798 0.00724 0.01334
Se8 -0.13741 -0.01529 -0.00219
```

### The squeezed cell

Its vectors, as rows in Å, are:

```
 3.7517  -0.0059   0.0440
-0.0063   7.1345   0.2936
 1.0952   2.8546  14.0372
```

It returned this stress in GPa, positive in tension:

```
-0.4014   0.0018   0.0026
 0.0018  -0.3958  -0.0017
 0.0026  -0.0017  -0.3888
```

So its pressure is +0.3969 GPa from the relaxed cell's -0.0015, at a volume -1.20% from it. The largest force left on an atom is 8.2 meV/Å. Its displaced cells returned these forces in eV/Å, with the shifts in Å:

```
at rest
O1 0.00019 0.00160 0.00376
O2 0.00001 -0.00150 0.00345
O3 -0.00052 0.00019 0.00171
O4 0.00008 -0.00222 0.00348
Ti1 0.00027 0.00066 -0.00601
Ti2 0.00031 -0.00158 -0.00481
Mn1 -0.00109 0.00080 0.00047
Mn2 -0.00005 0.00078 -0.00218
Mn3 -0.00019 0.00002 0.00092
Mn4 0.00003 0.00038 0.00103
Se1 -0.00058 -0.00011 -0.00813
Se2 -0.00076 -0.00098 0.00081
Se3 -0.00034 0.00071 0.00146
Se4 0.00046 0.00075 0.00087
Se5 0.00180 0.00082 0.00392
Se6 0.00248 -0.00108 -0.00596
Se7 -0.00025 0.00040 0.00119
Se8 -0.00186 0.00037 0.00402

O1 moved by 0.01500 -0.00002 0.00018
O1 -0.24258 0.00377 -0.00076
O2 0.00307 -0.00308 0.00439
O3 0.08465 0.00113 0.00379
O4 -0.00101 -0.00269 0.00351
Ti1 0.01411 0.00144 -0.00504
Ti2 0.11324 -0.00353 -0.00377
Mn1 -0.00113 0.00080 0.00042
Mn2 -0.00040 0.00110 -0.00205
Mn3 -0.00077 0.00006 0.00051
Mn4 0.00736 0.00013 0.00073
Se1 -0.00088 -0.00002 -0.00861
Se2 -0.00086 -0.00099 0.00080
Se3 0.00287 0.00061 0.00157
Se4 0.00178 0.00060 0.00077
Se5 0.00196 0.00077 0.00410
Se6 0.00262 -0.00110 -0.00607
Se7 -0.00054 0.00046 0.00122
Se8 0.01649 0.00052 0.00449

O1 moved by -0.01500 0.00002 -0.00018
O1 0.24287 0.00278 0.00539
O2 -0.00308 -0.00241 0.00384
O3 -0.08572 0.00102 0.00149
O4 0.00117 -0.00248 0.00344
Ti1 -0.01359 0.00128 -0.00532
Ti2 -0.11250 -0.00281 -0.00543
Mn1 -0.00106 0.00079 0.00054
Mn2 0.00029 0.00091 -0.00207
Mn3 0.00040 0.00004 0.00079
Mn4 -0.00730 0.00039 0.00049
Se1 -0.00028 -0.00019 -0.00764
Se2 -0.00065 -0.00096 0.00081
Se3 -0.00356 0.00071 0.00148
Se4 -0.00086 0.00062 0.00062
Se5 0.00165 0.00086 0.00372
Se6 0.00237 -0.00108 -0.00583
Se7 0.00005 0.00037 0.00104
Se8 -0.02019 0.00015 0.00267

O1 moved by -0.00001 0.01499 0.00062
O1 0.00103 -0.13797 -0.03691
O2 0.00011 0.01502 -0.00589
O3 -0.00086 -0.00342 0.02104
O4 0.00008 0.02172 0.00413
Ti1 0.00030 0.02682 -0.00716
Ti2 0.00046 0.06645 -0.00717
Mn1 -0.00105 0.00280 -0.00018
Mn2 -0.00006 -0.01133 -0.00180
Mn3 -0.00026 -0.00427 0.00920
Mn4 0.00009 0.01285 0.00177
Se1 -0.00067 -0.00104 -0.00873
Se2 -0.00116 -0.00082 0.00116
Se3 -0.00028 0.00301 -0.00323
Se4 0.00053 0.01054 0.01447
Se5 0.00176 0.00053 0.00401
Se6 0.00218 -0.00027 -0.00597
Se7 -0.00015 -0.00216 -0.00090
Se8 -0.00207 0.00154 0.02219

O1 moved by 0.00001 -0.01499 -0.00062
O1 -0.00061 0.13750 0.04109
O2 -0.00010 -0.01812 0.01297
O3 -0.00020 0.00331 -0.01754
O4 0.00008 -0.02538 0.00285
Ti1 0.00021 -0.02326 -0.00236
Ti2 0.00016 -0.06862 -0.00200
Mn1 -0.00113 -0.00119 0.00108
Mn2 -0.00005 0.01286 -0.00241
Mn3 -0.00012 0.00427 -0.00738
Mn4 -0.00003 -0.01211 0.00018
Se1 -0.00050 0.00080 -0.00752
Se2 -0.00036 -0.00112 0.00045
Se3 -0.00041 -0.00165 0.00617
Se4 0.00039 -0.00884 -0.01246
Se5 0.00185 0.00110 0.00382
Se6 0.00279 -0.00187 -0.00592
Se7 -0.00035 0.00294 0.00326
Se8 -0.00163 -0.00065 -0.01425

O1 moved by 0.00114 0.00298 0.01466
O1 -0.02004 -0.06121 -0.11964
O2 0.00042 0.00142 -0.00232
O3 0.00698 0.01798 0.01877
O4 0.00012 0.01332 -0.00720
Ti1 0.00127 0.00502 0.01568
Ti2 0.01028 0.00871 0.03946
Mn1 -0.00085 0.00112 -0.00229
Mn2 -0.00019 -0.00546 0.00668
Mn3 -0.00023 -0.00187 0.00321
Mn4 0.00070 0.00607 0.00364
Se1 -0.00113 -0.00113 -0.00963
Se2 -0.00159 -0.00089 0.00178
Se3 0.00009 -0.00394 0.00501
Se4 0.00059 0.00981 0.01459
Se5 0.00166 0.00091 0.00488
Se6 0.00279 -0.00027 -0.00562
Se7 -0.00040 -0.00050 0.01019
Se8 -0.00048 0.01091 0.02283

O1 moved by -0.00114 -0.00298 -0.01466
O1 0.02004 0.05963 0.12670
O2 -0.00037 -0.00386 0.00874
O3 -0.00768 -0.01741 -0.01559
O4 0.00005 -0.01725 0.01342
Ti1 -0.00082 -0.00058 -0.02397
Ti2 -0.00952 -0.01141 -0.04892
Mn1 -0.00132 0.00044 0.00302
Mn2 0.00008 0.00687 -0.01086
Mn3 -0.00015 0.00190 -0.00110
Mn4 -0.00061 -0.00503 -0.00361
Se1 -0.00007 0.00083 -0.00666
Se2 0.00009 -0.00100 -0.00015
Se3 -0.00079 0.00522 -0.00213
Se4 0.00035 -0.00822 -0.01270
Se5 0.00195 0.00068 0.00299
Se6 0.00215 -0.00179 -0.00626
Se7 -0.00010 0.00125 -0.00770
Se8 -0.00329 -0.01027 -0.01519

O2 moved by 0.01500 -0.00002 0.00018
O1 0.00328 0.00184 0.00374
O2 -0.04607 -0.00006 0.00204
O3 0.00076 0.00003 0.00161
O4 0.00769 -0.00226 0.00362
Ti1 0.00006 0.00079 -0.00606
Ti2 0.02482 -0.00325 -0.00361
Mn1 -0.00045 0.00084 0.00060
Mn2 0.00351 0.00084 -0.00205
Mn3 0.00268 0.00001 0.00077
Mn4 0.00071 0.00041 0.00103
Se1 -0.00054 -0.00005 -0.00807
Se2 -0.00082 -0.00103 0.00072
Se3 -0.00037 0.00068 0.00148
Se4 0.00251 0.00079 0.00090
Se5 0.00176 0.00083 0.00384
Se6 0.00257 -0.00109 -0.00583
Se7 0.00348 0.00034 0.00134
Se8 -0.00559 0.00033 0.00397

O2 moved by -0.01500 0.00002 -0.00018
O1 -0.00289 0.00191 0.00354
O2 0.04610 -0.00038 0.00361
O3 -0.00180 0.00023 0.00167
O4 -0.00753 -0.00251 0.00330
Ti1 0.00048 0.00059 -0.00606
Ti2 -0.02423 -0.00299 -0.00418
Mn1 -0.00174 0.00076 0.00032
Mn2 -0.00362 0.00099 -0.00195
Mn3 -0.00305 0.00010 0.00040
Mn4 -0.00065 0.00035 0.00108
Se1 -0.00063 -0.00018 -0.00818
Se2 -0.00070 -0.00092 0.00091
Se3 -0.00031 0.00072 0.00145
Se4 -0.00159 0.00067 0.00090
Se5 0.00184 0.00080 0.00399
Se6 0.00240 -0.00106 -0.00607
Se7 -0.00398 0.00050 0.00111
Se8 0.00188 0.00043 0.00420

O2 moved by -0.00001 0.01499 0.00062
O1 -0.00011 0.01781 0.00295
O2 -0.00222 -0.36657 0.15918
O3 -0.00073 0.02508 0.02031
O4 0.00042 0.03639 -0.00238
Ti1 0.00025 -0.03674 -0.00763
Ti2 0.00261 0.32130 -0.17721
Mn1 -0.00121 -0.00127 0.00244
Mn2 -0.00005 0.00301 -0.00842
Mn3 -0.00040 0.00471 0.01921
Mn4 -0.00006 -0.00465 0.00773
Se1 -0.00002 0.00016 -0.00803
Se2 -0.00066 -0.00103 0.00094
Se3 -0.00038 0.00212 -0.00079
Se4 0.00053 0.00870 -0.00408
Se5 0.00160 0.00121 0.00395
Se6 0.00262 -0.00201 -0.00611
Se7 -0.00027 0.00167 0.00466
Se8 -0.00193 -0.00990 -0.00670

O2 moved by 0.00001 -0.01499 -0.00062
O1 0.00048 -0.01461 0.00455
O2 0.00202 0.34494 -0.13648
O3 -0.00032 -0.02423 -0.01659
O4 -0.00027 -0.04082 0.00907
Ti1 0.00029 0.03776 -0.00462
Ti2 -0.00181 -0.30380 0.15354
Mn1 -0.00098 0.00289 -0.00146
Mn2 -0.00003 -0.00300 0.00243
Mn3 0.00002 -0.00493 -0.01732
Mn4 0.00012 0.00536 -0.00549
Se1 -0.00114 -0.00040 -0.00823
Se2 -0.00086 -0.00091 0.00067
Se3 -0.00030 -0.00071 0.00371
Se4 0.00040 -0.00711 0.00588
Se5 0.00200 0.00041 0.00387
Se6 0.00234 -0.00014 -0.00578
Se7 -0.00022 -0.00103 -0.00246
Se8 -0.00178 0.01031 0.01471

O2 moved by 0.00114 0.00298 0.01466
O1 0.00067 -0.00430 -0.00013
O2 -0.00197 0.08079 -0.18589
O3 -0.00020 -0.00482 -0.01154
O4 0.00093 0.01150 -0.00301
Ti1 0.00001 -0.00199 0.01171
Ti2 0.00144 -0.09013 0.08095
Mn1 -0.00075 -0.00042 -0.00321
Mn2 -0.00015 0.01725 0.02415
Mn3 -0.00044 -0.00352 0.05199
Mn4 0.00018 0.00408 0.00004
Se1 -0.00124 -0.00167 -0.00899
Se2 -0.00070 -0.00048 0.00143
Se3 -0.00014 0.00047 0.00178
Se4 0.00064 -0.00686 0.00278
Se5 0.00198 0.00098 0.00474
Se6 0.00204 -0.00024 -0.00621
Se7 -0.00013 0.01078 0.01437
Se8 -0.00218 -0.01140 0.02507

O2 moved by -0.00114 -0.00298 -0.01466
O1 -0.00027 0.00723 0.00755
O2 0.00188 -0.08163 0.18793
O3 -0.00085 0.00521 0.01498
O4 -0.00079 -0.01589 0.00981
Ti1 0.00052 0.00345 -0.02325
Ti2 -0.00071 0.08801 -0.08895
Mn1 -0.00142 0.00199 0.00396
Mn2 0.00013 -0.01797 -0.03049
Mn3 -0.00006 0.00269 -0.04485
Mn4 -0.00013 -0.00344 0.00196
Se1 0.00006 0.00139 -0.00729
Se2 -0.00079 -0.00140 0.00020
Se3 -0.00055 0.00079 0.00116
Se4 0.00029 0.00827 -0.00109
Se5 0.00164 0.00060 0.00313
Se6 0.00291 -0.00185 -0.00569
Se7 -0.00037 -0.00989 -0.01179
Se8 -0.00150 0.01241 -0.01727

O3 moved by 0.01500 -0.00002 0.00018
O1 0.08538 0.00081 0.00393
O2 0.00128 -0.00101 0.00327
O3 -0.24664 -0.00125 -0.00070
O4 0.02638 -0.00113 0.00284
Ti1 0.09938 0.00224 -0.00372
Ti2 0.00787 -0.00267 -0.00532
Mn1 -0.00089 0.00089 0.00050
Mn2 0.00138 0.00080 -0.00221
Mn3 -0.00132 -0.00013 0.00107
Mn4 0.00075 0.00039 0.00099
Se1 -0.00045 -0.00004 -0.00808
Se2 -0.00107 -0.00086 0.00055
Se3 -0.00037 0.00066 0.00152
Se4 0.00948 0.00106 0.00154
Se5 0.00148 0.00079 0.00371
Se6 0.00265 -0.00120 -0.00588
Se7 0.01390 0.00018 0.00151
Se8 0.00076 0.00045 0.00450

O3 moved by -0.01500 0.00002 -0.00018
O1 -0.08498 0.00094 0.00185
O2 -0.00127 -0.00095 0.00309
O3 0.24560 -0.00133 0.00515
O4 -0.02619 -0.00109 0.00220
Ti1 -0.09887 0.00207 -0.00564
Ti2 -0.00725 -0.00275 -0.00534
Mn1 -0.00130 0.00083 0.00042
Mn2 -0.00149 0.00075 -0.00218
Mn3 0.00094 -0.00023 0.00106
Mn4 -0.00070 0.00049 0.00100
Se1 -0.00074 -0.00019 -0.00819
Se2 -0.00045 -0.00110 0.00108
Se3 -0.00031 0.00065 0.00149
Se4 -0.00857 0.00120 0.00097
Se5 0.00212 0.00083 0.00413
Se6 0.00229 -0.00094 -0.00601
Se7 -0.01439 0.00049 0.00083
Se8 -0.00446 0.00031 0.00410

O3 moved by -0.00001 0.01499 0.00062
O1 -0.00001 -0.00146 0.02320
O2 0.00007 0.02402 -0.00739
O3 0.00011 -0.15431 -0.06089
O4 0.00030 0.02150 -0.01366
Ti1 0.00047 0.06227 0.00016
Ti2 0.00016 0.04976 0.03170
Mn1 -0.00113 0.00351 -0.00089
Mn2 -0.00016 -0.01605 0.00848
Mn3 -0.00020 -0.00785 0.00596
Mn4 0.00010 0.00669 -0.00220
Se1 -0.00112 -0.00079 -0.00841
Se2 -0.00071 -0.00081 0.00060
Se3 -0.00031 -0.00116 -0.00090
Se4 0.00028 0.01095 0.01192
Se5 0.00201 0.00040 0.00395
Se6 0.00185 -0.00015 -0.00558
Se7 -0.00008 0.00161 -0.00719
Se8 -0.00165 0.00188 0.02118

O3 moved by 0.00001 -0.01499 -0.00062
O1 0.00040 0.00529 -0.01581
O2 -0.00006 -0.02771 0.01452
O3 -0.00120 0.16091 0.06979
O4 -0.00014 -0.02579 0.02029
Ti1 0.00006 -0.06219 -0.01244
Ti2 0.00049 -0.05800 -0.04582
Mn1 -0.00105 -0.00191 0.00184
Mn2 0.00005 0.01772 -0.01269
Mn3 -0.00017 0.00788 -0.00433
Mn4 -0.00005 -0.00602 0.00428
Se1 -0.00003 0.00057 -0.00783
Se2 -0.00080 -0.00112 0.00100
Se3 -0.00038 0.00255 0.00383
Se4 0.00064 -0.00951 -0.01012
Se5 0.00159 0.00122 0.00388
Se6 0.00313 -0.00201 -0.00630
Se7 -0.00042 -0.00068 0.00956
Se8 -0.00207 -0.00120 -0.01364

O3 moved by 0.00114 0.00298 0.01466
O1 0.00749 0.01901 0.02095
O2 0.00031 0.02189 -0.01534
O3 -0.02082 -0.08689 -0.11678
O4 0.00252 0.00364 -0.00969
Ti1 0.00857 0.01326 0.03737
Ti2 0.00061 0.03253 0.05458
Mn1 -0.00108 0.00119 -0.00159
Mn2 0.00008 -0.00351 -0.00152
Mn3 -0.00038 -0.00268 0.01062
Mn4 0.00021 0.00451 -0.00497
Se1 -0.00122 -0.00079 -0.00855
Se2 -0.00080 -0.00093 0.00094
Se3 -0.00023 -0.00065 0.00457
Se4 0.00124 0.01030 0.00640
Se5 0.00194 0.00059 0.00392
Se6 0.00210 -0.00029 -0.00590
Se7 0.00092 -0.01099 0.00855
Se8 -0.00149 -0.00018 0.01645

O3 moved by -0.00114 -0.00298 -0.01466
O1 -0.00743 -0.01594 -0.01348
O2 -0.00031 -0.02554 0.02286
O3 0.01983 0.09360 0.12359
O4 -0.00241 -0.00832 0.01677
Ti1 -0.00797 -0.01268 -0.04981
Ti2 0.00018 -0.04038 -0.06772
Mn1 -0.00109 0.00039 0.00240
Mn2 -0.00019 0.00524 -0.00281
Mn3 0.00000 0.00270 -0.00892
Mn4 -0.00016 -0.00381 0.00709
Se1 0.00005 0.00050 -0.00769
Se2 -0.00070 -0.00097 0.00066
Se3 -0.00046 0.00206 -0.00170
Se4 -0.00026 -0.00868 -0.00452
Se5 0.00167 0.00100 0.00392
Se6 0.00285 -0.00179 -0.00602
Se7 -0.00140 0.01169 -0.00610
Se8 -0.00222 0.00094 -0.00849

O4 moved by 0.01500 -0.00002 0.00018
O1 -0.00090 0.00167 0.00378
O2 0.00761 -0.00107 0.00369
O3 0.02578 -0.00020 0.00216
O4 -0.14224 -0.00471 0.00414
Ti1 0.01308 0.00144 -0.00641
Ti2 0.00158 -0.00158 -0.00472
Mn1 -0.00144 0.00085 0.00040
Mn2 0.08970 0.00240 -0.00305
Mn3 -0.00108 0.00003 0.00082
Mn4 0.00008 0.00040 0.00104
Se1 -0.00056 -0.00006 -0.00815
Se2 -0.00052 -0.00090 0.00102
Se3 0.00548 0.00065 0.00157
Se4 -0.00137 0.00057 0.00074
Se5 0.00176 0.00087 0.00391
Se6 0.00230 -0.00122 -0.00614
Se7 0.00136 0.00046 0.00118
Se8 -0.00063 0.00037 0.00402

O4 moved by -0.01500 0.00002 -0.00018
O1 0.00128 0.00174 0.00382
O2 -0.00760 -0.00151 0.00340
O3 -0.02682 -0.00019 0.00156
O4 0.14233 -0.00491 0.00781
Ti1 -0.01253 0.00160 -0.00693
Ti2 -0.00097 -0.00161 -0.00477
Mn1 -0.00075 0.00076 0.00058
Mn2 -0.08976 0.00261 -0.00503
Mn3 0.00071 -0.00004 0.00088
Mn4 -0.00002 0.00037 0.00101
Se1 -0.00060 -0.00017 -0.00810
Se2 -0.00099 -0.00105 0.00058
Se3 -0.00616 0.00072 0.00121
Se4 0.00229 0.00092 0.00087
Se5 0.00184 0.00076 0.00391
Se6 0.00267 -0.00094 -0.00576
Se7 -0.00186 0.00059 0.00099
Se8 -0.00309 0.00035 0.00398

O4 moved by -0.00001 0.01499 0.00062
O1 0.00000 0.02450 0.01410
O2 0.00013 0.03665 0.00942
O3 -0.00053 0.02298 0.00259
O4 -0.00198 -0.26793 0.15617
Ti1 0.00190 0.20378 -0.14374
Ti2 0.00035 -0.03750 -0.00689
Mn1 -0.00110 0.00211 0.00137
Mn2 -0.00004 0.01123 -0.00554
Mn3 -0.00014 -0.00085 -0.00913
Mn4 0.00002 0.00025 -0.00218
Se1 -0.00031 0.00017 -0.00779
Se2 -0.00067 -0.00120 -0.00007
Se3 -0.00050 -0.00339 -0.00103
Se4 0.00043 -0.01008 -0.00020
Se5 0.00191 0.00076 0.00348
Se6 0.00263 -0.00121 -0.00550
Se7 -0.00019 0.01306 -0.00740
Se8 -0.00192 0.00669 0.00235

O4 moved by 0.00001 -0.01499 -0.00062
O1 0.00038 -0.02178 -0.00691
O2 -0.00011 -0.03960 -0.00251
O3 -0.00052 -0.02283 0.00079
O4 0.00229 0.27539 -0.16113
Ti1 -0.00150 -0.21389 0.14376
Ti2 0.00026 0.03459 -0.00236
Mn1 -0.00107 -0.00056 -0.00060
Mn2 -0.00007 -0.00970 0.00100
Mn3 -0.00024 0.00089 0.01099
Mn4 0.00004 0.00029 0.00431
Se1 -0.00087 -0.00045 -0.00849
Se2 -0.00082 -0.00071 0.00170
Se3 -0.00019 0.00487 0.00409
Se4 0.00049 0.01181 0.00187
Se5 0.00170 0.00084 0.00438
Se6 0.00232 -0.00088 -0.00642
Se7 -0.00032 -0.01239 0.00996
Se8 -0.00178 -0.00588 0.00557

O4 moved by 0.00114 0.00298 0.01466
O1 0.00024 0.00719 -0.00475
O2 0.00083 0.00080 -0.00077
O3 0.00189 -0.01123 -0.00814
O4 -0.01031 0.10667 -0.14379
Ti1 0.00015 -0.10081 0.09685
Ti2 0.00035 0.00342 0.00444
Mn1 -0.00080 0.00284 -0.00259
Mn2 0.00733 -0.00395 0.01413
Mn3 -0.00025 -0.00242 0.00343
Mn4 0.00011 -0.00473 0.00102
Se1 -0.00102 0.00033 -0.00879
Se2 -0.00115 -0.00133 0.00174
Se3 0.00041 0.00952 0.01607
Se4 0.00000 0.00029 0.02257
Se5 0.00176 0.00105 0.00435
Se6 0.00233 -0.00078 -0.00544
Se7 -0.00021 -0.00405 0.00589
Se8 -0.00168 -0.00279 0.00382

O4 moved by -0.00114 -0.00298 -0.01466
O1 0.00016 -0.00412 0.01196
O2 -0.00079 -0.00374 0.00737
O3 -0.00293 0.01172 0.01121
O4 0.01115 -0.10710 0.14930
Ti1 0.00021 0.09815 -0.10756
Ti2 0.00026 -0.00652 -0.01365
Mn1 -0.00138 -0.00127 0.00338
Mn2 -0.00794 0.00565 -0.01784
Mn3 -0.00013 0.00246 -0.00149
Mn4 -0.00006 0.00534 0.00112
Se1 -0.00018 -0.00065 -0.00754
Se2 -0.00036 -0.00056 -0.00010
Se3 -0.00112 -0.00826 -0.01336
Se4 0.00092 0.00105 -0.02048
Se5 0.00185 0.00052 0.00354
Se6 0.00263 -0.00126 -0.00645
Se7 -0.00030 0.00493 -0.00353
Se8 -0.00202 0.00366 0.00413

Ti1 moved by 0.01500 -0.00002 0.00018
O1 0.01406 0.00201 0.00452
O2 -0.00020 -0.00085 0.00321
O3 0.09869 -0.00040 0.00296
O4 0.01292 -0.00274 0.00367
Ti1 -0.14422 0.00258 -0.00634
Ti2 0.00873 -0.00393 -0.00615
Mn1 -0.00080 0.00091 0.00051
Mn2 0.00686 0.00077 -0.00218
Mn3 0.00013 -0.00034 0.00102
Mn4 -0.00005 0.00051 0.00092
Se1 -0.00065 -0.00003 -0.00818
Se2 -0.00125 -0.00100 0.00036
Se3 0.00053 0.00061 0.00144
Se4 0.00284 0.00094 0.00102
Se5 0.00179 0.00078 0.00390
Se6 0.00272 -0.00111 -0.00569
Se7 -0.00088 0.00089 0.00064
Se8 -0.00122 0.00039 0.00440

Ti1 moved by -0.01500 0.00002 -0.00018
O1 -0.01370 0.00205 0.00407
O2 0.00021 -0.00089 0.00328
O3 -0.09976 -0.00083 0.00052
O4 -0.01274 -0.00211 0.00282
Ti1 0.14480 0.00219 -0.00321
Ti2 -0.00809 -0.00343 -0.00599
Mn1 -0.00139 0.00091 0.00043
Mn2 -0.00697 0.00067 -0.00220
Mn3 -0.00051 -0.00020 0.00092
Mn4 0.00011 0.00052 0.00103
Se1 -0.00052 -0.00020 -0.00809
Se2 -0.00027 -0.00097 0.00125
Se3 -0.00122 0.00063 0.00134
Se4 -0.00193 0.00094 0.00105
Se5 0.00181 0.00084 0.00392
Se6 0.00223 -0.00102 -0.00619
Se7 0.00040 0.00053 0.00086
Se8 -0.00248 0.00039 0.00421

Ti1 moved by -0.00001 0.01499 0.00062
O1 0.00033 0.02559 0.00132
O2 -0.00002 -0.03917 0.00905
O3 -0.00041 0.06328 0.00402
O4 0.00205 0.21281 -0.14297
Ti1 -0.00124 -0.37274 0.09590
Ti2 -0.00032 0.06231 0.01890
Mn1 -0.00123 -0.00954 0.00209
Mn2 0.00029 0.02767 -0.03100
Mn3 -0.00021 0.02053 0.00357
Mn4 -0.00025 -0.00773 0.01485
Se1 -0.00058 -0.00031 -0.00751
Se2 -0.00021 -0.00070 0.00193
Se3 -0.00032 0.00690 0.00550
Se4 0.00013 0.02429 0.01827
Se5 0.00156 0.00115 0.00446
Se6 0.00287 -0.00156 -0.00807
Se7 -0.00055 -0.00856 0.01323
Se8 -0.00189 -0.00420 -0.00353

Ti1 moved by 0.00001 -0.01499 -0.00062
O1 0.00007 -0.02441 0.00416
O2 0.00003 0.03592 -0.00212
O3 -0.00062 -0.06150 -0.00076
O4 -0.00174 -0.20459 0.13727
Ti1 0.00160 0.36097 -0.09390
Ti2 0.00095 -0.06528 -0.02911
Mn1 -0.00096 0.01115 -0.00107
Mn2 -0.00039 -0.02616 0.02645
Mn3 -0.00017 -0.02064 -0.00160
Mn4 0.00031 0.00853 -0.01290
Se1 -0.00059 0.00005 -0.00874
Se2 -0.00131 -0.00118 -0.00044
Se3 -0.00036 -0.00549 -0.00254
Se4 0.00078 -0.02134 -0.01490
Se5 0.00203 0.00043 0.00335
Se6 0.00209 -0.00058 -0.00377
Se7 0.00007 0.00927 -0.01093
Se8 -0.00182 0.00488 0.01158

Ti1 moved by 0.00114 0.00298 0.01466
O1 0.00119 0.00174 0.02142
O2 -0.00022 -0.01090 0.02204
O3 0.00722 0.01717 0.04487
O4 -0.00001 -0.10258 0.10506
Ti1 -0.00887 0.02839 -0.26042
Ti2 0.00047 0.04387 0.00113
Mn1 -0.00128 -0.00357 0.00587
Mn2 0.00027 -0.01716 0.01584
Mn3 -0.00006 0.01212 -0.01815
Mn4 -0.00040 -0.00298 0.02334
Se1 0.00053 0.00047 -0.00665
Se2 -0.00051 -0.00111 0.00022
Se3 -0.00068 -0.00145 -0.00821
Se4 0.00005 0.03041 0.05719
Se5 0.00170 0.00115 0.00333
Se6 0.00304 -0.00245 -0.00675
Se7 -0.00057 0.00268 0.01069
Se8 -0.00191 0.00418 -0.01079

Ti1 moved by -0.00114 -0.00298 -0.01466
O1 -0.00077 -0.00182 -0.01847
O2 0.00024 0.00832 -0.01551
O3 -0.00880 -0.01631 -0.04061
O4 0.00031 0.10335 -0.10059
Ti1 0.00997 -0.03172 0.24980
Ti2 0.00003 -0.04699 -0.00900
Mn1 -0.00084 0.00483 -0.00558
Mn2 -0.00040 0.01859 -0.01898
Mn3 -0.00032 -0.01180 0.02003
Mn4 0.00046 0.00308 -0.02120
Se1 -0.00179 -0.00107 -0.00978
Se2 -0.00095 -0.00055 0.00141
Se3 -0.00005 0.00239 0.01082
Se4 0.00083 -0.02616 -0.05225
Se5 0.00196 0.00027 0.00470
Se6 0.00187 0.00069 -0.00517
Se7 0.00000 -0.00214 -0.00798
Se8 -0.00174 -0.00292 0.01837

Ti2 moved by 0.01500 -0.00002 0.00018
O1 0.11306 0.00284 0.00468
O2 0.02453 -0.00191 0.00390
O3 0.00707 -0.00030 0.00138
O4 0.00135 -0.00258 0.00355
Ti1 0.00866 0.00181 -0.00504
Ti2 -0.15708 -0.00282 -0.00568
Mn1 -0.00120 0.00078 0.00040
Mn2 -0.00318 0.00111 -0.00196
Mn3 -0.00109 0.00010 0.00043
Mn4 0.00607 0.00021 0.00076
Se1 -0.00066 -0.00021 -0.00857
Se2 -0.00068 -0.00095 0.00097
Se3 -0.00021 0.00062 0.00154
Se4 -0.00032 0.00063 0.00084
Se5 0.00186 0.00081 0.00411
Se6 0.00244 -0.00107 -0.00632
Se7 -0.00086 0.00047 0.00117
Se8 0.00022 0.00044 0.00387

Ti2 moved by -0.01500 0.00002 -0.00018
O1 -0.11280 0.00277 0.00095
O2 -0.02452 -0.00147 0.00312
O3 -0.00812 -0.00070 0.00084
O4 -0.00119 -0.00273 0.00348
Ti1 -0.00816 0.00268 -0.00433
Ti2 0.15785 -0.00427 -0.00188
Mn1 -0.00099 0.00082 0.00053
Mn2 0.00306 0.00121 -0.00183
Mn3 0.00072 0.00010 0.00041
Mn4 -0.00601 0.00046 -0.00008
Se1 -0.00052 0.00002 -0.00768
Se2 -0.00083 -0.00101 0.00065
Se3 -0.00048 0.00055 0.00162
Se4 0.00124 0.00048 0.00059
Se5 0.00176 0.00082 0.00371
Se6 0.00255 -0.00110 -0.00557
Se7 0.00036 0.00043 0.00116
Se8 -0.00394 0.00094 0.00434

Ti2 moved by -0.00001 0.01499 0.00062
O1 -0.00012 0.06855 0.00242
O2 0.00204 0.29956 -0.14057
O3 -0.00076 0.05715 0.03285
O4 -0.00012 -0.03876 0.01638
Ti1 -0.00029 0.06403 0.02808
Ti2 -0.00087 -0.53088 0.09110
Mn1 -0.00092 0.00006 -0.00033
Mn2 -0.00047 0.06039 0.01873
Mn3 0.00023 0.00918 -0.03896
Mn4 0.00010 -0.01103 -0.02252
Se1 -0.00075 0.00212 -0.00748
Se2 -0.00071 -0.00152 0.00072
Se3 -0.00023 -0.00402 0.01310
Se4 0.00037 -0.01223 -0.00617
Se5 0.00192 0.00103 0.00368
Se6 0.00350 -0.00209 -0.00586
Se7 -0.00042 0.00942 0.00355
Se8 -0.00251 0.02903 0.01130

Ti2 moved by 0.00001 -0.01499 -0.00062
O1 0.00048 -0.06642 0.00553
O2 -0.00221 -0.32438 0.16196
O3 -0.00032 -0.05143 -0.02484
O4 0.00028 0.03459 -0.00950
Ti1 0.00081 -0.06277 -0.03950
Ti2 0.00171 0.54719 -0.11967
Mn1 -0.00126 0.00153 0.00132
Mn2 0.00038 -0.05950 -0.02372
Mn3 -0.00061 -0.00914 0.04109
Mn4 -0.00005 0.01130 0.02490
Se1 -0.00038 -0.00233 -0.00873
Se2 -0.00081 -0.00043 0.00088
Se3 -0.00045 0.00530 -0.00986
Se4 0.00055 0.01369 0.00782
Se5 0.00167 0.00060 0.00411
Se6 0.00149 -0.00011 -0.00598
Se7 -0.00008 -0.00860 -0.00134
Se8 -0.00122 -0.02910 -0.00446

Ti2 moved by 0.00114 0.00298 0.01466
O1 0.00902 0.01033 0.04767
O2 0.00085 -0.10535 0.09036
O3 -0.00063 0.04924 0.06282
O4 0.00005 -0.01185 0.01502
Ti1 0.00082 0.03667 0.00131
Ti2 -0.01027 0.00371 -0.25985
Mn1 -0.00139 0.00193 0.00464
Mn2 -0.00007 0.01645 -0.02562
Mn3 -0.00048 -0.00763 0.01477
Mn4 0.00046 -0.02296 0.01023
Se1 0.00012 0.00249 -0.00565
Se2 -0.00017 -0.00113 0.00006
Se3 -0.00060 0.00261 0.00157
Se4 0.00043 -0.00558 -0.00651
Se5 0.00201 0.00039 0.00240
Se6 0.00280 -0.00264 -0.00566
Se7 -0.00019 0.00161 -0.00720
Se8 -0.00278 0.03169 0.05963

Ti2 moved by -0.00114 -0.00298 -0.01466
O1 -0.00860 -0.00779 -0.04117
O2 -0.00100 0.10032 -0.08503
O3 -0.00057 -0.04301 -0.05545
O4 0.00011 0.00777 -0.00896
Ti1 -0.00015 -0.03492 -0.01262
Ti2 0.01105 -0.00867 0.25392
Mn1 -0.00074 -0.00041 -0.00448
Mn2 -0.00003 -0.01476 0.02262
Mn3 0.00010 0.00757 -0.01327
Mn4 -0.00046 0.02365 -0.00795
Se1 -0.00133 -0.00296 -0.01074
Se2 -0.00129 -0.00063 0.00161
Se3 -0.00012 -0.00173 0.00107
Se4 0.00048 0.00688 0.00839
Se5 0.00163 0.00109 0.00554
Se6 0.00210 0.00075 -0.00621
Se7 -0.00036 -0.00076 0.00947
Se8 -0.00081 -0.03239 -0.05673

Mn1 moved by 0.01500 -0.00002 0.00018
O1 0.00015 0.00162 0.00396
O2 0.00065 -0.00160 0.00372
O3 -0.00031 0.00014 0.00168
O4 -0.00027 -0.00223 0.00376
Ti1 0.00057 0.00055 -0.00614
Ti2 0.00021 -0.00140 -0.00510
Mn1 -0.05202 -0.00124 0.00223
Mn2 -0.00007 0.00074 -0.00235
Mn3 -0.00185 0.00010 0.00114
Mn4 0.00001 0.00038 0.00088
Se1 -0.00205 0.00076 -0.00842
Se2 0.02530 0.00211 0.00188
Se3 -0.00034 0.00070 0.00148
Se4 0.00355 0.00193 -0.00008
Se5 0.02484 0.00036 0.00389
Se6 0.00119 -0.00189 -0.00598
Se7 0.00230 -0.00134 -0.00065
Se8 -0.00188 0.00032 0.00412

Mn1 moved by -0.01500 0.00002 -0.00018
O1 0.00023 0.00158 0.00355
O2 -0.00064 -0.00141 0.00318
O3 -0.00073 0.00025 0.00173
O4 0.00043 -0.00220 0.00319
Ti1 -0.00003 0.00073 -0.00585
Ti2 0.00040 -0.00175 -0.00450
Mn1 0.04997 0.00250 -0.00325
Mn2 -0.00004 0.00081 -0.00200
Mn3 0.00147 -0.00005 0.00068
Mn4 0.00004 0.00038 0.00119
Se1 0.00091 -0.00086 -0.00769
Se2 -0.02690 -0.00252 0.00030
Se3 -0.00034 0.00072 0.00143
Se4 -0.00264 -0.00060 0.00203
Se5 -0.02132 0.00000 0.00465
Se6 0.00382 -0.00037 -0.00580
Se7 -0.00282 0.00234 0.00328
Se8 -0.00184 0.00042 0.00391

Mn1 moved by -0.00001 0.01499 0.00062
O1 0.00020 0.00359 0.00360
O2 0.00006 -0.00346 0.00245
O3 -0.00048 0.00286 0.00150
O4 0.00010 -0.00092 0.00519
Ti1 0.00028 -0.00954 -0.00799
Ti2 0.00026 -0.00243 -0.00324
Mn1 -0.00288 -0.07100 -0.00972
Mn2 -0.00007 0.00114 -0.00308
Mn3 -0.00018 0.00835 0.00131
Mn4 -0.00008 0.00054 0.00088
Se1 -0.00361 -0.00597 -0.01914
Se2 -0.00186 0.02640 0.00304
Se3 -0.00040 0.00096 0.00149
Se4 0.00141 0.01198 -0.01258
Se5 0.00424 0.02286 0.00324
Se6 0.00679 -0.00176 0.00744
Se7 -0.00192 0.01566 0.02149
Se8 -0.00187 0.00072 0.00416

Mn1 moved by 0.00001 -0.01499 -0.00062
O1 0.00018 -0.00036 0.00394
O2 -0.00005 0.00046 0.00442
O3 -0.00056 -0.00246 0.00194
O4 0.00006 -0.00354 0.00178
Ti1 0.00026 0.01085 -0.00404
Ti2 0.00035 -0.00076 -0.00638
Mn1 0.00052 0.07212 0.01125
Mn2 -0.00004 0.00042 -0.00128
Mn3 -0.00021 -0.00832 0.00046
Mn4 0.00013 0.00022 0.00118
Se1 0.00241 0.00557 0.00283
Se2 0.00042 -0.02720 -0.00068
Se3 -0.00028 0.00046 0.00144
Se4 -0.00043 -0.01001 0.01366
Se5 -0.00066 -0.02178 0.00522
Se6 -0.00181 -0.00023 -0.01942
Se7 0.00153 -0.01549 -0.02019
Se8 -0.00184 0.00002 0.00387

Mn1 moved by 0.00114 0.00298 0.01466
O1 0.00016 0.00147 0.00114
O2 0.00025 0.00019 -0.00080
O3 -0.00044 -0.00055 -0.00010
O4 0.00001 -0.00083 0.00059
Ti1 0.00028 -0.00007 -0.00090
Ti2 0.00017 -0.00273 0.00035
Mn1 -0.00223 -0.02074 -0.06438
Mn2 -0.00012 0.00088 0.00015
Mn3 -0.00065 0.00100 0.00050
Mn4 -0.00002 0.00008 0.00261
Se1 0.00052 0.00150 0.00671
Se2 -0.00027 0.01423 0.00035
Se3 -0.00062 0.00084 0.00002
Se4 0.00079 -0.00688 0.01138
Se5 0.00160 -0.00702 0.00338
Se6 0.00405 -0.00138 0.00946
Se7 -0.00157 0.01982 0.02769
Se8 -0.00193 0.00019 0.00185

Mn1 moved by -0.00114 -0.00298 -0.01466
O1 0.00023 0.00170 0.00623
O2 -0.00024 -0.00312 0.00751
O3 -0.00061 0.00091 0.00345
O4 0.00015 -0.00353 0.00621
Ti1 0.00027 0.00139 -0.01087
Ti2 0.00044 -0.00044 -0.00968
Mn1 -0.00054 0.02310 0.06713
Mn2 0.00001 0.00068 -0.00437
Mn3 0.00027 -0.00092 0.00127
Mn4 0.00007 0.00066 -0.00045
Se1 -0.00170 -0.00201 -0.02288
Se2 -0.00104 -0.01570 0.00128
Se3 -0.00007 0.00058 0.00282
Se4 0.00021 0.00866 -0.00997
Se5 0.00210 0.00853 0.00442
Se6 0.00092 -0.00051 -0.02131
Se7 0.00129 -0.02053 -0.02686
Se8 -0.00178 0.00055 0.00609

Mn2 moved by 0.01500 -0.00002 0.00018
O1 -0.00016 0.00167 0.00378
O2 0.00357 -0.00161 0.00326
O3 0.00091 0.00024 0.00175
O4 0.08978 -0.00379 0.00623
Ti1 0.00718 0.00030 -0.00571
Ti2 -0.00282 -0.00196 -0.00484
Mn1 -0.00111 0.00077 0.00045
Mn2 -0.10029 0.00303 -0.00506
Mn3 -0.00042 0.00005 0.00085
Mn4 -0.00142 0.00032 0.00099
Se1 -0.00059 -0.00015 -0.00808
Se2 -0.00069 -0.00095 0.00091
Se3 0.00069 0.00062 0.00144
Se4 0.00020 0.00073 0.00088
Se5 0.00180 0.00084 0.00392
Se6 0.00250 -0.00110 -0.00613
Se7 -0.00009 0.00043 0.00120
Se8 0.00094 0.00056 0.00417

Mn2 moved by -0.01500 0.00002 -0.00018
O1 0.00054 0.00163 0.00378
O2 -0.00356 -0.00147 0.00348
O3 -0.00195 0.00016 0.00169
O4 -0.08968 -0.00378 0.00419
Ti1 -0.00665 0.00037 -0.00581
Ti2 0.00343 -0.00142 -0.00476
Mn1 -0.00108 0.00082 0.00051
Mn2 0.10023 0.00246 -0.00346
Mn3 0.00005 -0.00001 0.00094
Mn4 0.00147 0.00040 0.00102
Se1 -0.00057 -0.00008 -0.00817
Se2 -0.00082 -0.00100 0.00071
Se3 -0.00138 0.00103 0.00182
Se4 0.00072 0.00075 0.00080
Se5 0.00180 0.00079 0.00391
Se6 0.00247 -0.00105 -0.00577
Se7 -0.00041 0.00041 0.00116
Se8 -0.00465 -0.00003 0.00400

Mn2 moved by -0.00001 0.01499 0.00062
O1 0.00031 -0.01036 0.00022
O2 -0.00031 0.00118 0.02296
O3 -0.00051 -0.01622 0.00056
O4 0.00004 0.00855 -0.00277
Ti1 0.00063 0.02750 -0.02897
Ti2 0.00032 0.05953 -0.00208
Mn1 -0.00114 0.00112 0.00061
Mn2 0.00024 -0.10751 -0.01232
Mn3 -0.00028 -0.00197 0.00902
Mn4 0.00010 0.01475 0.00197
Se1 -0.00055 -0.00171 -0.00859
Se2 -0.00088 -0.00057 0.00081
Se3 -0.00100 0.01155 0.02421
Se4 0.00051 0.00302 0.00291
Se5 0.00182 0.00050 0.00407
Se6 0.00212 -0.00014 -0.00612
Se7 -0.00018 -0.00196 0.00069
Se8 -0.00125 0.01275 -0.00718

Mn2 moved by 0.00001 -0.01499 -0.00062
O1 0.00008 0.01351 0.00725
O2 0.00029 -0.00285 -0.01455
O3 -0.00053 0.01659 0.00277
O4 0.00014 -0.01265 0.01002
Ti1 -0.00009 -0.02586 0.01703
Ti2 0.00029 -0.06190 -0.00727
Mn1 -0.00105 0.00049 0.00033
Mn2 -0.00035 0.10563 0.00790
Mn3 -0.00010 0.00198 -0.00716
Mn4 -0.00005 -0.01397 -0.00001
Se1 -0.00062 0.00147 -0.00767
Se2 -0.00064 -0.00138 0.00081
Se3 0.00033 -0.01045 -0.02225
Se4 0.00041 -0.00152 -0.00117
Se5 0.00179 0.00113 0.00376
Se6 0.00285 -0.00201 -0.00578
Se7 -0.00032 0.00275 0.00169
Se8 -0.00244 -0.01098 0.01432

Mn2 moved by 0.00114 0.00298 0.01466
O1 0.00010 -0.00090 0.01163
O2 -0.00020 -0.00639 0.03657
O3 -0.00039 0.00717 0.00001
O4 0.00795 -0.00404 0.01848
Ti1 0.00058 -0.02273 0.01248
Ti2 0.00037 0.03235 -0.03256
Mn1 -0.00130 -0.00014 0.00286
Mn2 -0.00754 -0.02637 -0.10382
Mn3 -0.00038 0.00303 0.01154
Mn4 -0.00011 0.00701 -0.00345
Se1 -0.00045 -0.00090 -0.00748
Se2 -0.00050 -0.00071 0.00032
Se3 -0.00115 0.02190 0.04209
Se4 0.00054 -0.00087 -0.00495
Se5 0.00193 0.00062 0.00370
Se6 0.00251 -0.00101 -0.00626
Se7 -0.00016 0.00119 -0.00201
Se8 -0.00181 -0.00922 0.02086

Mn2 moved by -0.00114 -0.00298 -0.01466
O1 0.00029 0.00399 -0.00440
O2 0.00015 0.00564 -0.02766
O3 -0.00066 -0.00692 0.00336
O4 -0.00725 -0.00056 -0.01225
Ti1 -0.00001 0.02422 -0.02441
Ti2 0.00023 -0.03524 0.02324
Mn1 -0.00087 0.00168 -0.00210
Mn2 0.00686 0.02739 0.10089
Mn3 0.00000 -0.00290 -0.00952
Mn4 0.00016 -0.00652 0.00555
Se1 -0.00075 0.00060 -0.00886
Se2 -0.00100 -0.00119 0.00133
Se3 0.00054 -0.02243 -0.04182
Se4 0.00039 0.00237 0.00664
Se5 0.00169 0.00096 0.00419
Se6 0.00244 -0.00105 -0.00566
Se7 -0.00035 -0.00042 0.00446
Se8 -0.00187 0.01038 -0.01296

Mn3 moved by 0.01500 -0.00002 0.00018
O1 -0.00039 0.00164 0.00378
O2 0.00287 -0.00149 0.00383
O3 -0.00165 0.00024 0.00171
O4 -0.00082 -0.00229 0.00353
Ti1 0.00060 0.00070 -0.00612
Ti2 -0.00060 -0.00170 -0.00475
Mn1 -0.00275 0.00083 0.00013
Mn2 -0.00029 0.00080 -0.00220
Mn3 -0.08840 -0.00129 -0.00134
Mn4 0.00004 0.00039 0.00105
Se1 -0.00050 -0.00016 -0.00814
Se2 -0.00120 -0.00058 0.00076
Se3 -0.00034 0.00071 0.00146
Se4 0.03995 -0.00076 0.00181
Se5 0.00157 0.00072 0.00388
Se6 0.00250 -0.00113 -0.00612
Se7 0.05137 0.00303 0.00278
Se8 -0.00199 0.00036 0.00400

Mn3 moved by -0.01500 0.00002 -0.00018
O1 0.00078 0.00157 0.00372
O2 -0.00286 -0.00147 0.00349
O3 0.00061 0.00012 0.00170
O4 0.00097 -0.00215 0.00342
Ti1 -0.00006 0.00072 -0.00585
Ti2 0.00121 -0.00158 -0.00469
Mn1 0.00055 0.00079 0.00083
Mn2 0.00018 0.00078 -0.00208
Mn3 0.08799 0.00098 0.00165
Mn4 0.00001 0.00034 0.00103
Se1 -0.00067 -0.00007 -0.00811
Se2 -0.00031 -0.00137 0.00086
Se3 -0.00034 0.00069 0.00145
Se4 -0.03901 -0.00010 0.00010
Se5 0.00204 0.00091 0.00394
Se6 0.00246 -0.00102 -0.00579
Se7 -0.05185 0.00045 0.00037
Se8 -0.00172 0.00040 0.00399

Mn3 moved by -0.00001 0.01499 0.00062
O1 0.00020 -0.00227 0.00272
O2 0.00000 0.00418 0.00137
O3 -0.00048 -0.00743 0.00094
O4 0.00014 -0.00340 0.00132
Ti1 0.00015 0.02100 0.00126
Ti2 0.00042 0.00619 -0.01365
Mn1 -0.00099 0.00918 -0.00030
Mn2 -0.00007 -0.00100 0.00167
Mn3 -0.00151 -0.10554 0.00110
Mn4 0.00008 0.00017 0.00122
Se1 -0.00029 0.00042 -0.00792
Se2 0.00013 -0.00027 -0.00171
Se3 -0.00029 0.00032 0.00093
Se4 -0.00006 0.03479 -0.00252
Se5 0.00147 0.00046 0.00433
Se6 0.00166 -0.00137 -0.00578
Se7 0.00123 0.04413 0.01111
Se8 -0.00181 0.00041 0.00394

Mn3 moved by 0.00001 -0.01499 -0.00062
O1 0.00018 0.00551 0.00480
O2 0.00001 -0.00715 0.00591
O3 -0.00057 0.00782 0.00252
O4 0.00002 -0.00100 0.00562
Ti1 0.00039 -0.01979 -0.01325
Ti2 0.00019 -0.00956 0.00401
Mn1 -0.00119 -0.00759 0.00119
Mn2 -0.00003 0.00259 -0.00600
Mn3 0.00108 0.10573 -0.00065
Mn4 -0.00003 0.00057 0.00086
Se1 -0.00088 -0.00067 -0.00835
Se2 -0.00164 -0.00168 0.00330
Se3 -0.00039 0.00109 0.00199
Se4 0.00099 -0.03526 0.00456
Se5 0.00213 0.00117 0.00351
Se6 0.00331 -0.00077 -0.00613
Se7 -0.00168 -0.04134 -0.00794
Se8 -0.00190 0.00034 0.00406

Mn3 moved by 0.00114 0.00298 0.01466
O1 0.00002 0.00880 0.00405
O2 -0.00004 0.01583 0.04505
O3 -0.00069 0.00329 0.01029
O4 -0.00007 -0.01231 0.00747
Ti1 0.00055 0.00803 -0.02409
Ti2 -0.00005 -0.03948 0.01527
Mn1 -0.00097 0.00291 -0.00028
Mn2 -0.00021 0.00786 0.00744
Mn3 -0.00773 -0.01735 -0.08586
Mn4 -0.00001 -0.00196 0.00363
Se1 0.00017 0.00100 -0.00677
Se2 -0.00166 -0.00312 -0.00160
Se3 -0.00055 0.00069 -0.00003
Se4 0.00374 0.00612 0.01161
Se5 0.00117 0.00184 0.00405
Se6 0.00332 -0.00037 -0.00232
Se7 0.00497 0.01671 0.01467
Se8 -0.00199 0.00150 -0.00255

Mn3 moved by -0.00114 -0.00298 -0.01466
O1 0.00036 -0.00568 0.00342
O2 0.00017 -0.01811 -0.04362
O3 -0.00036 -0.00292 -0.00691
O4 0.00023 0.00805 -0.00062
Ti1 -0.00002 -0.00672 0.01237
Ti2 0.00067 0.03675 -0.02511
Mn1 -0.00121 -0.00129 0.00105
Mn2 0.00010 -0.00637 -0.01191
Mn3 0.00703 0.01572 0.09371
Mn4 0.00006 0.00271 -0.00155
Se1 -0.00133 -0.00124 -0.00945
Se2 0.00014 0.00116 0.00312
Se3 -0.00014 0.00071 0.00293
Se4 -0.00285 -0.00443 -0.00985
Se5 0.00242 -0.00019 0.00377
Se6 0.00165 -0.00174 -0.00952
Se7 -0.00524 -0.01566 -0.01240
Se8 -0.00172 -0.00077 0.01059

Mn4 moved by 0.01500 -0.00002 0.00018
O1 0.00753 0.00169 0.00387
O2 0.00068 -0.00155 0.00355
O3 0.00020 0.00024 0.00177
O4 0.00013 -0.00227 0.00359
Ti1 0.00019 0.00050 -0.00623
Ti2 0.00634 -0.00184 -0.00451
Mn1 -0.00111 0.00070 0.00047
Mn2 -0.00150 0.00087 -0.00225
Mn3 -0.00017 0.00007 0.00089
Mn4 -0.13076 -0.00035 0.00112
Se1 -0.00033 -0.00054 -0.00758
Se2 -0.00081 -0.00047 0.00023
Se3 0.07491 0.00158 0.00223
Se4 0.00048 0.00080 0.00109
Se5 0.00177 0.00095 0.00384
Se6 0.00254 -0.00201 -0.00790
Se7 -0.00026 0.00040 0.00121
Se8 0.04016 0.00124 0.00464

Mn4 moved by -0.01500 0.00002 -0.00018
O1 -0.00714 0.00158 0.00362
O2 -0.00067 -0.00154 0.00338
O3 -0.00125 0.00019 0.00168
O4 0.00003 -0.00217 0.00339
Ti1 0.00035 0.00070 -0.00595
Ti2 -0.00573 -0.00146 -0.00488
Mn1 -0.00108 0.00091 0.00048
Mn2 0.00139 0.00073 -0.00204
Mn3 -0.00020 -0.00005 0.00092
Mn4 0.13091 -0.00014 0.00113
Se1 -0.00086 0.00033 -0.00866
Se2 -0.00068 -0.00148 0.00140
Se3 -0.07557 0.00357 0.00015
Se4 0.00044 0.00073 0.00069
Se5 0.00183 0.00068 0.00399
Se6 0.00237 -0.00015 -0.00401
Se7 -0.00024 0.00038 0.00120
Se8 -0.04390 -0.00283 0.00354

Mn4 moved by -0.00001 0.01499 0.00062
O1 0.00004 0.01397 0.00700
O2 -0.00003 -0.00645 0.00822
O3 -0.00059 0.00631 0.00445
O4 0.00016 -0.00210 -0.00182
Ti1 0.00026 -0.00697 -0.00644
Ti2 0.00042 -0.01276 -0.02586
Mn1 -0.00110 0.00095 0.00017
Mn2 -0.00011 0.01508 0.00175
Mn3 -0.00014 -0.00008 -0.00133
Mn4 -0.00031 -0.12918 0.01931
Se1 -0.00074 0.00363 -0.00743
Se2 0.00017 -0.00172 0.00176
Se3 -0.00130 0.07114 -0.00992
Se4 0.00033 0.00157 0.00184
Se5 0.00175 0.00115 0.00353
Se6 0.00138 -0.00279 -0.00504
Se7 -0.00033 0.00038 0.00172
Se8 0.00011 0.04783 0.00812

Mn4 moved by 0.00001 -0.01499 -0.00062
O1 0.00034 -0.01078 0.00035
O2 0.00004 0.00342 -0.00140
O3 -0.00045 -0.00591 -0.00107
O4 0.00000 -0.00222 0.00852
Ti1 0.00028 0.00811 -0.00534
Ti2 0.00019 0.00979 0.01637
Mn1 -0.00108 0.00062 0.00069
Mn2 0.00001 -0.01340 -0.00594
Mn3 -0.00024 0.00013 0.00319
Mn4 0.00050 0.12956 -0.01673
Se1 -0.00043 -0.00389 -0.00886
Se2 -0.00168 -0.00023 -0.00012
Se3 0.00056 -0.06750 0.01227
Se4 0.00059 -0.00010 -0.00014
Se5 0.00185 0.00046 0.00432
Se6 0.00357 0.00070 -0.00684
Se7 -0.00017 0.00043 0.00068
Se8 -0.00390 -0.04920 0.00004

Mn4 moved by 0.00114 0.00298 0.01466
O1 0.00079 0.00455 0.00889
O2 0.00007 0.00397 0.00218
O3 -0.00043 -0.00148 -0.00312
O4 0.00010 -0.00542 0.00306
Ti1 0.00000 0.01179 0.01347
Ti2 0.00103 -0.02755 0.00473
Mn1 -0.00127 0.00061 0.00198
Mn2 -0.00013 0.00482 -0.00618
Mn3 -0.00020 0.00008 0.00300
Mn4 -0.00959 -0.00576 -0.03643
Se1 -0.00082 0.00395 -0.00987
Se2 0.00254 -0.00331 0.00446
Se3 0.00621 0.00519 0.00776
Se4 0.00035 -0.00099 -0.00317
Se5 0.00171 0.00004 0.00290
Se6 -0.00215 -0.00061 -0.00725
Se7 -0.00021 0.00048 -0.00103
Se8 0.00200 0.00961 0.01465

Mn4 moved by -0.00114 -0.00298 -0.01466
O1 -0.00043 -0.00162 0.00063
O2 -0.00006 -0.00706 0.00480
O3 -0.00062 0.00192 0.00654
O4 0.00006 0.00091 0.00391
Ti1 0.00054 -0.01048 -0.02532
Ti2 -0.00036 0.02404 -0.01443
Mn1 -0.00092 0.00099 -0.00107
Mn2 0.00003 -0.00316 0.00170
Mn3 -0.00018 -0.00003 -0.00120
Mn4 0.00957 0.00753 0.03620
Se1 -0.00035 -0.00429 -0.00632
Se2 -0.00413 0.00142 -0.00291
Se3 -0.00684 -0.00427 -0.00484
Se4 0.00058 0.00248 0.00494
Se5 0.00190 0.00159 0.00495
Se6 0.00725 -0.00155 -0.00467
Se7 -0.00029 0.00032 0.00343
Se8 -0.00579 -0.00874 -0.00632

Se1 moved by 0.01500 -0.00002 0.00018
O1 -0.00009 0.00154 0.00324
O2 0.00006 -0.00091 0.00265
O3 -0.00037 -0.00033 0.00114
O4 0.00011 -0.00191 0.00297
Ti1 0.00019 0.00062 -0.00477
Ti2 0.00023 -0.00179 -0.00398
Mn1 -0.00262 -0.00250 0.00259
Mn2 -0.00006 0.00080 -0.00201
Mn3 -0.00012 0.00029 0.00165
Mn4 0.00030 0.00024 0.00076
Se1 -0.01969 -0.00554 -0.02263
Se2 -0.00508 -0.00129 0.00428
Se3 -0.00053 0.00032 0.00218
Se4 0.00060 0.00095 0.00062
Se5 0.01539 0.00510 0.01426
Se6 0.01160 0.00368 -0.00829
Se7 0.00122 0.00004 0.00057
Se8 -0.00115 0.00070 0.00479

Se1 moved by -0.01500 0.00002 -0.00018
O1 0.00050 0.00168 0.00428
O2 -0.00005 -0.00209 0.00424
O3 -0.00067 0.00072 0.00226
O4 0.00006 -0.00253 0.00398
Ti1 0.00035 0.00069 -0.00723
Ti2 0.00040 -0.00137 -0.00563
Mn1 0.00042 0.00395 -0.00157
Mn2 -0.00004 0.00076 -0.00234
Mn3 -0.00026 -0.00025 0.00021
Mn4 -0.00025 0.00052 0.00128
Se1 0.01822 0.00568 0.00526
Se2 0.00366 -0.00057 -0.00249
Se3 -0.00013 0.00112 0.00073
Se4 0.00032 0.00055 0.00112
Se5 -0.01153 -0.00331 -0.00561
Se6 -0.00674 -0.00637 -0.00356
Se7 -0.00172 0.00076 0.00182
Se8 -0.00255 0.00005 0.00325

Se1 moved by -0.00001 0.01499 0.00062
O1 0.00027 0.00071 0.00290
O2 0.00009 -0.00117 0.00181
O3 -0.00043 -0.00045 0.00118
O4 0.00013 -0.00193 0.00391
Ti1 0.00035 0.00044 -0.00520
Ti2 0.00015 0.00056 -0.00242
Mn1 -0.00035 -0.00564 0.00403
Mn2 -0.00009 -0.00080 -0.00261
Mn3 -0.00025 0.00054 0.00201
Mn4 -0.00042 0.00404 0.00449
Se1 -0.00668 -0.13286 -0.03930
Se2 -0.00340 0.01853 -0.02372
Se3 -0.00033 0.00259 -0.00071
Se4 0.00116 0.00163 0.00242
Se5 0.00626 0.02719 0.05838
Se6 0.00453 0.08799 -0.01202
Se7 -0.00009 -0.00189 -0.00043
Se8 -0.00091 0.00052 0.00531

Se1 moved by 0.00001 -0.01499 -0.00062
O1 0.00012 0.00253 0.00466
O2 -0.00008 -0.00188 0.00514
O3 -0.00061 0.00089 0.00227
O4 0.00002 -0.00253 0.00308
Ti1 0.00020 0.00082 -0.00688
Ti2 0.00046 -0.00373 -0.00727
Mn1 -0.00183 0.00709 -0.00328
Mn2 -0.00002 0.00238 -0.00177
Mn3 -0.00013 -0.00048 -0.00020
Mn4 0.00048 -0.00325 -0.00236
Se1 0.00531 0.12514 0.02506
Se2 0.00187 -0.02024 0.02506
Se3 -0.00037 -0.00115 0.00366
Se4 -0.00022 -0.00015 -0.00057
Se5 -0.00272 -0.02540 -0.05188
Se6 0.00066 -0.08301 -0.00047
Se7 -0.00040 0.00271 0.00289
Se8 -0.00275 0.00024 0.00288

Se1 moved by 0.00114 0.00298 0.01466
O1 -0.00028 0.00087 0.00217
O2 0.00009 -0.00124 0.00215
O3 -0.00044 -0.00026 0.00115
O4 0.00008 -0.00175 0.00279
Ti1 0.00022 0.00117 -0.00418
Ti2 -0.00020 -0.00064 -0.00167
Mn1 -0.00162 -0.01197 0.01815
Mn2 -0.00003 -0.00003 -0.00143
Mn3 -0.00023 0.00028 0.00250
Mn4 0.00051 0.00188 -0.00028
Se1 -0.01367 -0.04638 -0.22435
Se2 0.00098 -0.00197 0.00807
Se3 -0.00073 0.00083 0.00312
Se4 0.00028 0.00150 0.00075
Se5 0.01325 0.04939 0.17450
Se6 0.00155 0.00750 0.00615
Se7 0.00064 -0.00117 0.00149
Se8 -0.00042 0.00199 0.00894

Se1 moved by -0.00114 -0.00298 -0.01466
O1 0.00064 0.00230 0.00526
O2 -0.00008 -0.00175 0.00470
O3 -0.00061 0.00062 0.00222
O4 0.00008 -0.00265 0.00411
Ti1 0.00032 0.00017 -0.00770
Ti2 0.00079 -0.00247 -0.00777
Mn1 -0.00054 0.01375 -0.01765
Mn2 -0.00008 0.00155 -0.00286
Mn3 -0.00015 -0.00027 -0.00065
Mn4 -0.00044 -0.00110 0.00231
Se1 0.01366 0.05055 0.22180
Se2 -0.00257 -0.00004 -0.00669
Se3 0.00001 0.00064 -0.00025
Se4 0.00064 -0.00002 0.00097
Se5 -0.01076 -0.05231 -0.18014
Se6 0.00347 -0.00980 -0.01780
Se7 -0.00115 0.00200 0.00096
Se8 -0.00325 -0.00120 -0.00081

Se2 moved by 0.01500 -0.00002 0.00018
O1 0.00010 0.00126 0.00301
O2 -0.00006 -0.00141 0.00349
O3 -0.00084 0.00025 0.00167
O4 0.00033 -0.00214 0.00307
Ti1 -0.00023 0.00117 -0.00585
Ti2 0.00038 -0.00157 -0.00426
Mn1 0.02505 -0.00104 -0.00127
Mn2 0.00001 0.00066 -0.00192
Mn3 -0.00062 0.00090 -0.00015
Mn4 -0.00008 0.00117 0.00430
Se1 -0.00500 -0.00301 -0.00526
Se2 -0.02906 0.00144 -0.01516
Se3 -0.00037 0.00048 0.00115
Se4 -0.00019 -0.00041 0.00078
Se5 -0.00085 0.00389 0.00203
Se6 0.01318 -0.00261 0.00943
Se7 0.00009 0.00039 0.00133
Se8 -0.00187 0.00057 0.00363

Se2 moved by -0.01500 0.00002 -0.00018
O1 0.00028 0.00198 0.00455
O2 0.00006 -0.00161 0.00343
O3 -0.00022 0.00015 0.00174
O4 -0.00016 -0.00231 0.00393
Ti1 0.00076 0.00006 -0.00618
Ti2 0.00024 -0.00162 -0.00540
Mn1 -0.02719 0.00112 0.00163
Mn2 -0.00011 0.00092 -0.00246
Mn3 0.00024 -0.00090 0.00204
Mn4 0.00015 -0.00043 -0.00231
Se1 0.00374 0.00313 -0.01101
Se2 0.02802 -0.00189 0.01787
Se3 -0.00031 0.00096 0.00178
Se4 0.00103 0.00198 0.00102
Se5 0.00451 -0.00239 0.00568
Se6 -0.00861 0.00026 -0.02184
Se7 -0.00060 0.00043 0.00107
Se8 -0.00183 0.00015 0.00448

Se2 moved by -0.00001 0.01499 0.00062
O1 0.00017 0.00176 0.00382
O2 -0.00006 -0.00159 0.00397
O3 -0.00041 0.00032 0.00169
O4 0.00017 -0.00249 0.00316
Ti1 0.00024 0.00099 -0.00635
Ti2 0.00034 -0.00211 -0.00498
Mn1 0.00113 0.02677 0.00987
Mn2 -0.00003 0.00117 -0.00203
Mn3 0.00024 0.00069 -0.00156
Mn4 0.00053 -0.00024 -0.00116
Se1 -0.00074 0.01819 -0.01250
Se2 -0.00001 -0.08372 0.02089
Se3 -0.00068 0.00244 0.00084
Se4 -0.00035 0.00131 0.00088
Se5 0.00032 0.02297 -0.01159
Se6 0.00111 0.01362 -0.01056
Se7 -0.00029 -0.00032 0.00066
Se8 -0.00171 0.00021 0.00497

Se2 moved by 0.00001 -0.01499 -0.00062
O1 0.00021 0.00143 0.00369
O2 0.00007 -0.00143 0.00295
O3 -0.00063 0.00004 0.00171
O4 -0.00001 -0.00195 0.00379
Ti1 0.00029 0.00039 -0.00566
Ti2 0.00027 -0.00102 -0.00465
Mn1 -0.00338 -0.02619 -0.00959
Mn2 -0.00008 0.00038 -0.00231
Mn3 -0.00061 -0.00072 0.00337
Mn4 -0.00047 0.00099 0.00320
Se1 -0.00047 -0.01895 -0.00361
Se2 -0.00131 0.08313 -0.01781
Se3 -0.00001 -0.00103 0.00206
Se4 0.00123 0.00009 0.00089
Se5 0.00331 -0.02172 0.01967
Se6 0.00378 -0.01509 -0.00248
Se7 -0.00021 0.00112 0.00175
Se8 -0.00200 0.00052 0.00305

Se2 moved by 0.00114 0.00298 0.01466
O1 0.00017 0.00195 0.00465
O2 -0.00011 -0.00143 0.00418
O3 -0.00077 0.00006 0.00193
O4 0.00031 -0.00316 0.00451
Ti1 -0.00018 0.00181 -0.00693
Ti2 0.00048 -0.00176 -0.00562
Mn1 0.00205 0.00739 0.00127
Mn2 0.00006 0.00089 -0.00267
Mn3 -0.00017 -0.00203 -0.00150
Mn4 -0.00047 0.00106 0.00435
Se1 0.00218 -0.02077 0.00345
Se2 -0.01735 0.01029 -0.18546
Se3 0.00009 -0.00007 0.00155
Se4 -0.00202 -0.00287 0.01672
Se5 0.00000 0.02193 -0.00308
Se6 0.01803 -0.01430 0.15595
Se7 -0.00038 0.00061 0.00199
Se8 -0.00195 0.00040 0.00477

Se2 moved by -0.00114 -0.00298 -0.01466
O1 0.00022 0.00132 0.00294
O2 0.00012 -0.00164 0.00278
O3 -0.00026 0.00041 0.00153
O4 -0.00017 -0.00126 0.00254
Ti1 0.00074 -0.00077 -0.00520
Ti2 0.00013 -0.00145 -0.00409
Mn1 -0.00440 -0.00665 -0.00059
Mn2 -0.00016 0.00071 -0.00174
Mn3 -0.00021 0.00226 0.00335
Mn4 0.00055 -0.00034 -0.00238
Se1 -0.00329 0.02056 -0.01917
Se2 0.01439 -0.00937 0.17562
Se3 -0.00076 0.00149 0.00140
Se4 0.00310 0.00444 -0.01506
Se5 0.00356 -0.01992 0.01052
Se6 -0.01173 0.00974 -0.15621
Se7 -0.00012 0.00018 0.00039
Se8 -0.00174 0.00030 0.00338

Se3 moved by 0.01500 -0.00002 0.00018
O1 0.00340 0.00162 0.00406
O2 -0.00002 -0.00158 0.00372
O3 -0.00055 0.00022 0.00187
O4 0.00590 -0.00241 0.00407
Ti1 0.00115 0.00071 -0.00654
Ti2 0.00045 -0.00138 -0.00517
Mn1 -0.00109 0.00075 0.00019
Mn2 0.00098 0.00035 -0.00268
Mn3 -0.00018 0.00007 0.00067
Mn4 0.07525 -0.00271 0.00241
Se1 -0.00077 -0.00011 -0.00846
Se2 -0.00080 -0.00134 0.00133
Se3 -0.08368 0.00503 -0.00144
Se4 0.00045 0.00078 0.00112
Se5 0.00187 0.00128 0.00460
Se6 0.00317 -0.00202 -0.00521
Se7 -0.00026 0.00040 0.00138
Se8 -0.00530 0.00036 0.00411

Se3 moved by -0.01500 0.00002 -0.00018
O1 -0.00302 0.00162 0.00356
O2 0.00003 -0.00142 0.00326
O3 -0.00049 0.00021 0.00155
O4 -0.00574 -0.00202 0.00300
Ti1 -0.00061 0.00055 -0.00550
Ti2 0.00017 -0.00191 -0.00455
Mn1 -0.00110 0.00085 0.00077
Mn2 -0.00109 0.00113 -0.00188
Mn3 -0.00019 -0.00004 0.00115
Mn4 -0.07523 -0.00041 0.00019
Se1 -0.00040 -0.00011 -0.00777
Se2 -0.00071 -0.00061 0.00030
Se3 0.08300 0.00040 0.00381
Se4 0.00047 0.00074 0.00065
Se5 0.00173 0.00035 0.00322
Se6 0.00181 -0.00013 -0.00672
Se7 -0.00024 0.00039 0.00101
Se8 0.00159 0.00041 0.00400

Se3 moved by -0.00001 0.01499 0.00062
O1 0.00021 0.00394 -0.00131
O2 0.00000 -0.00017 0.00298
O3 -0.00051 -0.00172 0.00080
O4 -0.00009 -0.00686 0.01403
Ti1 0.00031 0.00712 -0.00950
Ti2 0.00030 -0.00591 -0.00160
Mn1 -0.00110 0.00105 0.00049
Mn2 -0.00052 0.01202 0.02060
Mn3 -0.00018 -0.00038 0.00095
Mn4 -0.00076 0.06841 -0.00762
Se1 -0.00097 0.00169 -0.00834
Se2 -0.00100 0.00079 -0.00032
Se3 0.00197 -0.10897 -0.01545
Se4 0.00041 0.00144 0.00189
Se5 0.00174 0.00088 0.00378
Se6 0.00238 0.00129 -0.00466
Se7 -0.00026 -0.00006 0.00142
Se8 -0.00195 0.02545 0.00189

Se3 moved by 0.00001 -0.01499 -0.00062
O1 0.00018 -0.00074 0.00873
O2 0.00001 -0.00285 0.00384
O3 -0.00053 0.00211 0.00253
O4 0.00025 0.00249 -0.00730
Ti1 0.00023 -0.00590 -0.00222
Ti2 0.00031 0.00273 -0.00791
Mn1 -0.00109 0.00054 0.00044
Mn2 0.00039 -0.01006 -0.02383
Mn3 -0.00020 0.00043 0.00093
Mn4 0.00086 -0.07005 0.01022
Se1 -0.00024 -0.00189 -0.00800
Se2 -0.00052 -0.00272 0.00193
Se3 -0.00263 0.11248 0.01700
Se4 0.00051 0.00001 -0.00021
Se5 0.00185 0.00073 0.00404
Se6 0.00258 -0.00340 -0.00731
Se7 -0.00024 0.00088 0.00095
Se8 -0.00175 -0.02480 0.00619

Se3 moved by 0.00114 0.00298 0.01466
O1 0.00043 -0.00267 0.00728
O2 0.00000 -0.00351 0.00413
O3 -0.00055 -0.00263 0.00517
O4 0.00049 -0.00621 0.02088
Ti1 0.00052 0.00623 -0.01701
Ti2 0.00032 0.00883 -0.00623
Mn1 -0.00105 0.00093 -0.00096
Mn2 -0.00070 0.02492 0.04083
Mn3 -0.00016 -0.00052 -0.00047
Mn4 0.00649 0.00323 0.00775
Se1 -0.00001 -0.00196 -0.00612
Se2 -0.00112 -0.00125 0.00085
Se3 -0.00805 -0.03568 -0.06249
Se4 0.00055 0.00235 0.00390
Se5 0.00178 0.00243 0.00467
Se6 0.00330 -0.00068 -0.00269
Se7 -0.00028 -0.00028 0.00276
Se8 -0.00198 0.00648 -0.00220

Se3 moved by -0.00114 -0.00298 -0.01466
O1 -0.00003 0.00587 0.00024
O2 0.00001 0.00040 0.00276
O3 -0.00049 0.00302 -0.00172
O4 -0.00031 0.00188 -0.01387
Ti1 0.00002 -0.00501 0.00513
Ti2 0.00030 -0.01191 -0.00340
Mn1 -0.00113 0.00067 0.00188
Mn2 0.00050 -0.02138 -0.04264
Mn3 -0.00021 0.00055 0.00231
Mn4 -0.00647 -0.00195 -0.00573
Se1 -0.00119 0.00173 -0.01013
Se2 -0.00040 -0.00069 0.00077
Se3 0.00750 0.03464 0.06275
Se4 0.00037 -0.00086 -0.00217
Se5 0.00182 -0.00082 0.00316
Se6 0.00165 -0.00148 -0.00927
Se7 -0.00022 0.00108 -0.00037
Se8 -0.00173 -0.00575 0.01032

Se4 moved by 0.01500 -0.00002 0.00018
O1 0.00151 0.00191 0.00392
O2 0.00205 -0.00149 0.00346
O3 0.00851 -0.00003 0.00165
O4 -0.00175 -0.00225 0.00344
Ti1 0.00263 0.00061 -0.00565
Ti2 -0.00047 -0.00171 -0.00477
Mn1 0.00198 0.00158 0.00048
Mn2 -0.00031 0.00086 -0.00214
Mn3 0.03929 0.00052 0.00134
Mn4 0.00006 0.00025 0.00087
Se1 -0.00045 0.00062 -0.00848
Se2 -0.00133 -0.00169 -0.00143
Se3 -0.00034 0.00066 0.00160
Se4 -0.05148 -0.00023 0.00021
Se5 0.00186 0.00064 0.00377
Se6 0.00530 -0.00138 -0.00379
Se7 -0.00553 0.00067 0.00119
Se8 -0.00154 0.00047 0.00435

Se4 moved by -0.01500 0.00002 -0.00018
O1 -0.00113 0.00149 0.00367
O2 -0.00204 -0.00148 0.00335
O3 -0.00955 0.00009 0.00140
O4 0.00191 -0.00220 0.00357
Ti1 -0.00210 0.00094 -0.00576
Ti2 0.00108 -0.00141 -0.00473
Mn1 -0.00418 0.00008 0.00039
Mn2 0.00021 0.00071 -0.00216
Mn3 -0.03969 0.00173 0.00026
Mn4 0.00000 0.00047 0.00116
Se1 -0.00073 -0.00082 -0.00779
Se2 -0.00016 -0.00029 0.00303
Se3 -0.00033 0.00075 0.00134
Se4 0.05244 -0.00082 0.00135
Se5 0.00174 0.00098 0.00405
Se6 -0.00036 -0.00078 -0.00798
Se7 0.00503 0.00026 0.00120
Se8 -0.00217 0.00029 0.00368

Se4 moved by -0.00001 0.01499 0.00062
O1 0.00011 0.01155 0.01154
O2 0.00019 0.00657 -0.00586
O3 -0.00066 0.01054 0.00951
O4 -0.00014 -0.01323 0.00629
Ti1 0.00000 0.02256 0.01995
Ti2 0.00041 -0.01463 -0.00875
Mn1 0.00022 0.01138 -0.00894
Mn2 -0.00003 0.00323 -0.00458
Mn3 -0.00046 0.03589 -0.00044
Mn4 0.00009 0.00134 -0.00110
Se1 -0.00040 0.00077 -0.00755
Se2 -0.00192 -0.00020 -0.00237
Se3 -0.00033 0.00139 0.00308
Se4 0.00088 -0.10289 -0.01758
Se5 0.00159 0.00019 0.00373
Se6 0.00253 -0.00420 -0.00430
Se7 -0.00029 0.03025 0.00062
Se8 -0.00182 -0.00053 0.00677

Se4 moved by 0.00001 -0.01499 -0.00062
O1 0.00027 -0.00829 -0.00401
O2 -0.00018 -0.00960 0.01276
O3 -0.00038 -0.01019 -0.00616
O4 0.00030 0.00897 0.00072
Ti1 0.00056 -0.02222 -0.03354
Ti2 0.00020 0.01155 -0.00083
Mn1 -0.00248 -0.01034 0.01068
Mn2 -0.00008 -0.00168 0.00022
Mn3 0.00006 -0.03397 0.00204
Mn4 -0.00004 -0.00059 0.00318
Se1 -0.00077 -0.00107 -0.00869
Se2 0.00041 -0.00169 0.00389
Se3 -0.00036 0.00001 -0.00017
Se4 0.00012 0.10402 0.02049
Se5 0.00202 0.00142 0.00411
Se6 0.00244 0.00206 -0.00765
Se7 -0.00022 -0.02967 0.00172
Se8 -0.00189 0.00128 0.00126

Se4 moved by 0.00114 0.00298 0.01466
O1 0.00024 0.01607 0.01614
O2 0.00015 -0.00488 0.00459
O3 0.00038 0.01270 0.00648
O4 -0.00042 -0.00619 0.02538
Ti1 -0.00014 0.01773 0.04919
Ti2 0.00045 -0.01062 -0.01159
Mn1 -0.00181 -0.01060 0.01203
Mn2 0.00005 0.00348 -0.00883
Mn3 0.00349 0.00300 0.01205
Mn4 0.00029 0.00167 -0.00364
Se1 -0.00077 0.00158 -0.00840
Se2 -0.00132 -0.00151 0.01601
Se3 -0.00015 0.00173 0.00458
Se4 -0.00270 -0.03157 -0.12086
Se5 0.00177 0.00135 0.00293
Se6 0.00265 -0.00202 -0.00103
Se7 -0.00055 0.00890 -0.00508
Se8 -0.00163 -0.00082 0.01008

Se4 moved by -0.00114 -0.00298 -0.01466
O1 0.00014 -0.01311 -0.00889
O2 -0.00015 0.00180 0.00243
O3 -0.00145 -0.01251 -0.00314
O4 0.00059 0.00202 -0.01918
Ti1 0.00081 -0.01908 -0.06444
Ti2 0.00016 0.00767 0.00204
Mn1 -0.00042 0.01150 -0.01081
Mn2 -0.00015 -0.00197 0.00453
Mn3 -0.00381 -0.00302 -0.01028
Mn4 -0.00023 -0.00096 0.00576
Se1 -0.00040 -0.00183 -0.00781
Se2 -0.00017 -0.00038 -0.01420
Se3 -0.00054 -0.00034 -0.00170
Se4 0.00344 0.03664 0.12606
Se5 0.00185 0.00025 0.00489
Se6 0.00234 -0.00016 -0.01066
Se7 0.00005 -0.00812 0.00752
Se8 -0.00207 0.00159 -0.00209

Se5 moved by 0.01500 -0.00002 0.00018
O1 0.00035 0.00157 0.00362
O2 -0.00004 -0.00172 0.00368
O3 -0.00085 0.00041 0.00183
O4 0.00004 -0.00212 0.00342
Ti1 0.00026 0.00043 -0.00609
Ti2 0.00036 -0.00146 -0.00466
Mn1 0.02204 0.00397 -0.00248
Mn2 -0.00006 0.00079 -0.00206
Mn3 -0.00041 -0.00028 0.00038
Mn4 0.00000 0.00033 0.00095
Se1 0.01272 0.00450 0.00384
Se2 -0.00344 -0.00258 -0.00063
Se3 -0.00026 0.00065 0.00145
Se4 0.00051 0.00053 0.00088
Se5 -0.02732 -0.00729 -0.00790
Se6 -0.00203 0.00057 -0.00281
Se7 -0.00021 0.00115 0.00170
Se8 -0.00168 0.00056 0.00491

Se5 moved by -0.01500 0.00002 -0.00018
O1 0.00003 0.00164 0.00391
O2 0.00005 -0.00130 0.00322
O3 -0.00020 -0.00001 0.00159
O4 0.00011 -0.00233 0.00355
Ti1 0.00028 0.00089 -0.00593
Ti2 0.00026 -0.00170 -0.00498
Mn1 -0.02417 -0.00110 0.00266
Mn2 -0.00005 0.00077 -0.00230
Mn3 0.00004 0.00033 0.00150
Mn4 0.00006 0.00043 0.00114
Se1 -0.01414 -0.00471 -0.02082
Se2 0.00195 0.00074 0.00215
Se3 -0.00042 0.00077 0.00147
Se4 0.00040 0.00095 0.00091
Se5 0.03121 0.00793 0.01722
Se6 0.00691 -0.00310 -0.00910
Se7 -0.00031 -0.00040 0.00072
Se8 -0.00203 0.00019 0.00314

Se5 moved by -0.00001 0.01499 0.00062
O1 0.00015 0.00131 0.00398
O2 0.00002 -0.00111 0.00360
O3 -0.00055 -0.00021 0.00158
O4 0.00013 -0.00229 0.00378
Ti1 0.00023 0.00101 -0.00569
Ti2 0.00032 -0.00134 -0.00530
Mn1 -0.00076 0.02383 -0.01250
Mn2 -0.00003 0.00047 -0.00230
Mn3 -0.00030 -0.00036 0.00206
Mn4 0.00017 0.00075 0.00010
Se1 0.00347 0.02593 0.04593
Se2 0.00215 0.02022 0.01742
Se3 0.00012 0.00072 0.00312
Se4 0.00028 0.00010 0.00155
Se5 -0.00575 -0.09264 -0.06040
Se6 0.00206 0.02174 -0.00551
Se7 0.00009 0.00165 0.00429
Se8 -0.00183 0.00021 0.00430

Se5 moved by 0.00001 -0.01499 -0.00062
O1 0.00023 0.00189 0.00354
O2 -0.00001 -0.00190 0.00330
O3 -0.00049 0.00060 0.00182
O4 0.00003 -0.00214 0.00318
Ti1 0.00031 0.00027 -0.00633
Ti2 0.00029 -0.00180 -0.00430
Mn1 -0.00141 -0.02176 0.01279
Mn2 -0.00008 0.00108 -0.00206
Mn3 -0.00008 0.00042 -0.00021
Mn4 -0.00011 0.00002 0.00194
Se1 -0.00454 -0.02677 -0.06148
Se2 -0.00366 -0.02182 -0.01580
Se3 -0.00082 0.00072 -0.00019
Se4 0.00065 0.00140 0.00021
Se5 0.00922 0.09324 0.06788
Se6 0.00295 -0.02321 -0.00607
Se7 -0.00060 -0.00077 -0.00190
Se8 -0.00189 0.00053 0.00371

Se5 moved by 0.00114 0.00298 0.01466
O1 0.00037 0.00160 0.00472
O2 -0.00007 -0.00144 0.00432
O3 -0.00075 0.00016 0.00172
O4 0.00008 -0.00270 0.00404
Ti1 0.00027 0.00134 -0.00677
Ti2 0.00052 -0.00167 -0.00648
Mn1 0.00034 0.00473 -0.00271
Mn2 -0.00004 0.00089 -0.00248
Mn3 -0.00025 0.00026 0.00113
Mn4 -0.00001 0.00009 -0.00010
Se1 0.00952 0.05458 0.17573
Se2 -0.00217 -0.01212 0.00040
Se3 0.00042 0.00057 0.00249
Se4 0.00031 0.00045 0.00007
Se5 -0.01260 -0.07545 -0.19774
Se6 0.00634 0.02233 0.00299
Se7 -0.00097 0.00450 0.01197
Se8 -0.00131 0.00188 0.00674

Se5 moved by -0.00114 -0.00298 -0.01466
O1 0.00001 0.00161 0.00283
O2 0.00009 -0.00157 0.00263
O3 -0.00028 0.00022 0.00173
O4 0.00008 -0.00177 0.00294
Ti1 0.00028 0.00009 -0.00526
Ti2 0.00009 -0.00150 -0.00321
Mn1 -0.00259 -0.00283 0.00330
Mn2 -0.00007 0.00068 -0.00189
Mn3 -0.00012 -0.00032 0.00065
Mn4 0.00007 0.00065 0.00215
Se1 -0.00966 -0.04995 -0.17870
Se2 0.00059 0.00977 0.00110
Se3 -0.00111 0.00089 0.00039
Se4 0.00062 0.00103 0.00168
Se5 0.01512 0.07221 0.19233
Se6 -0.00128 -0.02433 -0.01445
Se7 0.00052 -0.00377 -0.00955
Se8 -0.00239 -0.00111 0.00136

Se6 moved by 0.01500 -0.00002 0.00018
O1 0.00032 0.00128 0.00415
O2 0.00010 -0.00134 0.00297
O3 -0.00034 -0.00043 0.00144
O4 -0.00011 -0.00205 0.00331
Ti1 0.00052 0.00100 -0.00552
Ti2 0.00025 -0.00058 -0.00466
Mn1 -0.00243 0.00530 0.00146
Mn2 -0.00004 0.00041 -0.00207
Mn3 -0.00018 -0.00086 0.00201
Mn4 0.00020 -0.00051 -0.00364
Se1 0.00858 0.00194 -0.01009
Se2 0.01036 -0.00303 0.01782
Se3 0.00035 0.00059 0.00232
Se4 0.00331 0.00082 0.00086
Se5 -0.00265 0.00011 0.00846
Se6 -0.01735 -0.00242 -0.02426
Se7 -0.00002 0.00035 0.00099
Se8 -0.00090 -0.00059 0.00448

Se6 moved by -0.01500 0.00002 -0.00018
O1 0.00008 0.00192 0.00338
O2 -0.00009 -0.00167 0.00394
O3 -0.00070 0.00082 0.00197
O4 0.00027 -0.00239 0.00365
Ti1 0.00002 0.00031 -0.00650
Ti2 0.00038 -0.00258 -0.00497
Mn1 0.00022 -0.00354 -0.00051
Mn2 -0.00006 0.00115 -0.00229
Mn3 -0.00020 0.00087 -0.00013
Mn4 -0.00003 0.00127 0.00567
Se1 -0.00974 -0.00169 -0.00622
Se2 -0.01141 0.00113 -0.01553
Se3 -0.00101 0.00084 0.00061
Se4 -0.00239 0.00067 0.00090
Se5 0.00634 0.00144 -0.00044
Se6 0.02157 -0.00033 0.01150
Se7 -0.00048 0.00045 0.00140
Se8 -0.00277 0.00131 0.00360

Se6 moved by -0.00001 0.01499 0.00062
O1 0.00018 0.00239 0.00440
O2 -0.00002 -0.00249 0.00448
O3 -0.00065 0.00112 0.00231
O4 -0.00007 -0.00239 0.00379
Ti1 0.00025 0.00014 -0.00752
Ti2 0.00032 -0.00254 -0.00634
Mn1 -0.00185 0.00063 0.00070
Mn2 -0.00008 0.00173 -0.00236
Mn3 -0.00026 -0.00032 0.00183
Mn4 -0.00099 -0.00139 0.00192
Se1 0.00439 0.08197 -0.01620
Se2 -0.00141 0.01344 -0.00750
Se3 -0.00127 0.00311 0.00156
Se4 0.00024 -0.00230 0.00079
Se5 0.00358 0.02229 0.02343
Se6 0.00067 -0.11931 -0.00926
Se7 -0.00060 0.00166 0.00105
Se8 -0.00244 0.00225 0.00294

Se6 moved by 0.00001 -0.01499 -0.00062
O1 0.00021 0.00085 0.00314
O2 0.00002 -0.00052 0.00248
O3 -0.00039 -0.00071 0.00113
O4 0.00023 -0.00208 0.00319
Ti1 0.00029 0.00118 -0.00454
Ti2 0.00030 -0.00069 -0.00335
Mn1 -0.00032 0.00109 0.00007
Mn2 -0.00002 -0.00014 -0.00201
Mn3 -0.00012 0.00033 -0.00001
Mn4 0.00105 0.00210 0.00018
Se1 -0.00591 -0.08925 0.00071
Se2 -0.00007 -0.01565 0.00972
Se3 0.00056 -0.00167 0.00130
Se4 0.00068 0.00382 0.00101
Se5 0.00004 -0.02107 -0.01591
Se6 0.00453 0.12481 -0.00380
Se7 0.00012 -0.00084 0.00145
Se8 -0.00123 -0.00157 0.00526

Se6 moved by 0.00114 0.00298 0.01466
O1 0.00008 0.00170 0.00425
O2 0.00013 -0.00185 0.00338
O3 -0.00047 0.00068 0.00178
O4 -0.00016 -0.00180 0.00395
Ti1 0.00053 -0.00152 -0.00664
Ti2 -0.00007 -0.00164 -0.00480
Mn1 -0.00155 0.01347 0.01315
Mn2 -0.00024 0.00078 -0.00245
Mn3 -0.00040 -0.00007 0.00476
Mn4 -0.00206 0.00089 -0.00047
Se1 -0.00131 0.01098 0.00340
Se2 0.01252 -0.00766 0.15022
Se3 0.00023 0.00239 0.00454
Se4 0.00260 0.00159 0.00518
Se5 0.00472 0.00493 0.01643
Se6 -0.01352 -0.02045 -0.20624
Se7 -0.00042 0.00069 0.00000
Se8 -0.00062 -0.00311 0.00958

Se6 moved by -0.00114 -0.00298 -0.01466
O1 0.00030 0.00151 0.00327
O2 -0.00011 -0.00118 0.00352
O3 -0.00057 -0.00028 0.00162
O4 0.00031 -0.00262 0.00300
Ti1 0.00001 0.00277 -0.00536
Ti2 0.00067 -0.00151 -0.00482
Mn1 -0.00061 -0.01209 -0.01256
Mn2 0.00012 0.00078 -0.00189
Mn3 0.00003 0.00014 -0.00292
Mn4 0.00205 -0.00013 0.00254
Se1 0.00016 -0.01106 -0.01955
Se2 -0.01550 0.00755 -0.16027
Se3 -0.00091 -0.00087 -0.00159
Se4 -0.00170 -0.00010 -0.00341
Se5 -0.00119 -0.00345 -0.00893
Se6 0.02006 0.01671 0.20637
Se7 -0.00008 0.00011 0.00239
Se8 -0.00304 0.00371 -0.00139

Se7 moved by 0.01500 -0.00002 0.00018
O1 -0.00010 0.00167 0.00373
O2 0.00374 -0.00151 0.00335
O3 0.01363 0.00033 0.00177
O4 0.00169 -0.00233 0.00349
Ti1 -0.00038 0.00065 -0.00611
Ti2 -0.00031 -0.00175 -0.00474
Mn1 0.00146 -0.00072 -0.00066
Mn2 0.00010 0.00084 -0.00213
Mn3 0.05141 0.00017 0.00159
Mn4 0.00001 0.00029 0.00106
Se1 0.00087 0.00000 -0.00732
Se2 -0.00041 -0.00101 0.00067
Se3 -0.00035 0.00070 0.00146
Se4 -0.00482 0.00056 0.00087
Se5 0.00187 0.00123 0.00319
Se6 0.00271 -0.00144 -0.00609
Se7 -0.06927 0.00180 0.00177
Se8 -0.00189 0.00052 0.00414

Se7 moved by -0.01500 0.00002 -0.00018
O1 0.00049 0.00151 0.00380
O2 -0.00373 -0.00154 0.00342
O3 -0.01467 0.00019 0.00141
O4 -0.00153 -0.00223 0.00350
Ti1 0.00092 0.00095 -0.00589
Ti2 0.00092 -0.00143 -0.00485
Mn1 -0.00364 0.00220 0.00147
Mn2 -0.00021 0.00072 -0.00219
Mn3 -0.05182 -0.00283 -0.00047
Mn4 0.00004 0.00044 0.00100
Se1 -0.00205 -0.00022 -0.00889
Se2 -0.00111 -0.00093 0.00096
Se3 -0.00033 0.00070 0.00147
Se4 0.00574 0.00075 0.00080
Se5 0.00174 0.00041 0.00465
Se6 0.00225 -0.00072 -0.00583
Se7 0.06879 0.00176 0.00175
Se8 -0.00182 0.00026 0.00389

Se7 moved by -0.00001 0.01499 0.00062
O1 0.00023 -0.00106 0.00386
O2 -0.00019 -0.00043 0.01441
O3 -0.00055 0.00140 -0.00985
O4 0.00012 0.01051 -0.00349
Ti1 0.00039 -0.00778 -0.00169
Ti2 0.00036 0.00758 -0.00597
Mn1 -0.00326 0.01680 0.01983
Mn2 -0.00006 -0.00165 -0.00102
Mn3 0.00105 0.04180 0.00888
Mn4 0.00004 0.00039 0.00101
Se1 -0.00096 -0.00245 -0.00924
Se2 -0.00077 -0.00173 0.00124
Se3 -0.00032 0.00027 0.00093
Se4 0.00069 0.03071 0.00318
Se5 0.00255 0.00195 0.00826
Se6 0.00242 0.00019 -0.00596
Se7 0.00010 -0.09725 -0.02828
Se8 -0.00184 0.00075 0.00393

Se7 moved by 0.00001 -0.01499 -0.00062
O1 0.00015 0.00422 0.00382
O2 0.00021 -0.00253 -0.00743
O3 -0.00051 -0.00115 0.01324
O4 0.00004 -0.01480 0.01045
Ti1 0.00016 0.00944 -0.01081
Ti2 0.00026 -0.01073 -0.00388
Mn1 0.00097 -0.01453 -0.01768
Mn2 -0.00005 0.00319 -0.00337
Mn3 -0.00147 -0.04377 -0.00775
Mn4 0.00002 0.00039 0.00103
Se1 -0.00020 0.00220 -0.00703
Se2 -0.00074 -0.00022 0.00042
Se3 -0.00036 0.00115 0.00201
Se4 0.00023 -0.02898 -0.00152
Se5 0.00106 -0.00037 -0.00051
Se6 0.00254 -0.00230 -0.00595
Se7 -0.00045 0.09880 0.03087
Se8 -0.00188 -0.00003 0.00413

Se7 moved by 0.00114 0.00298 0.01466
O1 0.00015 -0.00128 0.01300
O2 0.00021 0.00158 0.01788
O3 0.00074 -0.00798 0.00842
O4 0.00021 -0.00841 0.00852
Ti1 0.00008 0.01058 0.00175
Ti2 0.00038 0.00293 -0.01386
Mn1 -0.00357 0.02389 0.02816
Mn2 0.00002 -0.00005 -0.00508
Mn3 0.00494 0.01725 0.01425
Mn4 0.00006 0.00098 -0.00130
Se1 -0.00116 -0.00221 -0.00759
Se2 -0.00062 -0.00170 0.00179
Se3 -0.00018 0.00079 0.00285
Se4 0.00017 0.00643 -0.00482
Se5 0.00233 0.00367 0.01489
Se6 0.00230 -0.00099 -0.00710
Se7 -0.00442 -0.04566 -0.07908
Se8 -0.00167 0.00018 0.00735

Se7 moved by -0.00114 -0.00298 -0.01466
O1 0.00024 0.00456 -0.00570
O2 -0.00022 -0.00472 -0.01118
O3 -0.00184 0.00847 -0.00494
O4 -0.00006 0.00391 -0.00156
Ti1 0.00048 -0.00881 -0.01402
Ti2 0.00023 -0.00614 0.00412
Mn1 0.00118 -0.02060 -0.02570
Mn2 -0.00012 0.00162 0.00070
Mn3 -0.00554 -0.01749 -0.01231
Mn4 -0.00001 -0.00021 0.00338
Se1 0.00000 0.00196 -0.00855
Se2 -0.00089 -0.00026 -0.00015
Se3 -0.00051 0.00063 0.00007
Se4 0.00075 -0.00488 0.00662
Se5 0.00130 -0.00203 -0.00695
Se6 0.00266 -0.00114 -0.00481
Se7 0.00436 0.04459 0.08030
Se8 -0.00204 0.00054 0.00071

Se8 moved by 0.01500 -0.00002 0.00018
O1 0.01854 0.00172 0.00414
O2 -0.00373 -0.00168 0.00365
O3 0.00209 0.00053 0.00193
O4 0.00131 -0.00235 0.00363
Ti1 0.00090 0.00056 -0.00634
Ti2 0.00240 -0.00215 -0.00542
Mn1 -0.00111 0.00079 0.00038
Mn2 0.00275 0.00127 -0.00233
Mn3 -0.00032 0.00006 0.00071
Mn4 0.04208 0.00361 0.00140
Se1 0.00013 0.00077 -0.00686
Se2 -0.00077 -0.00081 0.00068
Se3 -0.00379 0.00051 0.00158
Se4 0.00077 0.00082 0.00114
Se5 0.00198 0.00082 0.00447
Se6 0.00341 -0.00176 -0.00459
Se7 -0.00029 0.00040 0.00142
Se8 -0.06637 -0.00311 0.00042

Se8 moved by -0.01500 0.00002 -0.00018
O1 -0.01816 0.00172 0.00370
O2 0.00374 -0.00128 0.00313
O3 -0.00313 -0.00028 0.00145
O4 -0.00115 -0.00214 0.00341
Ti1 -0.00037 0.00077 -0.00574
Ti2 -0.00174 -0.00099 -0.00460
Mn1 -0.00108 0.00081 0.00058
Mn2 -0.00285 0.00035 -0.00220
Mn3 -0.00006 -0.00004 0.00115
Mn4 -0.04199 -0.00039 0.00058
Se1 -0.00125 -0.00100 -0.00940
Se2 -0.00073 -0.00114 0.00094
Se3 0.00311 0.00085 0.00139
Se4 0.00015 0.00070 0.00061
Se5 0.00162 0.00081 0.00334
Se6 0.00157 -0.00041 -0.00734
Se7 -0.00021 0.00038 0.00096
Se8 0.06251 0.00125 0.00804

Se8 moved by -0.00001 0.01499 0.00062
O1 0.00027 0.00288 0.01500
O2 0.00005 -0.01168 -0.00588
O3 -0.00044 0.00240 0.00113
O4 0.00015 0.00419 -0.00117
Ti1 0.00021 -0.00433 -0.00189
Ti2 -0.00026 0.02669 0.02513
Mn1 -0.00113 0.00115 0.00009
Mn2 0.00039 0.01220 -0.01341
Mn3 -0.00022 0.00002 0.00183
Mn4 0.00217 0.05009 0.00077
Se1 -0.00026 -0.00003 -0.00635
Se2 -0.00057 -0.00108 0.00090
Se3 -0.00033 0.02572 0.00231
Se4 0.00058 -0.00003 0.00001
Se5 0.00200 0.00059 0.00558
Se6 0.00159 0.00095 -0.00954
Se7 -0.00011 0.00080 0.00105
Se8 -0.00411 -0.11051 -0.01554

Se8 moved by 0.00001 -0.01499 -0.00062
O1 0.00012 0.00012 -0.00769
O2 -0.00003 0.00865 0.01255
O3 -0.00061 -0.00216 0.00215
O4 0.00001 -0.00862 0.00804
Ti1 0.00032 0.00569 -0.00981
Ti2 0.00086 -0.02966 -0.03375
Mn1 -0.00105 0.00041 0.00079
Mn2 -0.00052 -0.01161 0.01015
Mn3 -0.00016 0.00003 0.00006
Mn4 -0.00202 -0.04730 0.00125
Se1 -0.00092 -0.00026 -0.00992
Se2 -0.00095 -0.00084 0.00072
Se3 -0.00035 -0.02428 0.00050
Se4 0.00035 0.00148 0.00167
Se5 0.00160 0.00103 0.00223
Se6 0.00337 -0.00306 -0.00234
Se7 -0.00039 0.00001 0.00132
Se8 0.00035 0.11037 0.02209

Se8 moved by 0.00114 0.00298 0.01466
O1 0.00238 0.01903 0.02140
O2 -0.00069 -0.01508 0.02514
O3 -0.00018 0.01735 0.01069
O4 0.00021 -0.00247 0.00268
Ti1 0.00054 -0.00719 -0.01829
Ti2 -0.00063 0.01021 0.06020
Mn1 -0.00097 0.00109 -0.00178
Mn2 0.00008 -0.00820 0.01462
Mn3 -0.00012 0.00023 -0.00551
Mn4 0.00411 0.01366 0.01055
Se1 0.00019 0.00092 -0.00318
Se2 -0.00114 -0.00007 0.00133
Se3 -0.00048 0.00381 -0.00418
Se4 0.00077 0.00306 0.00626
Se5 0.00267 0.00093 0.00679
Se6 0.00272 -0.00206 -0.00092
Se7 -0.00015 0.00024 0.00452
Se8 -0.00932 -0.03547 -0.13028

Se8 moved by -0.00114 -0.00298 -0.01466
O1 -0.00192 -0.01557 -0.01376
O2 0.00068 0.01167 -0.01785
O3 -0.00084 -0.01661 -0.00712
O4 -0.00005 -0.00188 0.00418
Ti1 0.00000 0.00838 0.00622
Ti2 0.00105 -0.01155 -0.06480
Mn1 -0.00121 0.00050 0.00268
Mn2 -0.00021 0.00938 -0.01877
Mn3 -0.00025 -0.00019 0.00728
Mn4 -0.00399 -0.01305 -0.00870
Se1 -0.00143 -0.00124 -0.01323
Se2 -0.00038 -0.00186 0.00023
Se3 -0.00020 -0.00243 0.00711
Se4 0.00015 -0.00153 -0.00447
Se5 0.00091 0.00066 0.00091
Se6 0.00222 -0.00004 -0.01107
Se7 -0.00036 0.00055 -0.00212
Se8 0.00583 0.03481 0.13330
```

### The stretched cell

Its vectors, as rows in Å, are:

```
 3.7643  -0.0023   0.0150
-0.0010   7.1848   0.2410
 0.9914   2.7653  14.1943
```

It returned this stress in GPa, positive in tension:

```
 0.3910   0.0019   0.0058
 0.0019   0.3825  -0.0007
 0.0058  -0.0007   0.3894
```

So its pressure is -0.3861 GPa from the relaxed cell's -0.0015, at a volume +1.20% from it. The largest force left on an atom is 8.5 meV/Å. Its displaced cells returned these forces in eV/Å, with the shifts in Å:

```
at rest
O1 0.00017 0.00099 -0.00086
O2 0.00032 0.00101 -0.00085
O3 -0.00100 -0.00118 -0.00058
O4 -0.00006 0.00121 -0.00119
Ti1 0.00050 -0.00167 0.00082
Ti2 0.00013 -0.00128 0.00294
Mn1 0.00012 -0.00071 -0.00060
Mn2 -0.00030 0.00016 0.00197
Mn3 -0.00015 0.00199 0.00200
Mn4 0.00018 -0.00006 0.00200
Se1 -0.00154 0.00066 -0.00834
Se2 -0.00001 0.00296 0.00358
Se3 -0.00012 -0.00207 0.00094
Se4 0.00051 -0.00044 -0.00138
Se5 0.00112 -0.00095 0.00634
Se6 0.00099 -0.00243 -0.00695
Se7 0.00033 0.00038 -0.00075
Se8 -0.00119 0.00145 0.00093

O1 moved by 0.01500 -0.00001 0.00006
O1 -0.23452 0.00288 -0.00341
O2 0.00345 -0.00049 -0.00003
O3 0.08413 -0.00021 0.00075
O4 -0.00108 0.00079 -0.00118
Ti1 0.01441 -0.00088 0.00172
Ti2 0.10504 -0.00310 0.00326
Mn1 0.00009 -0.00071 -0.00063
Mn2 -0.00063 0.00047 0.00212
Mn3 -0.00071 0.00204 0.00164
Mn4 0.00772 -0.00028 0.00163
Se1 -0.00161 0.00074 -0.00873
Se2 -0.00013 0.00294 0.00359
Se3 0.00304 -0.00217 0.00101
Se4 0.00182 -0.00059 -0.00152
Se5 0.00117 -0.00099 0.00648
Se6 0.00113 -0.00244 -0.00705
Se7 -0.00004 0.00043 -0.00075
Se8 0.01674 0.00159 0.00114

O1 moved by -0.01500 0.00001 -0.00006
O1 0.23478 0.00221 -0.00113
O2 -0.00283 0.00006 -0.00040
O3 -0.08613 -0.00037 -0.00008
O4 0.00097 0.00093 -0.00121
Ti1 -0.01342 -0.00104 0.00155
Ti2 -0.10468 -0.00248 0.00306
Mn1 0.00015 -0.00073 -0.00055
Mn2 0.00004 0.00031 0.00206
Mn3 0.00041 0.00203 0.00184
Mn4 -0.00736 -0.00009 0.00154
Se1 -0.00146 0.00060 -0.00794
Se2 0.00011 0.00298 0.00356
Se3 -0.00329 -0.00208 0.00098
Se4 -0.00080 -0.00056 -0.00160
Se5 0.00107 -0.00091 0.00619
Se6 0.00087 -0.00245 -0.00683
Se7 0.00071 0.00037 -0.00087
Se8 -0.01911 0.00124 -0.00016

O1 moved by 0.00000 0.01499 0.00050
O1 0.00057 -0.13786 -0.04035
O2 0.00028 0.01734 -0.00974
O3 -0.00112 -0.00461 0.01872
O4 -0.00006 0.02435 -0.00053
Ti1 0.00050 0.02487 -0.00123
Ti2 0.00030 0.06652 0.00023
Mn1 0.00016 0.00137 -0.00132
Mn2 -0.00030 -0.01196 0.00203
Mn3 -0.00016 -0.00248 0.01015
Mn4 0.00022 0.01293 0.00273
Se1 -0.00157 -0.00031 -0.00881
Se2 -0.00020 0.00312 0.00403
Se3 -0.00013 0.00031 -0.00374
Se4 0.00058 0.00933 0.01232
Se5 0.00111 -0.00127 0.00636
Se6 0.00076 -0.00159 -0.00715
Se7 0.00037 -0.00231 -0.00291
Se8 -0.00131 0.00225 0.01921

O1 moved by 0.00000 -0.01499 -0.00050
O1 -0.00022 0.13619 0.03532
O2 0.00036 -0.01542 0.00821
O3 -0.00088 0.00177 -0.01978
O4 -0.00006 -0.02117 -0.00183
Ti1 0.00049 -0.02589 0.00531
Ti2 -0.00005 -0.06814 0.00608
Mn1 0.00008 -0.00278 0.00008
Mn2 -0.00030 0.01226 0.00204
Mn3 -0.00014 0.00642 -0.00618
Mn4 0.00014 -0.01306 0.00115
Se1 -0.00151 0.00160 -0.00785
Se2 0.00018 0.00281 0.00312
Se3 -0.00011 -0.00452 0.00562
Se4 0.00045 -0.00999 -0.01483
Se5 0.00113 -0.00065 0.00632
Se6 0.00122 -0.00324 -0.00672
Se7 0.00029 0.00305 0.00139
Se8 -0.00106 0.00079 -0.01744

O1 moved by 0.00103 0.00286 0.01469
O1 -0.01662 -0.06047 -0.12258
O2 0.00063 0.00347 -0.00531
O3 0.00522 0.01678 0.01618
O4 -0.00010 0.01545 -0.01095
Ti1 0.00143 0.00300 0.02095
Ti2 0.00804 0.00894 0.04552
Mn1 0.00031 -0.00035 -0.00352
Mn2 -0.00035 -0.00595 0.00967
Mn3 -0.00017 -0.00015 0.00392
Mn4 0.00078 0.00651 0.00486
Se1 -0.00186 -0.00060 -0.00931
Se2 -0.00048 0.00308 0.00451
Se3 0.00017 -0.00643 0.00457
Se4 0.00058 0.00876 0.01242
Se5 0.00107 -0.00097 0.00718
Se6 0.00121 -0.00139 -0.00689
Se7 0.00022 -0.00072 0.00893
Se8 -0.00008 0.01105 0.01987

O1 moved by -0.00103 -0.00286 -0.01469
O1 0.01664 0.05779 0.12064
O2 0.00003 -0.00092 0.00320
O3 -0.00694 -0.01894 -0.01754
O4 -0.00002 -0.01261 0.00793
Ti1 -0.00049 -0.00320 -0.01590
Ti2 -0.00767 -0.01107 -0.03965
Mn1 -0.00005 -0.00109 0.00213
Mn2 -0.00024 0.00612 -0.00567
Mn3 -0.00013 0.00409 0.00031
Mn4 -0.00041 -0.00628 -0.00291
Se1 -0.00126 0.00176 -0.00736
Se2 0.00049 0.00292 0.00268
Se3 -0.00042 0.00219 -0.00273
Se4 0.00045 -0.00949 -0.01502
Se5 0.00120 -0.00102 0.00554
Se6 0.00074 -0.00330 -0.00700
Se7 0.00044 0.00140 -0.01031
Se8 -0.00235 -0.00832 -0.01834

O2 moved by 0.01500 -0.00001 0.00006
O1 0.00332 0.00117 -0.00090
O2 -0.04589 0.00216 -0.00171
O3 0.00029 -0.00128 -0.00065
O4 0.00727 0.00112 -0.00116
Ti1 0.00032 -0.00158 0.00077
Ti2 0.02463 -0.00257 0.00378
Mn1 0.00078 -0.00068 -0.00052
Mn2 0.00341 0.00024 0.00209
Mn3 0.00294 0.00200 0.00182
Mn4 0.00087 -0.00004 0.00201
Se1 -0.00149 0.00070 -0.00829
Se2 -0.00003 0.00292 0.00352
Se3 -0.00014 -0.00209 0.00095
Se4 0.00237 -0.00041 -0.00138
Se5 0.00105 -0.00094 0.00628
Se6 0.00105 -0.00244 -0.00686
Se7 0.00425 0.00034 -0.00065
Se8 -0.00500 0.00139 0.00090

O2 moved by -0.01500 0.00001 -0.00006
O1 -0.00298 0.00134 -0.00107
O2 0.04653 0.00237 -0.00127
O3 -0.00228 -0.00120 -0.00064
O4 -0.00738 0.00098 -0.00126
Ti1 0.00068 -0.00168 0.00075
Ti2 -0.02439 -0.00303 0.00391
Mn1 -0.00054 -0.00074 -0.00070
Mn2 -0.00401 0.00036 0.00219
Mn3 -0.00324 0.00206 0.00153
Mn4 -0.00052 -0.00009 0.00204
Se1 -0.00159 0.00061 -0.00838
Se2 0.00001 0.00299 0.00365
Se3 -0.00010 -0.00207 0.00093
Se4 -0.00134 -0.00050 -0.00134
Se5 0.00119 -0.00097 0.00640
Se6 0.00094 -0.00242 -0.00703
Se7 -0.00359 0.00046 -0.00078
Se8 0.00263 0.00152 0.00109

O2 moved by 0.00000 0.01499 0.00050
O1 -0.00009 0.01710 -0.00190
O2 -0.00064 -0.36051 0.15389
O3 -0.00106 0.02382 0.01796
O4 0.00010 0.04015 -0.00815
Ti1 0.00048 -0.03940 0.00013
Ti2 0.00113 0.31834 -0.16774
Mn1 0.00005 -0.00280 0.00136
Mn2 -0.00030 0.00240 -0.00427
Mn3 -0.00022 0.00697 0.02008
Mn4 0.00016 -0.00553 0.00868
Se1 -0.00113 0.00107 -0.00818
Se2 0.00004 0.00291 0.00360
Se3 -0.00015 -0.00074 -0.00125
Se4 0.00056 0.00731 -0.00631
Se5 0.00093 -0.00056 0.00645
Se6 0.00107 -0.00338 -0.00700
Se7 0.00034 0.00153 0.00273
Se8 -0.00127 -0.00867 -0.01007

O2 moved by 0.00000 -0.01499 -0.00050
O1 0.00042 -0.01513 0.00015
O2 0.00119 0.34390 -0.13991
O3 -0.00093 -0.02571 -0.01882
O4 -0.00022 -0.03771 0.00551
Ti1 0.00052 0.03578 0.00128
Ti2 -0.00079 -0.30017 0.15966
Mn1 0.00019 0.00141 -0.00251
Mn2 -0.00028 -0.00368 0.00657
Mn3 -0.00008 -0.00324 -0.01600
Mn4 0.00020 0.00536 -0.00450
Se1 -0.00196 0.00022 -0.00849
Se2 -0.00006 0.00302 0.00356
Se3 -0.00009 -0.00342 0.00312
Se4 0.00047 -0.00809 0.00359
Se5 0.00131 -0.00137 0.00623
Se6 0.00091 -0.00146 -0.00688
Se7 0.00032 -0.00095 -0.00442
Se8 -0.00111 0.01124 0.01189

O2 moved by 0.00103 0.00286 0.01469
O1 0.00052 -0.00472 -0.00364
O2 -0.00234 0.08466 -0.18779
O3 -0.00082 -0.00654 -0.01319
O4 0.00053 0.01302 -0.00636
Ti1 0.00040 -0.00336 0.01571
Ti2 0.00156 -0.09117 0.08748
Mn1 0.00038 -0.00188 -0.00448
Mn2 -0.00017 0.01696 0.02677
Mn3 -0.00005 -0.00193 0.05085
Mn4 0.00030 0.00440 0.00115
Se1 -0.00197 -0.00100 -0.00891
Se2 0.00016 0.00345 0.00423
Se3 -0.00004 -0.00201 0.00137
Se4 0.00059 -0.00742 0.00093
Se5 0.00133 -0.00089 0.00703
Se6 0.00055 -0.00144 -0.00747
Se7 0.00048 0.01090 0.01316
Se8 -0.00140 -0.01102 0.02318

O2 moved by -0.00103 -0.00286 -0.01469
O1 -0.00018 0.00643 0.00186
O2 0.00287 -0.08071 0.18131
O3 -0.00117 0.00422 0.01211
O4 -0.00067 -0.01059 0.00386
Ti1 0.00059 0.00022 -0.01369
Ti2 -0.00119 0.08981 -0.08015
Mn1 -0.00012 0.00043 0.00309
Mn2 -0.00038 -0.01889 -0.02477
Mn3 -0.00031 0.00501 -0.04165
Mn4 0.00006 -0.00459 0.00277
Se1 -0.00114 0.00215 -0.00776
Se2 -0.00015 0.00257 0.00295
Se3 -0.00020 -0.00224 0.00054
Se4 0.00044 0.00649 -0.00373
Se5 0.00094 -0.00111 0.00569
Se6 0.00140 -0.00325 -0.00643
Se7 0.00018 -0.01006 -0.01446
Se8 -0.00097 0.01414 -0.02152

O3 moved by 0.01500 -0.00001 0.00006
O1 0.08530 0.00021 -0.00139
O2 0.00160 0.00152 -0.00108
O3 -0.23762 -0.00256 -0.00102
O4 0.02590 0.00230 -0.00203
Ti1 0.09064 -0.00012 0.00236
Ti2 0.00808 -0.00240 0.00240
Mn1 0.00034 -0.00063 -0.00058
Mn2 0.00111 0.00016 0.00194
Mn3 -0.00127 0.00182 0.00216
Mn4 0.00090 -0.00004 0.00196
Se1 -0.00136 0.00071 -0.00831
Se2 -0.00032 0.00303 0.00342
Se3 -0.00017 -0.00213 0.00099
Se4 0.00932 -0.00011 -0.00087
Se5 0.00073 -0.00098 0.00618
Se6 0.00117 -0.00250 -0.00692
Se7 0.01428 0.00021 -0.00057
Se8 0.00136 0.00152 0.00138

O3 moved by -0.01500 0.00001 -0.00006
O1 -0.08495 0.00029 -0.00205
O2 -0.00097 0.00154 -0.00117
O3 0.23562 -0.00253 0.00095
O4 -0.02601 0.00232 -0.00224
Ti1 -0.08965 -0.00034 0.00181
Ti2 -0.00783 -0.00244 0.00245
Mn1 -0.00010 -0.00067 -0.00065
Mn2 -0.00170 0.00014 0.00195
Mn3 0.00098 0.00177 0.00213
Mn4 -0.00054 0.00005 0.00197
Se1 -0.00173 0.00059 -0.00837
Se2 0.00030 0.00288 0.00375
Se3 -0.00008 -0.00212 0.00097
Se4 -0.00830 0.00000 -0.00113
Se5 0.00151 -0.00094 0.00650
Se6 0.00080 -0.00233 -0.00697
Se7 -0.01361 0.00041 -0.00096
Se8 -0.00372 0.00139 0.00105

O3 moved by 0.00000 0.01499 0.00050
O1 0.00017 -0.00190 0.01849
O2 0.00033 0.02643 -0.01168
O3 -0.00086 -0.15466 -0.06038
O4 -0.00001 0.02466 -0.01797
Ti1 0.00068 0.06021 0.00556
Ti2 0.00019 0.04924 0.03778
Mn1 0.00010 0.00205 -0.00203
Mn2 -0.00033 -0.01694 0.01245
Mn3 -0.00013 -0.00605 0.00700
Mn4 0.00020 0.00658 -0.00108
Se1 -0.00195 -0.00016 -0.00862
Se2 0.00011 0.00314 0.00350
Se3 -0.00014 -0.00384 -0.00148
Se4 0.00039 0.00984 0.00978
Se5 0.00132 -0.00138 0.00632
Se6 0.00050 -0.00146 -0.00682
Se7 0.00040 0.00160 -0.00899
Se8 -0.00095 0.00266 0.01822

O3 moved by 0.00000 -0.01499 -0.00050
O1 0.00016 0.00449 -0.02036
O2 0.00030 -0.02507 0.01020
O3 -0.00114 0.15848 0.06459
O4 -0.00011 -0.02208 0.01525
Ti1 0.00031 -0.06470 -0.00416
Ti2 0.00008 -0.05690 -0.03629
Mn1 0.00014 -0.00347 0.00085
Mn2 -0.00026 0.01736 -0.00835
Mn3 -0.00016 0.01004 -0.00320
Mn4 0.00015 -0.00681 0.00510
Se1 -0.00112 0.00146 -0.00804
Se2 -0.00013 0.00280 0.00365
Se3 -0.00010 -0.00034 0.00336
Se4 0.00063 -0.01077 -0.01250
Se5 0.00092 -0.00054 0.00636
Se6 0.00150 -0.00340 -0.00705
Se7 0.00026 -0.00072 0.00749
Se8 -0.00143 0.00018 -0.01686

O3 moved by 0.00103 0.00286 0.01469
O1 0.00622 0.01861 0.01605
O2 0.00047 0.02403 -0.01877
O3 -0.01768 -0.08527 -0.11636
O4 0.00185 0.00605 -0.01320
Ti1 0.00692 0.01058 0.04311
Ti2 0.00073 0.03124 0.05969
Mn1 0.00015 -0.00025 -0.00270
Mn2 -0.00019 -0.00404 0.00160
Mn3 -0.00024 -0.00097 0.01137
Mn4 0.00028 0.00449 -0.00385
Se1 -0.00195 -0.00017 -0.00851
Se2 0.00004 0.00307 0.00370
Se3 -0.00008 -0.00318 0.00425
Se4 0.00109 0.00934 0.00437
Se5 0.00127 -0.00130 0.00618
Se6 0.00071 -0.00155 -0.00707
Se7 0.00130 -0.01101 0.00667
Se8 -0.00090 0.00033 0.01349

O3 moved by -0.00103 -0.00286 -0.01469
O1 -0.00615 -0.01675 -0.01773
O2 0.00015 -0.02268 0.01772
O3 0.01575 0.08902 0.11839
O4 -0.00200 -0.00393 0.01102
Ti1 -0.00588 -0.01458 -0.04200
Ti2 -0.00035 -0.03830 -0.05725
Mn1 0.00010 -0.00117 0.00140
Mn2 -0.00041 0.00453 0.00229
Mn3 -0.00006 0.00490 -0.00752
Mn4 0.00008 -0.00463 0.00789
Se1 -0.00114 0.00138 -0.00812
Se2 -0.00005 0.00290 0.00344
Se3 -0.00017 -0.00093 -0.00242
Se4 -0.00002 -0.01004 -0.00698
Se5 0.00099 -0.00067 0.00648
Se6 0.00127 -0.00322 -0.00682
Se7 -0.00063 0.01165 -0.00810
Se8 -0.00149 0.00254 -0.01166

O4 moved by 0.01500 -0.00001 0.00006
O1 -0.00086 0.00107 -0.00085
O2 0.00764 0.00134 -0.00073
O3 0.02497 -0.00158 -0.00033
O4 -0.13418 -0.00125 0.00060
Ti1 0.01402 -0.00078 0.00024
Ti2 0.00136 -0.00128 0.00305
Mn1 -0.00023 -0.00067 -0.00064
Mn2 0.08123 0.00176 0.00053
Mn3 -0.00107 0.00200 0.00192
Mn4 0.00023 -0.00006 0.00199
Se1 -0.00150 0.00071 -0.00835
Se2 0.00020 0.00301 0.00372
Se3 0.00572 -0.00213 0.00096
Se4 -0.00128 -0.00057 -0.00148
Se5 0.00107 -0.00091 0.00634
Se6 0.00083 -0.00255 -0.00707
Se7 0.00189 0.00047 -0.00080
Se8 -0.00005 0.00145 0.00092

O4 moved by -0.01500 0.00001 -0.00006
O1 0.00119 0.00110 -0.00082
O2 -0.00701 0.00112 -0.00083
O3 -0.02697 -0.00153 -0.00054
O4 0.13404 -0.00125 0.00179
Ti1 -0.01302 -0.00084 0.00009
Ti2 -0.00111 -0.00131 0.00301
Mn1 0.00046 -0.00074 -0.00052
Mn2 -0.08180 0.00180 -0.00007
Mn3 0.00077 0.00195 0.00195
Mn4 0.00013 -0.00007 0.00199
Se1 -0.00157 0.00061 -0.00831
Se2 -0.00022 0.00291 0.00343
Se3 -0.00597 -0.00207 0.00077
Se4 0.00231 -0.00032 -0.00142
Se5 0.00116 -0.00100 0.00633
Se6 0.00115 -0.00232 -0.00681
Se7 -0.00123 0.00054 -0.00091
Se8 -0.00232 0.00145 0.00089

O4 moved by 0.00000 0.01499 0.00050
O1 0.00008 0.02321 0.00865
O2 0.00040 0.03958 0.00354
O3 -0.00100 0.02152 -0.00033
O4 -0.00083 -0.26300 0.15065
Ti1 0.00106 0.20169 -0.13604
Ti2 0.00015 -0.03751 0.00255
Mn1 0.00009 0.00055 0.00048
Mn2 -0.00027 0.01042 0.00068
Mn3 -0.00016 0.00129 -0.00780
Mn4 0.00016 -0.00063 -0.00139
Se1 -0.00138 0.00111 -0.00832
Se2 -0.00006 0.00266 0.00289
Se3 -0.00019 -0.00664 -0.00177
Se4 0.00053 -0.01172 -0.00288
Se5 0.00115 -0.00091 0.00597
Se6 0.00117 -0.00270 -0.00644
Se7 0.00036 0.01295 -0.00933
Se8 -0.00126 0.00816 -0.00110

O4 moved by 0.00000 -0.01499 -0.00050
O1 0.00026 -0.02169 -0.01062
O2 0.00024 -0.03754 -0.00517
O3 -0.00100 -0.02408 -0.00081
O4 0.00077 0.27733 -0.16495
Ti1 -0.00011 -0.21658 0.14965
Ti2 0.00010 0.03520 0.00354
Mn1 0.00016 -0.00202 -0.00184
Mn2 -0.00032 -0.01005 0.00296
Mn3 -0.00014 0.00267 0.01179
Mn4 0.00020 0.00035 0.00545
Se1 -0.00172 0.00010 -0.00833
Se2 0.00006 0.00332 0.00428
Se3 -0.00006 0.00259 0.00380
Se4 0.00049 0.01113 0.00009
Se5 0.00110 -0.00105 0.00672
Se6 0.00080 -0.00206 -0.00747
Se7 0.00029 -0.01234 0.00802
Se8 -0.00111 -0.00525 0.00288

O4 moved by 0.00103 0.00286 0.01469
O1 0.00014 0.00617 -0.00871
O2 0.00091 0.00186 -0.00394
O3 0.00091 -0.01262 -0.00961
O4 -0.00888 0.11111 -0.14889
Ti1 0.00103 -0.10460 0.10403
Ti2 0.00021 0.00451 0.00995
Mn1 0.00033 0.00140 -0.00388
Mn2 0.00533 -0.00359 0.01696
Mn3 -0.00019 -0.00071 0.00421
Mn4 0.00024 -0.00449 0.00228
Se1 -0.00181 0.00065 -0.00858
Se2 -0.00010 0.00270 0.00460
Se3 0.00048 0.00740 0.01557
Se4 0.00020 -0.00029 0.02066
Se5 0.00115 -0.00079 0.00674
Se6 0.00076 -0.00193 -0.00673
Se7 0.00036 -0.00435 0.00422
Se8 -0.00106 -0.00240 0.00117

O4 moved by -0.00103 -0.00286 -0.01469
O1 0.00020 -0.00431 0.00674
O2 -0.00025 0.00017 0.00200
O3 -0.00290 0.01039 0.00817
O4 0.00931 -0.10453 0.14506
Ti1 -0.00017 0.09712 -0.10108
Ti2 0.00004 -0.00702 -0.00382
Mn1 -0.00008 -0.00284 0.00253
Mn2 -0.00631 0.00407 -0.01253
Mn3 -0.00011 0.00466 -0.00014
Mn4 0.00011 0.00428 0.00180
Se1 -0.00131 0.00048 -0.00811
Se2 0.00010 0.00331 0.00259
Se3 -0.00074 -0.01165 -0.01389
Se4 0.00082 -0.00069 -0.02306
Se5 0.00111 -0.00121 0.00599
Se6 0.00120 -0.00273 -0.00715
Se7 0.00029 0.00516 -0.00573
Se8 -0.00131 0.00536 0.00064

Ti1 moved by 0.01500 -0.00001 0.00006
O1 0.01411 0.00138 -0.00026
O2 0.00014 0.00165 -0.00109
O3 0.08924 -0.00173 -0.00013
O4 0.01349 0.00090 -0.00124
Ti1 -0.13570 -0.00004 0.00152
Ti2 0.00811 -0.00355 0.00161
Mn1 0.00042 -0.00061 -0.00058
Mn2 0.00632 0.00012 0.00195
Mn3 0.00016 0.00167 0.00208
Mn4 0.00008 0.00007 0.00193
Se1 -0.00159 0.00071 -0.00838
Se2 -0.00045 0.00295 0.00332
Se3 0.00073 -0.00217 0.00090
Se4 0.00334 -0.00019 -0.00119
Se5 0.00111 -0.00098 0.00633
Se6 0.00122 -0.00245 -0.00680
Se7 -0.00021 0.00079 -0.00123
Se8 -0.00054 0.00147 0.00127

Ti1 moved by -0.01500 0.00001 -0.00006
O1 -0.01378 0.00143 -0.00043
O2 0.00049 0.00164 -0.00104
O3 -0.09126 -0.00206 -0.00093
O4 -0.01360 0.00113 -0.00159
Ti1 0.13670 -0.00007 0.00244
Ti2 -0.00785 -0.00319 0.00181
Mn1 -0.00019 -0.00059 -0.00062
Mn2 -0.00692 0.00005 0.00198
Mn3 -0.00045 0.00175 0.00201
Mn4 0.00028 0.00007 0.00198
Se1 -0.00149 0.00060 -0.00831
Se2 0.00043 0.00295 0.00383
Se3 -0.00098 -0.00215 0.00084
Se4 -0.00233 -0.00028 -0.00124
Se5 0.00113 -0.00093 0.00634
Se6 0.00075 -0.00238 -0.00707
Se7 0.00088 0.00056 -0.00111
Se8 -0.00183 0.00147 0.00115

Ti1 moved by 0.00000 0.01499 0.00050
O1 0.00027 0.02525 -0.00303
O2 0.00032 -0.03693 0.00521
O3 -0.00086 0.06204 0.00144
O4 0.00069 0.21667 -0.14789
Ti1 -0.00014 -0.37392 0.10681
Ti2 -0.00033 0.06214 0.02503
Mn1 0.00005 -0.01107 0.00106
Mn2 -0.00018 0.02738 -0.02732
Mn3 -0.00016 0.02221 0.00445
Mn4 0.00004 -0.00828 0.01573
Se1 -0.00152 0.00068 -0.00750
Se2 0.00029 0.00333 0.00397
Se3 -0.00010 0.00435 0.00520
Se4 0.00041 0.02212 0.01333
Se5 0.00094 -0.00081 0.00671
Se6 0.00128 -0.00294 -0.00848
Se7 0.00018 -0.00903 0.01173
Se8 -0.00119 -0.00317 -0.00644

Ti1 moved by 0.00000 -0.01499 -0.00050
O1 0.00007 -0.02537 -0.00072
O2 0.00031 0.03869 -0.00687
O3 -0.00113 -0.06305 -0.00276
O4 -0.00075 -0.20145 0.13274
Ti1 0.00106 0.35743 -0.09095
Ti2 0.00059 -0.06451 -0.01976
Mn1 0.00019 0.00967 -0.00219
Mn2 -0.00041 -0.02710 0.03104
Mn3 -0.00014 -0.01840 -0.00033
Mn4 0.00032 0.00822 -0.01184
Se1 -0.00156 0.00057 -0.00914
Se2 -0.00031 0.00267 0.00308
Se3 -0.00015 -0.00849 -0.00328
Se4 0.00061 -0.02154 -0.01456
Se5 0.00130 -0.00116 0.00594
Se6 0.00070 -0.00188 -0.00537
Se7 0.00048 0.00969 -0.01333
Se8 -0.00118 0.00599 0.00832

Ti1 moved by 0.00103 0.00286 0.01469
O1 0.00115 0.00040 0.01582
O2 0.00026 -0.00710 0.01496
O3 0.00507 0.01433 0.04192
O4 0.00052 -0.09952 0.10062
Ti1 -0.00798 0.03130 -0.24883
Ti2 0.00018 0.04268 0.01159
Mn1 -0.00003 -0.00504 0.00503
Mn2 0.00007 -0.01775 0.02234
Mn3 -0.00015 0.01418 -0.01645
Mn4 -0.00002 -0.00443 0.02384
Se1 -0.00086 0.00166 -0.00746
Se2 -0.00006 0.00276 0.00293
Se3 -0.00026 -0.00495 -0.00885
Se4 0.00070 0.02584 0.05120
Se5 0.00096 -0.00056 0.00592
Se6 0.00148 -0.00393 -0.00718
Se7 0.00022 0.00366 0.00745
Se8 -0.00124 0.00647 -0.01483

Ti1 moved by -0.00103 -0.00286 -0.01469
O1 -0.00080 -0.00158 -0.02173
O2 0.00038 0.00938 -0.01681
O3 -0.00748 -0.01615 -0.04204
O4 -0.00053 0.10708 -0.10531
Ti1 0.00940 -0.03928 0.25154
Ti2 0.00000 -0.04519 -0.00453
Mn1 0.00032 0.00335 -0.00684
Mn2 -0.00068 0.01798 -0.01754
Mn3 -0.00015 -0.01005 0.02037
Mn4 0.00039 0.00388 -0.01980
Se1 -0.00233 -0.00105 -0.00923
Se2 0.00014 0.00354 0.00429
Se3 0.00002 0.00053 0.01052
Se4 0.00030 -0.02391 -0.05082
Se5 0.00138 -0.00170 0.00694
Se6 0.00042 -0.00025 -0.00675
Se7 0.00038 -0.00325 -0.00862
Se8 -0.00115 -0.00331 0.01636

Ti2 moved by 0.01500 -0.00001 0.00006
O1 0.10504 0.00220 -0.00092
O2 0.02482 0.00095 -0.00075
O3 0.00699 -0.00170 -0.00098
O4 0.00118 0.00083 -0.00114
Ti1 0.00847 -0.00047 0.00173
Ti2 -0.14975 -0.00297 0.00345
Mn1 0.00000 -0.00073 -0.00066
Mn2 -0.00323 0.00057 0.00227
Mn3 -0.00103 0.00208 0.00148
Mn4 0.00629 -0.00023 0.00162
Se1 -0.00153 0.00060 -0.00866
Se2 0.00001 0.00298 0.00372
Se3 0.00001 -0.00217 0.00101
Se4 -0.00021 -0.00058 -0.00143
Se5 0.00115 -0.00096 0.00648
Se6 0.00105 -0.00243 -0.00724
Se7 -0.00044 0.00045 -0.00076
Se8 0.00118 0.00160 0.00079

Ti2 moved by -0.01500 0.00001 -0.00006
O1 -0.10481 0.00198 -0.00265
O2 -0.02419 0.00072 -0.00089
O3 -0.00899 -0.00203 -0.00135
O4 -0.00129 0.00074 -0.00117
Ti1 -0.00749 0.00031 0.00250
Ti2 0.15010 -0.00331 0.00449
Mn1 0.00024 -0.00070 -0.00055
Mn2 0.00263 0.00052 0.00223
Mn3 0.00073 0.00207 0.00155
Mn4 -0.00593 -0.00001 0.00100
Se1 -0.00157 0.00075 -0.00801
Se2 -0.00002 0.00292 0.00343
Se3 -0.00026 -0.00223 0.00109
Se4 0.00124 -0.00068 -0.00167
Se5 0.00110 -0.00094 0.00618
Se6 0.00095 -0.00245 -0.00663
Se7 0.00111 0.00041 -0.00080
Se8 -0.00354 0.00195 0.00122

Ti2 moved by 0.00000 0.01499 0.00050
O1 -0.00012 0.06775 -0.00207
O2 0.00129 0.29887 -0.14352
O3 -0.00106 0.05492 0.02877
O4 -0.00012 -0.03546 0.01205
Ti1 0.00022 0.06129 0.03398
Ti2 -0.00040 -0.52528 0.10132
Mn1 0.00023 -0.00156 -0.00140
Mn2 -0.00048 0.05914 0.02233
Mn3 -0.00002 0.01162 -0.03803
Mn4 0.00015 -0.01161 -0.02174
Se1 -0.00164 0.00262 -0.00785
Se2 -0.00010 0.00238 0.00340
Se3 0.00006 -0.00686 0.01268
Se4 0.00044 -0.01351 -0.00836
Se5 0.00120 -0.00064 0.00619
Se6 0.00185 -0.00337 -0.00655
Se7 0.00022 0.00966 0.00178
Se8 -0.00170 0.03009 0.00704

Ti2 moved by 0.00000 -0.01499 -0.00050
O1 0.00044 -0.06681 0.00077
O2 -0.00074 -0.31873 0.15621
O3 -0.00094 -0.05189 -0.02545
O4 0.00000 0.03817 -0.01455
Ti1 0.00077 -0.06468 -0.03171
Ti2 0.00075 0.54217 -0.11423
Mn1 0.00001 0.00013 0.00025
Mn2 -0.00011 -0.05945 -0.01899
Mn3 -0.00028 -0.00762 0.04234
Mn4 0.00021 0.01098 0.02606
Se1 -0.00141 -0.00128 -0.00877
Se2 0.00008 0.00354 0.00373
Se3 -0.00031 0.00258 -0.01049
Se4 0.00059 0.01259 0.00549
Se5 0.00102 -0.00127 0.00645
Se6 0.00016 -0.00153 -0.00728
Se7 0.00044 -0.00890 -0.00345
Se8 -0.00070 -0.02798 -0.00637

Ti2 moved by 0.00103 0.00286 0.01469
O1 0.00720 0.00924 0.04163
O2 0.00149 -0.10420 0.08495
O3 -0.00073 0.04620 0.05796
O4 0.00001 -0.00643 0.00799
Ti1 0.00095 0.03225 0.01086
Ti2 -0.00950 0.00990 -0.24544
Mn1 -0.00012 0.00036 0.00387
Mn2 -0.00043 0.01454 -0.01963
Mn3 -0.00031 -0.00523 0.01647
Mn4 0.00062 -0.02455 0.01112
Se1 -0.00120 0.00322 -0.00671
Se2 0.00024 0.00277 0.00282
Se3 -0.00015 -0.00046 0.00086
Se4 0.00058 -0.00722 -0.00950
Se5 0.00122 -0.00123 0.00510
Se6 0.00123 -0.00410 -0.00619
Se7 0.00037 0.00171 -0.00996
Se8 -0.00146 0.03327 0.05380

Ti2 moved by -0.00103 -0.00286 -0.01469
O1 -0.00684 -0.00783 -0.04414
O2 -0.00100 0.10387 -0.08787
O3 -0.00138 -0.04279 -0.05513
O4 -0.00012 0.00894 -0.01092
Ti1 0.00016 -0.03502 -0.00918
Ti2 0.00990 -0.01396 0.25458
Mn1 0.00041 -0.00179 -0.00583
Mn2 -0.00016 -0.01408 0.02465
Mn3 0.00001 0.00899 -0.01294
Mn4 -0.00030 0.02458 -0.00692
Se1 -0.00194 -0.00241 -0.00996
Se2 -0.00017 0.00342 0.00443
Se3 -0.00008 -0.00408 0.00080
Se4 0.00042 0.00633 0.00700
Se5 0.00110 -0.00094 0.00765
Se6 0.00067 -0.00027 -0.00770
Se7 0.00023 -0.00101 0.00835
Se8 -0.00090 -0.03196 -0.05684

Mn1 moved by 0.01500 -0.00001 0.00006
O1 0.00014 0.00101 -0.00070
O2 0.00097 0.00094 -0.00065
O3 -0.00078 -0.00120 -0.00058
O4 -0.00041 0.00118 -0.00098
Ti1 0.00080 -0.00174 0.00067
Ti2 0.00001 -0.00116 0.00269
Mn1 -0.04959 -0.00192 0.00047
Mn2 -0.00031 0.00014 0.00183
Mn3 -0.00185 0.00205 0.00214
Mn4 0.00018 -0.00007 0.00188
Se1 -0.00310 0.00133 -0.00850
Se2 0.02559 0.00517 0.00425
Se3 -0.00012 -0.00208 0.00094
Se4 0.00382 0.00031 -0.00196
Se5 0.02323 -0.00157 0.00635
Se6 -0.00043 -0.00302 -0.00691
Se7 0.00305 -0.00076 -0.00194
Se8 -0.00121 0.00140 0.00102

Mn1 moved by -0.01500 0.00001 -0.00006
O1 0.00020 0.00096 -0.00104
O2 -0.00034 0.00108 -0.00107
O3 -0.00122 -0.00114 -0.00060
O4 0.00029 0.00126 -0.00142
Ti1 0.00019 -0.00163 0.00099
Ti2 0.00024 -0.00139 0.00322
Mn1 0.04991 0.00018 -0.00360
Mn2 -0.00028 0.00018 0.00212
Mn3 0.00155 0.00196 0.00185
Mn4 0.00017 -0.00005 0.00213
Se1 0.00004 0.00010 -0.00802
Se2 -0.02567 0.00223 0.00352
Se3 -0.00013 -0.00207 0.00092
Se4 -0.00280 -0.00135 -0.00062
Se5 -0.02104 -0.00157 0.00698
Se6 0.00245 -0.00195 -0.00685
Se7 -0.00241 0.00172 0.00070
Se8 -0.00116 0.00150 0.00082

Mn1 moved by 0.00000 0.01499 0.00050
O1 0.00018 0.00305 -0.00098
O2 0.00035 -0.00099 -0.00179
O3 -0.00097 0.00155 -0.00070
O4 -0.00004 0.00247 0.00062
Ti1 0.00049 -0.01191 -0.00127
Ti2 0.00010 -0.00221 0.00438
Mn1 -0.00091 -0.06949 -0.01171
Mn2 -0.00031 0.00056 0.00098
Mn3 -0.00014 0.01023 0.00244
Mn4 0.00010 0.00010 0.00180
Se1 -0.00386 -0.00421 -0.01980
Se2 -0.00117 0.02904 0.00518
Se3 -0.00013 -0.00187 0.00104
Se4 0.00105 0.01029 -0.01345
Se5 0.00289 0.02028 0.00657
Se6 0.00426 -0.00382 0.00646
Se7 -0.00070 0.01526 0.01911
Se8 -0.00119 0.00169 0.00112

Mn1 moved by 0.00000 -0.01499 -0.00050
O1 0.00016 -0.00106 -0.00073
O2 0.00028 0.00302 0.00005
O3 -0.00102 -0.00389 -0.00043
O4 -0.00008 -0.00006 -0.00299
Ti1 0.00050 0.00858 0.00288
Ti2 0.00015 -0.00037 0.00149
Mn1 0.00104 0.06773 0.01106
Mn2 -0.00028 -0.00023 0.00295
Mn3 -0.00016 -0.00625 0.00149
Mn4 0.00025 -0.00022 0.00220
Se1 0.00076 0.00534 0.00308
Se2 0.00120 -0.02209 0.00273
Se3 -0.00012 -0.00228 0.00084
Se4 0.00002 -0.01066 0.01002
Se5 -0.00065 -0.02278 0.00672
Se6 -0.00227 -0.00086 -0.02042
Se7 0.00142 -0.01511 -0.02165
Se8 -0.00118 0.00120 0.00073

Mn1 moved by 0.00103 0.00286 0.01469
O1 0.00014 0.00079 -0.00360
O2 0.00047 0.00266 -0.00523
O3 -0.00094 -0.00199 -0.00242
O4 -0.00012 0.00270 -0.00428
Ti1 0.00052 -0.00225 0.00608
Ti2 0.00004 -0.00242 0.00831
Mn1 -0.00145 -0.02255 -0.06381
Mn2 -0.00033 0.00029 0.00450
Mn3 -0.00050 0.00270 0.00196
Mn4 0.00014 -0.00055 0.00342
Se1 -0.00061 0.00317 0.00598
Se2 0.00020 0.01803 0.00311
Se3 -0.00036 -0.00211 -0.00045
Se4 0.00086 -0.00711 0.00798
Se5 0.00101 -0.00798 0.00530
Se6 0.00248 -0.00417 0.00924
Se7 -0.00034 0.01924 0.02520
Se8 -0.00121 0.00156 -0.00128

Mn1 moved by -0.00103 -0.00286 -0.01469
O1 0.00020 0.00118 0.00180
O2 0.00016 -0.00060 0.00339
O3 -0.00106 -0.00034 0.00119
O4 0.00000 -0.00027 0.00184
Ti1 0.00049 -0.00113 -0.00435
Ti2 0.00021 -0.00014 -0.00224
Mn1 0.00127 0.02181 0.06405
Mn2 -0.00027 0.00002 -0.00051
Mn3 0.00019 0.00141 0.00190
Mn4 0.00022 0.00049 0.00072
Se1 -0.00252 -0.00247 -0.02252
Se2 0.00003 -0.01150 0.00420
Se3 0.00010 -0.00200 0.00223
Se4 0.00019 0.00644 -0.01094
Se5 0.00137 0.00590 0.00749
Se6 -0.00055 -0.00012 -0.02310
Se7 0.00115 -0.01993 -0.02818
Se8 -0.00117 0.00126 0.00305

Mn2 moved by 0.01500 -0.00001 0.00006
O1 -0.00017 0.00104 -0.00085
O2 0.00403 0.00095 -0.00100
O3 0.00041 -0.00115 -0.00056
O4 0.08145 -0.00023 0.00074
Ti1 0.00712 -0.00200 0.00108
Ti2 -0.00280 -0.00153 0.00295
Mn1 0.00011 -0.00074 -0.00061
Mn2 -0.09276 0.00207 -0.00013
Mn3 -0.00043 0.00202 0.00196
Mn4 -0.00130 -0.00012 0.00196
Se1 -0.00155 0.00064 -0.00832
Se2 0.00000 0.00298 0.00366
Se3 0.00107 -0.00211 0.00099
Se4 0.00024 -0.00045 -0.00139
Se5 0.00111 -0.00093 0.00635
Se6 0.00106 -0.00247 -0.00709
Se7 0.00049 0.00041 -0.00074
Se8 0.00192 0.00164 0.00101

Mn2 moved by -0.01500 0.00001 -0.00006
O1 0.00051 0.00102 -0.00085
O2 -0.00339 0.00101 -0.00089
O3 -0.00240 -0.00118 -0.00058
O4 -0.08159 -0.00026 0.00011
Ti1 -0.00612 -0.00196 0.00106
Ti2 0.00306 -0.00125 0.00297
Mn1 0.00013 -0.00069 -0.00057
Mn2 0.09220 0.00194 0.00015
Mn3 0.00013 0.00198 0.00200
Mn4 0.00165 -0.00004 0.00199
Se1 -0.00153 0.00068 -0.00835
Se2 -0.00003 0.00294 0.00350
Se3 -0.00132 -0.00181 0.00121
Se4 0.00079 -0.00044 -0.00145
Se5 0.00113 -0.00098 0.00633
Se6 0.00093 -0.00240 -0.00680
Se7 0.00018 0.00039 -0.00077
Se8 -0.00429 0.00107 0.00096

Mn2 moved by 0.00000 0.01499 0.00050
O1 0.00025 -0.01103 -0.00446
O2 0.00018 0.00394 0.01864
O3 -0.00100 -0.01794 -0.00175
O4 -0.00005 0.01174 -0.00648
Ti1 0.00064 0.02552 -0.02196
Ti2 0.00018 0.05901 0.00525
Mn1 0.00009 -0.00035 -0.00044
Mn2 -0.00024 -0.10483 -0.00984
Mn3 -0.00018 -0.00009 0.01020
Mn4 0.00023 0.01422 0.00296
Se1 -0.00153 -0.00070 -0.00874
Se2 -0.00007 0.00333 0.00363
Se3 -0.00052 0.00872 0.02298
Se4 0.00055 0.00183 0.00060
Se5 0.00113 -0.00129 0.00641
Se6 0.00071 -0.00157 -0.00722
Se7 0.00038 -0.00203 -0.00136
Se8 -0.00075 0.01153 -0.00842

Mn2 moved by 0.00000 -0.01499 -0.00050
O1 0.00008 0.01294 0.00268
O2 0.00044 -0.00052 -0.01884
O3 -0.00100 0.01558 0.00049
O4 -0.00006 -0.00903 0.00438
Ti1 0.00036 -0.02853 0.02369
Ti2 0.00007 -0.06081 0.00091
Mn1 0.00015 -0.00107 -0.00075
Mn2 -0.00035 0.10186 0.01364
Mn3 -0.00012 0.00405 -0.00617
Mn4 0.00012 -0.01434 0.00094
Se1 -0.00156 0.00201 -0.00793
Se2 0.00004 0.00258 0.00353
Se3 0.00028 -0.01321 -0.02207
Se4 0.00048 -0.00270 -0.00338
Se5 0.00111 -0.00062 0.00627
Se6 0.00128 -0.00328 -0.00666
Se7 0.00029 0.00277 -0.00014
Se8 -0.00161 -0.00767 0.00946

Mn2 moved by 0.00103 0.00286 0.01469
O1 0.00016 -0.00161 0.00603
O2 0.00037 -0.00363 0.03052
O3 -0.00089 0.00577 -0.00310
O4 0.00596 0.00145 0.01246
Ti1 0.00086 -0.02564 0.02183
Ti2 0.00007 0.03125 -0.02272
Mn1 -0.00003 -0.00172 0.00204
Mn2 -0.00659 -0.02803 -0.09632
Mn3 -0.00025 0.00539 0.01314
Mn4 0.00003 0.00561 -0.00273
Se1 -0.00153 0.00032 -0.00820
Se2 0.00003 0.00313 0.00306
Se3 -0.00042 0.01863 0.04037
Se4 0.00060 -0.00243 -0.00795
Se5 0.00117 -0.00109 0.00617
Se6 0.00112 -0.00253 -0.00704
Se7 0.00042 0.00128 -0.00433
Se8 -0.00106 -0.00613 0.01678

Mn2 moved by -0.00103 -0.00286 -0.01469
O1 0.00018 0.00350 -0.00795
O2 0.00023 0.00785 -0.03023
O3 -0.00111 -0.00823 0.00197
O4 -0.00565 0.00070 -0.01539
Ti1 0.00017 0.02254 -0.02033
Ti2 0.00018 -0.03357 0.02873
Mn1 0.00029 0.00025 -0.00342
Mn2 0.00555 0.02784 0.10151
Mn3 -0.00005 -0.00134 -0.00900
Mn4 0.00032 -0.00593 0.00677
Se1 -0.00159 0.00083 -0.00850
Se2 -0.00002 0.00288 0.00414
Se3 0.00023 -0.02465 -0.04103
Se4 0.00043 0.00162 0.00517
Se5 0.00110 -0.00091 0.00656
Se6 0.00084 -0.00216 -0.00687
Se7 0.00023 -0.00058 0.00292
Se8 -0.00131 0.00938 -0.01505

Mn3 moved by 0.01500 -0.00001 0.00006
O1 -0.00039 0.00101 -0.00085
O2 0.00341 0.00103 -0.00055
O3 -0.00212 -0.00115 -0.00057
O4 -0.00098 0.00117 -0.00116
Ti1 0.00081 -0.00163 0.00075
Ti2 -0.00075 -0.00137 0.00300
Mn1 -0.00159 -0.00069 -0.00083
Mn2 -0.00057 0.00018 0.00197
Mn3 -0.08320 0.00125 0.00063
Mn4 0.00019 -0.00006 0.00201
Se1 -0.00145 0.00064 -0.00835
Se2 -0.00040 0.00319 0.00358
Se3 -0.00012 -0.00207 0.00094
Se4 0.03744 -0.00189 -0.00087
Se5 0.00087 -0.00103 0.00630
Se6 0.00100 -0.00246 -0.00705
Se7 0.04920 0.00246 0.00017
Se8 -0.00132 0.00144 0.00090

Mn3 moved by -0.01500 0.00001 -0.00006
O1 0.00073 0.00096 -0.00090
O2 -0.00277 0.00104 -0.00077
O3 0.00013 -0.00123 -0.00060
O4 0.00086 0.00127 -0.00125
Ti1 0.00019 -0.00161 0.00095
Ti2 0.00101 -0.00130 0.00307
Mn1 0.00181 -0.00072 -0.00036
Mn2 -0.00002 0.00016 0.00205
Mn3 0.08290 0.00236 0.00189
Mn4 0.00017 -0.00010 0.00201
Se1 -0.00164 0.00067 -0.00832
Se2 0.00039 0.00273 0.00359
Se3 -0.00013 -0.00209 0.00093
Se4 -0.03640 -0.00123 -0.00170
Se5 0.00138 -0.00088 0.00636
Se6 0.00098 -0.00239 -0.00684
Se7 -0.04852 0.00088 -0.00096
Se8 -0.00106 0.00148 0.00089

Mn3 moved by 0.00000 0.01499 0.00050
O1 0.00017 -0.00313 -0.00214
O2 0.00031 0.00683 -0.00375
O3 -0.00097 -0.00900 -0.00169
O4 -0.00002 0.00028 -0.00367
Ti1 0.00044 0.01841 0.00860
Ti2 0.00017 0.00717 -0.00554
Mn1 0.00018 0.00758 -0.00158
Mn2 -0.00029 -0.00176 0.00615
Mn3 -0.00080 -0.09845 0.00451
Mn4 0.00023 -0.00030 0.00233
Se1 -0.00135 0.00095 -0.00825
Se2 0.00059 0.00357 0.00178
Se3 -0.00009 -0.00249 0.00030
Se4 0.00004 0.03064 -0.00551
Se5 0.00087 -0.00121 0.00702
Se6 0.00039 -0.00253 -0.00695
Se7 0.00130 0.04190 0.00770
Se8 -0.00116 0.00156 0.00071

Mn3 moved by 0.00000 -0.01499 -0.00050
O1 0.00016 0.00514 0.00044
O2 0.00033 -0.00479 0.00239
O3 -0.00102 0.00667 0.00060
O4 -0.00009 0.00217 0.00129
Ti1 0.00056 -0.02183 -0.00699
Ti2 0.00008 -0.00994 0.01137
Mn1 0.00006 -0.00900 0.00032
Mn2 -0.00030 0.00212 -0.00222
Mn3 0.00047 0.10253 -0.00185
Mn4 0.00013 0.00017 0.00169
Se1 -0.00174 0.00032 -0.00842
Se2 -0.00060 0.00236 0.00536
Se3 -0.00016 -0.00165 0.00157
Se4 0.00099 -0.03338 0.00309
Se5 0.00137 -0.00071 0.00566
Se6 0.00159 -0.00229 -0.00694
Se7 -0.00061 -0.03920 -0.00845
Se8 -0.00121 0.00134 0.00112

Mn3 moved by 0.00103 0.00286 0.01469
O1 0.00004 0.00809 -0.00086
O2 0.00053 0.01860 0.03868
O3 -0.00109 0.00200 0.00767
O4 -0.00015 -0.00856 0.00235
Ti1 0.00062 0.00514 -0.01649
Ti2 -0.00007 -0.03929 0.02354
Mn1 0.00016 0.00135 -0.00096
Mn2 -0.00037 0.00741 0.01219
Mn3 -0.00631 -0.01193 -0.08357
Mn4 0.00016 -0.00274 0.00445
Se1 -0.00096 0.00173 -0.00687
Se2 -0.00065 0.00093 0.00173
Se3 -0.00025 -0.00231 -0.00055
Se4 0.00313 0.00376 0.01000
Se5 0.00057 0.00035 0.00647
Se6 0.00158 -0.00222 -0.00389
Se7 0.00437 0.01475 0.01208
Se8 -0.00130 0.00297 -0.00596

Mn3 moved by -0.00103 -0.00286 -0.01469
O1 0.00030 -0.00620 -0.00088
O2 0.00017 -0.01584 -0.04575
O3 -0.00091 -0.00436 -0.00884
O4 0.00004 0.01114 -0.00481
Ti1 0.00038 -0.00846 0.01836
Ti2 0.00033 0.03716 -0.01794
Mn1 0.00009 -0.00274 -0.00042
Mn2 -0.00022 -0.00715 -0.00840
Mn3 0.00580 0.01430 0.09347
Mn4 0.00020 0.00262 -0.00044
Se1 -0.00212 -0.00046 -0.00975
Se2 0.00062 0.00499 0.00536
Se3 0.00000 -0.00183 0.00241
Se4 -0.00212 -0.00443 -0.01275
Se5 0.00167 -0.00224 0.00620
Se6 0.00040 -0.00258 -0.00995
Se7 -0.00353 -0.01380 -0.01367
Se8 -0.00108 -0.00010 0.00784

Mn4 moved by 0.01500 -0.00001 0.00006
O1 0.00771 0.00105 -0.00079
O2 0.00101 0.00097 -0.00078
O3 -0.00028 -0.00114 -0.00054
O4 -0.00001 0.00118 -0.00111
Ti1 0.00040 -0.00180 0.00063
Ti2 0.00623 -0.00147 0.00318
Mn1 0.00012 -0.00078 -0.00062
Mn2 -0.00177 0.00024 0.00192
Mn3 -0.00014 0.00204 0.00197
Mn4 -0.12750 -0.00112 0.00255
Se1 -0.00145 0.00032 -0.00790
Se2 -0.00022 0.00338 0.00317
Se3 0.07288 -0.00081 0.00113
Se4 0.00051 -0.00041 -0.00122
Se5 0.00111 -0.00083 0.00631
Se6 0.00154 -0.00315 -0.00835
Se7 0.00031 0.00039 -0.00072
Se8 0.03954 0.00196 0.00118

Mn4 moved by -0.01500 0.00001 -0.00006
O1 -0.00737 0.00098 -0.00097
O2 -0.00038 0.00095 -0.00092
O3 -0.00171 -0.00116 -0.00058
O4 -0.00011 0.00125 -0.00126
Ti1 0.00060 -0.00165 0.00083
Ti2 -0.00598 -0.00123 0.00294
Mn1 0.00012 -0.00063 -0.00058
Mn2 0.00117 0.00013 0.00208
Mn3 -0.00016 0.00194 0.00201
Mn4 0.12791 -0.00020 0.00166
Se1 -0.00165 0.00100 -0.00876
Se2 0.00021 0.00254 0.00400
Se3 -0.07311 0.00030 0.00019
Se4 0.00052 -0.00043 -0.00151
Se5 0.00114 -0.00108 0.00637
Se6 0.00040 -0.00172 -0.00556
Se7 0.00035 0.00036 -0.00075
Se8 -0.04193 -0.00134 0.00082

Mn4 moved by 0.00000 0.01499 0.00050
O1 0.00006 0.01387 0.00324
O2 0.00032 -0.00442 0.00475
O3 -0.00105 0.00532 0.00261
O4 -0.00003 0.00080 -0.00568
Ti1 0.00050 -0.00946 -0.00106
Ti2 0.00011 -0.01253 -0.01957
Mn1 0.00011 -0.00055 -0.00115
Mn2 -0.00034 0.01445 0.00499
Mn3 -0.00012 0.00186 -0.00063
Mn4 -0.00034 -0.12504 0.02098
Se1 -0.00161 0.00318 -0.00748
Se2 0.00076 0.00242 0.00420
Se3 -0.00073 0.06636 -0.01073
Se4 0.00043 0.00064 0.00015
Se5 0.00114 -0.00069 0.00610
Se6 0.00019 -0.00372 -0.00645
Se7 0.00025 0.00033 0.00013
Se8 0.00036 0.04720 0.00561

Mn4 moved by 0.00000 -0.01499 -0.00050
O1 0.00028 -0.01190 -0.00508
O2 0.00032 0.00641 -0.00646
O3 -0.00094 -0.00764 -0.00377
O4 -0.00008 0.00171 0.00309
Ti1 0.00050 0.00598 0.00281
Ti2 0.00015 0.01016 0.02546
Mn1 0.00013 -0.00089 -0.00012
Mn2 -0.00025 -0.01399 -0.00094
Mn3 -0.00018 0.00213 0.00462
Mn4 0.00082 0.12451 -0.01645
Se1 -0.00147 -0.00191 -0.00920
Se2 -0.00077 0.00352 0.00299
Se3 0.00045 -0.06827 0.01202
Se4 0.00060 -0.00152 -0.00293
Se5 0.00110 -0.00124 0.00660
Se6 0.00178 -0.00106 -0.00742
Se7 0.00041 0.00043 -0.00160
Se8 -0.00281 -0.04640 -0.00358

Mn4 moved by 0.00103 0.00286 0.01469
O1 0.00069 0.00395 0.00468
O2 0.00036 0.00642 -0.00181
O3 -0.00095 -0.00274 -0.00525
O4 -0.00005 -0.00226 -0.00114
Ti1 0.00040 0.00963 0.01972
Ti2 0.00080 -0.02734 0.01218
Mn1 -0.00001 -0.00092 0.00068
Mn2 -0.00040 0.00408 -0.00247
Mn3 -0.00015 0.00221 0.00386
Mn4 -0.00807 -0.00384 -0.03639
Se1 -0.00162 0.00398 -0.00985
Se2 0.00253 0.00104 0.00647
Se3 0.00512 0.00163 0.00820
Se4 0.00048 -0.00217 -0.00504
Se5 0.00110 -0.00165 0.00547
Se6 -0.00234 -0.00227 -0.00913
Se7 0.00035 0.00052 -0.00282
Se8 0.00176 0.00974 0.01265

Mn4 moved by -0.00103 -0.00286 -0.01469
O1 -0.00036 -0.00226 -0.00439
O2 0.00027 -0.00448 0.00017
O3 -0.00105 0.00044 0.00409
O4 -0.00006 0.00463 -0.00125
Ti1 0.00060 -0.01296 -0.01790
Ti2 -0.00050 0.02444 -0.00635
Mn1 0.00025 -0.00050 -0.00192
Mn2 -0.00019 -0.00366 0.00629
Mn3 -0.00015 0.00179 0.00010
Mn4 0.00839 0.00467 0.03796
Se1 -0.00147 -0.00277 -0.00677
Se2 -0.00261 0.00493 0.00062
Se3 -0.00534 -0.00626 -0.00631
Se4 0.00054 0.00128 0.00228
Se5 0.00114 -0.00025 0.00724
Se6 0.00442 -0.00257 -0.00467
Se7 0.00032 0.00024 0.00135
Se8 -0.00419 -0.00671 -0.01052

Se1 moved by 0.01500 -0.00001 0.00006
O1 0.00010 0.00097 -0.00116
O2 0.00037 0.00144 -0.00137
O3 -0.00081 -0.00157 -0.00093
O4 -0.00002 0.00140 -0.00149
Ti1 0.00044 -0.00167 0.00158
Ti2 0.00015 -0.00140 0.00335
Mn1 -0.00146 -0.00319 0.00103
Mn2 -0.00030 0.00017 0.00200
Mn3 -0.00006 0.00217 0.00256
Mn4 0.00028 -0.00013 0.00192
Se1 -0.02156 -0.00291 -0.01948
Se2 -0.00506 0.00270 0.00626
Se3 -0.00020 -0.00218 0.00137
Se4 0.00068 -0.00024 -0.00155
Se5 0.01501 0.00211 0.01453
Se6 0.01137 0.00069 -0.00888
Se7 0.00193 0.00009 -0.00123
Se8 -0.00085 0.00158 0.00150

Se1 moved by -0.01500 0.00001 -0.00006
O1 0.00026 0.00101 -0.00056
O2 0.00026 0.00057 -0.00034
O3 -0.00118 -0.00077 -0.00024
O4 -0.00009 0.00104 -0.00090
Ti1 0.00055 -0.00167 0.00006
Ti2 0.00012 -0.00114 0.00254
Mn1 0.00169 0.00162 -0.00218
Mn2 -0.00029 0.00015 0.00194
Mn3 -0.00024 0.00182 0.00145
Mn4 0.00008 0.00000 0.00208
Se1 0.01821 0.00462 0.00163
Se2 0.00511 0.00331 0.00109
Se3 -0.00003 -0.00196 0.00049
Se4 0.00034 -0.00064 -0.00121
Se5 -0.01256 -0.00386 -0.00095
Se6 -0.00946 -0.00608 -0.00498
Se7 -0.00127 0.00068 -0.00025
Se8 -0.00151 0.00132 0.00036

Se1 moved by 0.00000 0.01499 0.00050
O1 0.00023 0.00008 -0.00188
O2 0.00037 0.00147 -0.00253
O3 -0.00093 -0.00194 -0.00121
O4 -0.00001 0.00168 -0.00116
Ti1 0.00055 -0.00167 0.00213
Ti2 0.00003 0.00059 0.00541
Mn1 0.00071 -0.00610 0.00349
Mn2 -0.00032 -0.00120 0.00193
Mn3 -0.00017 0.00231 0.00306
Mn4 -0.00016 0.00246 0.00499
Se1 -0.00571 -0.12608 -0.03459
Se2 -0.00212 0.02357 -0.02099
Se3 0.00005 -0.00120 -0.00050
Se4 0.00095 0.00036 -0.00042
Se5 0.00427 0.02225 0.05461
Se6 0.00229 0.08404 -0.01129
Se7 0.00048 -0.00219 -0.00232
Se8 -0.00050 0.00158 0.00128

Se1 moved by 0.00000 -0.01499 -0.00050
O1 0.00011 0.00195 0.00023
O2 0.00027 0.00050 0.00090
O3 -0.00106 -0.00035 0.00007
O4 -0.00011 0.00068 -0.00113
Ti1 0.00045 -0.00175 -0.00064
Ti2 0.00022 -0.00317 0.00034
Mn1 -0.00046 0.00450 -0.00522
Mn2 -0.00028 0.00154 0.00192
Mn3 -0.00013 0.00176 0.00084
Mn4 0.00051 -0.00249 -0.00087
Se1 0.00245 0.11957 0.01944
Se2 0.00218 -0.01725 0.02798
Se3 -0.00033 -0.00288 0.00234
Se4 0.00008 -0.00132 -0.00215
Se5 -0.00201 -0.02400 -0.04266
Se6 -0.00023 -0.08155 -0.00306
Se7 0.00019 0.00303 0.00096
Se8 -0.00184 0.00125 0.00071

Se1 moved by 0.00103 0.00286 0.01469
O1 -0.00022 0.00035 -0.00197
O2 0.00038 0.00131 -0.00184
O3 -0.00094 -0.00164 -0.00088
O4 -0.00006 0.00134 -0.00147
Ti1 0.00047 -0.00087 0.00193
Ti2 -0.00022 -0.00051 0.00510
Mn1 -0.00017 -0.01347 0.01657
Mn2 -0.00029 -0.00051 0.00222
Mn3 -0.00017 0.00208 0.00368
Mn4 0.00055 0.00132 0.00080
Se1 -0.01263 -0.04020 -0.22290
Se2 0.00138 0.00277 0.01102
Se3 -0.00044 -0.00166 0.00230
Se4 0.00036 0.00038 -0.00158
Se5 0.01084 0.04162 0.17833
Se6 0.00022 0.00684 0.00453
Se7 0.00102 -0.00123 -0.00018
Se8 -0.00005 0.00210 0.00438

Se1 moved by -0.00103 -0.00286 -0.01469
O1 0.00054 0.00159 0.00020
O2 0.00026 0.00072 0.00011
O3 -0.00105 -0.00073 -0.00030
O4 -0.00005 0.00110 -0.00094
Ti1 0.00053 -0.00242 -0.00022
Ti2 0.00045 -0.00200 0.00089
Mn1 0.00043 0.01225 -0.01822
Mn2 -0.00030 0.00081 0.00175
Mn3 -0.00013 0.00187 0.00033
Mn4 -0.00018 -0.00141 0.00316
Se1 0.01050 0.04544 0.22027
Se2 -0.00145 0.00310 -0.00413
Se3 0.00016 -0.00243 -0.00046
Se4 0.00066 -0.00127 -0.00120
Se5 -0.00950 -0.04759 -0.17939
Se6 0.00180 -0.01184 -0.01817
Se7 -0.00036 0.00201 -0.00122
Se8 -0.00229 0.00082 -0.00244

Se2 moved by 0.01500 -0.00001 0.00006
O1 0.00005 0.00083 -0.00130
O2 0.00030 0.00105 -0.00069
O3 -0.00131 -0.00105 -0.00054
O4 0.00015 0.00116 -0.00128
Ti1 0.00005 -0.00140 0.00069
Ti2 0.00014 -0.00138 0.00316
Mn1 0.02577 -0.00258 -0.00241
Mn2 -0.00028 0.00011 0.00199
Mn3 -0.00054 0.00259 0.00128
Mn4 -0.00004 0.00061 0.00450
Se1 -0.00666 -0.00151 -0.00606
Se2 -0.02758 0.00575 -0.00847
Se3 -0.00021 -0.00219 0.00074
Se4 -0.00039 -0.00116 -0.00131
Se5 -0.00118 0.00123 0.00492
Se6 0.01248 -0.00395 0.00457
Se7 0.00060 0.00044 -0.00058
Se8 -0.00136 0.00147 0.00081

Se2 moved by -0.01500 0.00001 -0.00006
O1 0.00028 0.00118 -0.00040
O2 0.00033 0.00096 -0.00100
O3 -0.00069 -0.00129 -0.00063
O4 -0.00027 0.00127 -0.00107
Ti1 0.00094 -0.00201 0.00094
Ti2 0.00011 -0.00119 0.00270
Mn1 -0.02550 -0.00030 0.00057
Mn2 -0.00031 0.00023 0.00192
Mn3 0.00024 0.00137 0.00277
Mn4 0.00041 -0.00075 -0.00055
Se1 0.00351 0.00316 -0.01063
Se2 0.02791 0.00158 0.01689
Se3 -0.00004 -0.00194 0.00114
Se4 0.00137 0.00034 -0.00141
Se5 0.00346 -0.00327 0.00765
Se6 -0.01080 -0.00107 -0.01910
Se7 0.00006 0.00034 -0.00089
Se8 -0.00101 0.00141 0.00111

Se2 moved by 0.00000 0.01499 0.00050
O1 0.00015 0.00115 -0.00079
O2 0.00028 0.00094 -0.00036
O3 -0.00093 -0.00102 -0.00053
O4 0.00000 0.00087 -0.00141
Ti1 0.00049 -0.00128 0.00034
Ti2 0.00016 -0.00184 0.00270
Mn1 0.00156 0.02410 0.00908
Mn2 -0.00027 0.00053 0.00201
Mn3 0.00009 0.00259 -0.00029
Mn4 0.00059 -0.00053 0.00018
Se1 -0.00175 0.02007 -0.01199
Se2 0.00157 -0.08042 0.02908
Se3 -0.00039 -0.00057 0.00036
Se4 0.00001 0.00030 -0.00194
Se5 -0.00008 0.02145 -0.00994
Se6 -0.00070 0.01295 -0.01712
Se7 0.00031 -0.00045 -0.00115
Se8 -0.00107 0.00119 0.00180

Se2 moved by 0.00000 -0.01499 -0.00050
O1 0.00019 0.00081 -0.00095
O2 0.00036 0.00108 -0.00133
O3 -0.00106 -0.00135 -0.00064
O4 -0.00011 0.00156 -0.00098
Ti1 0.00051 -0.00199 0.00130
Ti2 0.00009 -0.00068 0.00317
Mn1 -0.00135 -0.02643 -0.01100
Mn2 -0.00032 -0.00022 0.00193
Mn3 -0.00039 0.00135 0.00425
Mn4 -0.00023 0.00041 0.00381
Se1 -0.00137 -0.01938 -0.00452
Se2 -0.00146 0.08756 -0.02050
Se3 0.00014 -0.00357 0.00149
Se4 0.00099 -0.00128 -0.00081
Se5 0.00235 -0.02375 0.02287
Se6 0.00262 -0.01698 0.00218
Se7 0.00036 0.00122 -0.00030
Se8 -0.00130 0.00169 0.00004

Se2 moved by 0.00103 0.00286 0.01469
O1 0.00017 0.00145 -0.00003
O2 0.00024 0.00097 -0.00009
O3 -0.00116 -0.00118 -0.00040
O4 0.00010 0.00043 -0.00008
Ti1 0.00023 -0.00124 -0.00009
Ti2 0.00028 -0.00155 0.00209
Mn1 0.00245 0.00483 0.00023
Mn2 -0.00021 0.00031 0.00139
Mn3 -0.00013 0.00055 0.00004
Mn4 -0.00017 0.00038 0.00464
Se1 0.00054 -0.01999 0.00343
Se2 -0.01373 0.01906 -0.18352
Se3 0.00021 -0.00267 0.00113
Se4 -0.00102 -0.00423 0.01286
Se5 -0.00036 0.02043 -0.00178
Se6 0.01359 -0.01989 0.15838
Se7 0.00022 0.00097 -0.00010
Se8 -0.00124 0.00140 0.00190

Se2 moved by -0.00103 -0.00286 -0.01469
O1 0.00017 0.00058 -0.00165
O2 0.00039 0.00100 -0.00158
O3 -0.00083 -0.00110 -0.00074
O4 -0.00022 0.00201 -0.00224
Ti1 0.00078 -0.00233 0.00163
Ti2 -0.00002 -0.00105 0.00372
Mn1 -0.00234 -0.00710 -0.00180
Mn2 -0.00038 0.00004 0.00249
Mn3 -0.00017 0.00362 0.00396
Mn4 0.00054 -0.00052 -0.00069
Se1 -0.00359 0.02126 -0.01959
Se2 0.01265 -0.00991 0.17934
Se3 -0.00045 -0.00146 0.00076
Se4 0.00215 0.00341 -0.01570
Se5 0.00257 -0.02202 0.01412
Se6 -0.01059 0.01236 -0.16068
Se7 0.00044 -0.00021 -0.00140
Se8 -0.00111 0.00146 0.00005

Se3 moved by 0.01500 -0.00001 0.00006
O1 0.00334 0.00097 -0.00070
O2 0.00030 0.00097 -0.00072
O3 -0.00104 -0.00118 -0.00051
O4 0.00579 0.00113 -0.00085
Ti1 0.00135 -0.00164 0.00054
Ti2 0.00026 -0.00111 0.00279
Mn1 0.00013 -0.00070 -0.00084
Mn2 0.00090 -0.00019 0.00166
Mn3 -0.00014 0.00203 0.00185
Mn4 0.07317 -0.00263 0.00268
Se1 -0.00162 0.00086 -0.00867
Se2 -0.00009 0.00268 0.00398
Se3 -0.08086 0.00117 -0.00092
Se4 0.00048 -0.00045 -0.00124
Se5 0.00113 -0.00065 0.00695
Se6 0.00133 -0.00312 -0.00635
Se7 0.00033 0.00040 -0.00061
Se8 -0.00474 0.00149 0.00096

Se3 moved by -0.01500 0.00001 -0.00006
O1 -0.00300 0.00104 -0.00092
O2 0.00034 0.00105 -0.00091
O3 -0.00095 -0.00112 -0.00064
O4 -0.00590 0.00130 -0.00143
Ti1 -0.00036 -0.00174 0.00104
Ti2 -0.00001 -0.00158 0.00298
Mn1 0.00011 -0.00072 -0.00036
Mn2 -0.00149 0.00043 0.00207
Mn3 -0.00015 0.00195 0.00213
Mn4 -0.07283 -0.00128 0.00187
Se1 -0.00146 0.00046 -0.00799
Se2 0.00008 0.00324 0.00319
Se3 0.08060 -0.00141 0.00221
Se4 0.00054 -0.00040 -0.00150
Se5 0.00111 -0.00126 0.00573
Se6 0.00066 -0.00175 -0.00755
Se7 0.00033 0.00035 -0.00087
Se8 0.00237 0.00144 0.00098

Se3 moved by 0.00000 0.01499 0.00050
O1 0.00015 0.00340 -0.00565
O2 0.00031 0.00227 -0.00102
O3 -0.00100 -0.00298 -0.00131
O4 -0.00014 -0.00384 0.00992
Ti1 0.00051 0.00500 -0.00345
Ti2 0.00014 -0.00571 0.00573
Mn1 0.00012 -0.00050 -0.00075
Mn2 -0.00053 0.01138 0.02386
Mn3 -0.00014 0.00157 0.00180
Mn4 -0.00028 0.06600 -0.00652
Se1 -0.00165 0.00144 -0.00807
Se2 -0.00014 0.00447 0.00268
Se3 0.00113 -0.10761 -0.01567
Se4 0.00047 0.00036 -0.00015
Se5 0.00106 -0.00072 0.00624
Se6 0.00088 -0.00061 -0.00583
Se7 0.00032 -0.00011 -0.00039
Se8 -0.00120 0.02620 -0.00140

Se3 moved by 0.00000 -0.01499 -0.00050
O1 0.00019 -0.00143 0.00384
O2 0.00033 -0.00026 -0.00078
O3 -0.00100 0.00064 0.00006
O4 0.00002 0.00633 -0.01251
Ti1 0.00048 -0.00842 0.00536
Ti2 0.00011 0.00314 0.00025
Mn1 0.00012 -0.00093 -0.00046
Mn2 -0.00007 -0.01063 -0.01882
Mn3 -0.00016 0.00243 0.00223
Mn4 0.00067 -0.06846 0.01106
Se1 -0.00146 -0.00012 -0.00866
Se2 0.00011 0.00146 0.00447
Se3 -0.00136 0.10551 0.01615
Se4 0.00056 -0.00127 -0.00268
Se5 0.00117 -0.00120 0.00643
Se6 0.00109 -0.00422 -0.00811
Se7 0.00035 0.00088 -0.00112
Se8 -0.00117 -0.02341 0.00330

Se3 moved by 0.00103 0.00286 0.01469
O1 0.00038 -0.00327 0.00278
O2 0.00032 -0.00095 -0.00005
O3 -0.00101 -0.00401 0.00311
O4 0.00036 -0.00293 0.01624
Ti1 0.00063 0.00405 -0.01046
Ti2 0.00012 0.00928 0.00129
Mn1 0.00014 -0.00052 -0.00201
Mn2 -0.00053 0.02394 0.04366
Mn3 -0.00014 0.00134 0.00059
Mn4 0.00548 0.00160 0.00971
Se1 -0.00116 -0.00062 -0.00668
Se2 -0.00024 0.00267 0.00374
Se3 -0.00666 -0.03710 -0.06194
Se4 0.00057 0.00122 0.00169
Se5 0.00110 0.00049 0.00715
Se6 0.00163 -0.00223 -0.00423
Se7 0.00032 -0.00033 0.00087
Se8 -0.00132 0.00737 -0.00543

Se3 moved by -0.00103 -0.00286 -0.01469
O1 -0.00003 0.00523 -0.00451
O2 0.00032 0.00287 -0.00168
O3 -0.00098 0.00165 -0.00423
O4 -0.00046 0.00547 -0.01858
Ti1 0.00036 -0.00747 0.01222
Ti2 0.00014 -0.01175 0.00458
Mn1 0.00010 -0.00090 0.00080
Mn2 -0.00012 -0.02165 -0.03727
Mn3 -0.00016 0.00265 0.00341
Mn4 -0.00514 -0.00122 -0.00579
Se1 -0.00195 0.00194 -0.01000
Se2 0.00022 0.00325 0.00341
Se3 0.00649 0.03050 0.06129
Se4 0.00046 -0.00210 -0.00446
Se5 0.00114 -0.00243 0.00553
Se6 0.00034 -0.00264 -0.00971
Se7 0.00034 0.00109 -0.00236
Se8 -0.00106 -0.00448 0.00736

Se4 moved by 0.01500 -0.00001 0.00006
O1 0.00148 0.00119 -0.00083
O2 0.00217 0.00105 -0.00094
O3 0.00782 -0.00142 -0.00078
O4 -0.00185 0.00124 -0.00128
Ti1 0.00332 -0.00162 0.00132
Ti2 -0.00059 -0.00136 0.00313
Mn1 0.00342 -0.00023 -0.00057
Mn2 -0.00057 0.00021 0.00207
Mn3 0.03677 0.00252 0.00211
Mn4 0.00018 -0.00016 0.00196
Se1 -0.00137 0.00111 -0.00860
Se2 -0.00088 0.00250 0.00216
Se3 -0.00015 -0.00212 0.00102
Se4 -0.04882 -0.00139 -0.00163
Se5 0.00120 -0.00106 0.00624
Se6 0.00362 -0.00263 -0.00569
Se7 -0.00477 0.00061 -0.00075
Se8 -0.00095 0.00156 0.00108

Se4 moved by -0.01500 0.00001 -0.00006
O1 -0.00114 0.00097 -0.00084
O2 -0.00154 0.00101 -0.00086
O3 -0.00982 -0.00125 -0.00074
O4 0.00173 0.00118 -0.00106
Ti1 -0.00233 -0.00149 0.00089
Ti2 0.00085 -0.00117 0.00289
Mn1 -0.00319 -0.00114 -0.00070
Mn2 -0.00002 0.00013 0.00192
Mn3 -0.03708 0.00355 0.00162
Mn4 0.00018 0.00000 0.00202
Se1 -0.00172 0.00022 -0.00808
Se2 0.00088 0.00339 0.00498
Se3 -0.00009 -0.00203 0.00086
Se4 0.04987 -0.00188 -0.00126
Se5 0.00104 -0.00087 0.00643
Se6 -0.00165 -0.00223 -0.00807
Se7 0.00544 0.00027 -0.00074
Se8 -0.00142 0.00136 0.00076

Se4 moved by 0.00000 0.01499 0.00050
O1 0.00013 0.01087 0.00703
O2 0.00040 0.00881 -0.00939
O3 -0.00108 0.00923 0.00747
O4 -0.00020 -0.01030 0.00208
Ti1 0.00046 0.01938 0.02300
Ti2 0.00019 -0.01437 -0.00167
Mn1 0.00094 0.00938 -0.00888
Mn2 -0.00029 0.00258 -0.00082
Mn3 -0.00045 0.03482 0.00023
Mn4 0.00020 0.00115 -0.00012
Se1 -0.00135 0.00146 -0.00766
Se2 -0.00074 0.00388 -0.00001
Se3 -0.00015 -0.00127 0.00258
Se4 0.00079 -0.09847 -0.01677
Se5 0.00096 -0.00163 0.00604
Se6 0.00106 -0.00535 -0.00558
Se7 0.00028 0.02948 -0.00138
Se8 -0.00116 0.00035 0.00386

Se4 moved by 0.00000 -0.01499 -0.00050
O1 0.00020 -0.00883 -0.00870
O2 0.00024 -0.00683 0.00771
O3 -0.00092 -0.01158 -0.00866
O4 0.00009 0.01287 -0.00436
Ti1 0.00054 -0.02366 -0.02293
Ti2 0.00006 0.01188 0.00752
Mn1 -0.00075 -0.01137 0.00847
Mn2 -0.00030 -0.00227 0.00470
Mn3 0.00014 -0.02902 0.00349
Mn4 0.00015 -0.00126 0.00413
Se1 -0.00174 -0.00023 -0.00898
Se2 0.00072 0.00210 0.00707
Se3 -0.00010 -0.00288 -0.00071
Se4 0.00029 0.09731 0.01511
Se5 0.00129 -0.00031 0.00664
Se6 0.00093 0.00053 -0.00835
Se7 0.00038 -0.02896 -0.00015
Se8 -0.00122 0.00252 -0.00199

Se4 moved by 0.00103 0.00286 0.01469
O1 0.00025 0.01560 0.01164
O2 0.00042 -0.00246 0.00084
O3 -0.00030 0.01144 0.00447
O4 -0.00032 -0.00307 0.02120
Ti1 0.00056 0.01314 0.05204
Ti2 0.00023 -0.01020 -0.00482
Mn1 -0.00021 -0.01085 0.00961
Mn2 -0.00026 0.00277 -0.00548
Mn3 0.00269 0.00343 0.01385
Mn4 0.00034 0.00178 -0.00234
Se1 -0.00166 0.00166 -0.00854
Se2 -0.00020 0.00210 0.01728
Se3 -0.00002 -0.00079 0.00406
Se4 -0.00260 -0.02912 -0.11626
Se5 0.00117 -0.00048 0.00556
Se6 0.00094 -0.00286 -0.00342
Se7 0.00001 0.00809 -0.00683
Se8 -0.00104 -0.00019 0.00718

Se4 moved by -0.00103 -0.00286 -0.01469
O1 0.00008 -0.01386 -0.01360
O2 0.00021 0.00440 -0.00244
O3 -0.00171 -0.01397 -0.00568
O4 0.00022 0.00572 -0.02431
Ti1 0.00052 -0.01899 -0.05355
Ti2 0.00002 0.00783 0.01074
Mn1 0.00043 0.00876 -0.01058
Mn2 -0.00034 -0.00250 0.00945
Mn3 -0.00295 0.00050 -0.00990
Mn4 0.00002 -0.00194 0.00640
Se1 -0.00143 -0.00043 -0.00807
Se2 0.00021 0.00389 -0.00994
Se3 -0.00023 -0.00337 -0.00223
Se4 0.00352 0.03167 0.11686
Se5 0.00109 -0.00149 0.00713
Se6 0.00105 -0.00196 -0.01030
Se7 0.00065 -0.00737 0.00540
Se8 -0.00134 0.00309 -0.00536

Se5 moved by 0.01500 -0.00001 0.00006
O1 0.00022 0.00098 -0.00092
O2 0.00024 0.00081 -0.00061
O3 -0.00139 -0.00098 -0.00046
O4 -0.00010 0.00123 -0.00117
Ti1 0.00049 -0.00184 0.00063
Ti2 0.00016 -0.00119 0.00297
Mn1 0.02228 0.00173 -0.00304
Mn2 -0.00030 0.00017 0.00200
Mn3 -0.00040 0.00178 0.00152
Mn4 0.00016 -0.00005 0.00199
Se1 0.01213 0.00369 0.00081
Se2 -0.00232 0.00176 0.00240
Se3 -0.00011 -0.00213 0.00092
Se4 0.00059 -0.00061 -0.00130
Se5 -0.02624 -0.00680 -0.00262
Se6 -0.00438 -0.00106 -0.00438
Se7 0.00018 0.00096 -0.00035
Se8 -0.00120 0.00156 0.00162

Se5 moved by -0.01500 0.00001 -0.00006
O1 0.00012 0.00099 -0.00079
O2 0.00039 0.00120 -0.00110
O3 -0.00061 -0.00137 -0.00071
O4 -0.00001 0.00119 -0.00121
Ti1 0.00051 -0.00149 0.00100
Ti2 0.00010 -0.00137 0.00289
Mn1 -0.02201 -0.00193 0.00113
Mn2 -0.00029 0.00015 0.00193
Mn3 0.00011 0.00224 0.00253
Mn4 0.00019 -0.00008 0.00204
Se1 -0.01541 -0.00232 -0.01825
Se2 0.00232 0.00428 0.00467
Se3 -0.00014 -0.00201 0.00094
Se4 0.00043 -0.00028 -0.00143
Se5 0.02872 0.00391 0.01678
Se6 0.00630 -0.00419 -0.00953
Se7 0.00046 -0.00025 -0.00112
Se8 -0.00117 0.00135 0.00025

Se5 moved by 0.00000 0.01499 0.00050
O1 0.00013 0.00068 -0.00075
O2 0.00033 0.00142 -0.00080
O3 -0.00102 -0.00158 -0.00083
O4 -0.00001 0.00127 -0.00098
Ti1 0.00047 -0.00151 0.00134
Ti2 0.00012 -0.00096 0.00268
Mn1 0.00017 0.02145 -0.01232
Mn2 -0.00027 -0.00018 0.00193
Mn3 -0.00023 0.00173 0.00339
Mn4 0.00031 0.00023 0.00118
Se1 0.00155 0.02345 0.03866
Se2 0.00215 0.02462 0.02065
Se3 0.00019 -0.00187 0.00240
Se4 0.00041 -0.00112 -0.00075
Se5 -0.00441 -0.09136 -0.05312
Se6 0.00071 0.02070 -0.00550
Se7 0.00059 0.00171 0.00184
Se8 -0.00118 0.00134 0.00101

Se5 moved by 0.00000 -0.01499 -0.00050
O1 0.00020 0.00130 -0.00099
O2 0.00030 0.00061 -0.00092
O3 -0.00097 -0.00076 -0.00035
O4 -0.00010 0.00117 -0.00142
Ti1 0.00052 -0.00185 0.00031
Ti2 0.00013 -0.00159 0.00324
Mn1 0.00008 -0.02237 0.01048
Mn2 -0.00032 0.00049 0.00201
Mn3 -0.00007 0.00228 0.00062
Mn4 0.00005 -0.00035 0.00280
Se1 -0.00459 -0.02291 -0.05504
Se2 -0.00215 -0.01833 -0.01346
Se3 -0.00045 -0.00224 -0.00052
Se4 0.00062 0.00026 -0.00201
Se5 0.00658 0.08849 0.06587
Se6 0.00130 -0.02484 -0.00808
Se7 0.00006 -0.00088 -0.00333
Se8 -0.00119 0.00155 0.00082

Se5 moved by 0.00103 0.00286 0.01469
O1 0.00030 0.00093 -0.00001
O2 0.00026 0.00115 -0.00015
O3 -0.00118 -0.00126 -0.00073
O4 -0.00005 0.00082 -0.00068
Ti1 0.00050 -0.00120 0.00028
Ti2 0.00028 -0.00130 0.00157
Mn1 0.00131 0.00371 -0.00417
Mn2 -0.00028 0.00018 0.00173
Mn3 -0.00021 0.00254 0.00220
Mn4 0.00018 -0.00022 0.00101
Se1 0.00730 0.04919 0.17710
Se2 -0.00109 -0.00901 0.00197
Se3 0.00053 -0.00214 0.00198
Se4 0.00041 -0.00086 -0.00197
Se5 -0.01099 -0.07247 -0.19712
Se6 0.00385 0.02296 0.00377
Se7 -0.00024 0.00441 0.01013
Se8 -0.00087 0.00258 0.00309

Se5 moved by -0.00103 -0.00286 -0.01469
O1 0.00004 0.00106 -0.00166
O2 0.00038 0.00085 -0.00150
O3 -0.00080 -0.00110 -0.00039
O4 -0.00007 0.00156 -0.00167
Ti1 0.00050 -0.00202 0.00130
Ti2 -0.00003 -0.00126 0.00421
Mn1 -0.00113 -0.00484 0.00257
Mn2 -0.00031 0.00016 0.00217
Mn3 -0.00008 0.00135 0.00173
Mn4 0.00018 0.00009 0.00299
Se1 -0.00953 -0.04352 -0.18017
Se2 0.00104 0.01457 0.00506
Se3 -0.00078 -0.00196 -0.00014
Se4 0.00062 -0.00004 -0.00078
Se5 0.01234 0.06614 0.19624
Se6 -0.00181 -0.02762 -0.01718
Se7 0.00094 -0.00371 -0.01157
Se8 -0.00150 0.00032 -0.00117

Se6 moved by 0.01500 -0.00001 0.00006
O1 0.00030 0.00075 -0.00059
O2 0.00037 0.00110 -0.00131
O3 -0.00081 -0.00167 -0.00079
O4 -0.00022 0.00141 -0.00144
Ti1 0.00074 -0.00141 0.00128
Ti2 0.00018 -0.00044 0.00306
Mn1 -0.00133 0.00266 0.00047
Mn2 -0.00023 -0.00013 0.00216
Mn3 -0.00015 0.00137 0.00275
Mn4 0.00080 -0.00074 -0.00137
Se1 0.00888 0.00214 -0.01010
Se2 0.01181 0.00084 0.01656
Se3 0.00022 -0.00219 0.00162
Se4 0.00316 -0.00036 -0.00162
Se5 -0.00419 -0.00141 0.00981
Se6 -0.01959 -0.00294 -0.02092
Se7 0.00059 0.00026 -0.00096
Se8 -0.00051 0.00079 0.00139

Se6 moved by -0.01500 0.00001 -0.00006
O1 0.00004 0.00123 -0.00114
O2 0.00026 0.00092 -0.00040
O3 -0.00118 -0.00068 -0.00038
O4 0.00010 0.00102 -0.00094
Ti1 0.00026 -0.00194 0.00035
Ti2 0.00008 -0.00212 0.00282
Mn1 0.00156 -0.00391 -0.00167
Mn2 -0.00035 0.00045 0.00177
Mn3 -0.00015 0.00261 0.00128
Mn4 -0.00036 0.00062 0.00537
Se1 -0.01195 -0.00036 -0.00663
Se2 -0.01147 0.00509 -0.00862
Se3 -0.00045 -0.00194 0.00027
Se4 -0.00213 -0.00052 -0.00113
Se5 0.00650 -0.00058 0.00307
Se6 0.02099 -0.00248 0.00600
Se7 0.00008 0.00050 -0.00053
Se8 -0.00184 0.00210 0.00050

Se6 moved by 0.00000 0.01499 0.00050
O1 0.00017 0.00180 -0.00003
O2 0.00031 0.00002 0.00027
O3 -0.00108 -0.00021 0.00009
O4 -0.00018 0.00087 -0.00069
Ti1 0.00048 -0.00221 -0.00098
Ti2 0.00014 -0.00216 0.00116
Mn1 -0.00040 -0.00166 -0.00210
Mn2 -0.00033 0.00103 0.00160
Mn3 -0.00019 0.00188 0.00228
Mn4 -0.00059 -0.00138 0.00244
Se1 0.00171 0.07990 -0.01449
Se2 -0.00094 0.01798 -0.00995
Se3 -0.00080 -0.00021 0.00088
Se4 0.00035 -0.00336 -0.00109
Se5 0.00273 0.02088 0.02802
Se6 0.00028 -0.11786 -0.00701
Se7 0.00005 0.00173 -0.00064
Se8 -0.00168 0.00298 0.00027

Se6 moved by 0.00000 -0.01499 -0.00050
O1 0.00017 0.00022 -0.00165
O2 0.00033 0.00201 -0.00191
O3 -0.00091 -0.00211 -0.00124
O4 0.00006 0.00150 -0.00164
Ti1 0.00052 -0.00115 0.00254
Ti2 0.00012 -0.00046 0.00462
Mn1 0.00066 0.00033 0.00045
Mn2 -0.00026 -0.00068 0.00229
Mn3 -0.00011 0.00214 0.00164
Mn4 0.00094 0.00128 0.00166
Se1 -0.00507 -0.08585 -0.00158
Se2 0.00102 -0.01224 0.01773
Se3 0.00053 -0.00390 0.00090
Se4 0.00067 0.00245 -0.00156
Se5 -0.00043 -0.02327 -0.01551
Se6 0.00180 0.12084 -0.00775
Se7 0.00063 -0.00089 -0.00069
Se8 -0.00066 -0.00019 0.00174

Se6 moved by 0.00103 0.00286 0.01469
O1 0.00007 0.00091 -0.00059
O2 0.00041 0.00077 -0.00119
O3 -0.00098 -0.00090 -0.00062
O4 -0.00022 0.00167 -0.00100
Ti1 0.00064 -0.00329 0.00059
Ti2 -0.00017 -0.00104 0.00333
Mn1 -0.00015 0.01184 0.01265
Mn2 -0.00044 0.00003 0.00189
Mn3 -0.00027 0.00184 0.00515
Mn4 -0.00130 0.00018 -0.00042
Se1 -0.00213 0.01220 0.00265
Se2 0.01091 -0.00801 0.15653
Se3 0.00035 -0.00065 0.00347
Se4 0.00180 0.00025 0.00175
Se5 0.00350 0.00406 0.02061
Se6 -0.01222 -0.01886 -0.20810
Se7 0.00021 0.00037 -0.00181
Se8 0.00001 -0.00135 0.00513

Se6 moved by -0.00103 -0.00286 -0.01469
O1 0.00027 0.00107 -0.00113
O2 0.00023 0.00122 -0.00052
O3 -0.00102 -0.00143 -0.00055
O4 0.00010 0.00077 -0.00139
Ti1 0.00035 -0.00010 0.00105
Ti2 0.00041 -0.00150 0.00255
Mn1 0.00041 -0.01348 -0.01423
Mn2 -0.00016 0.00029 0.00205
Mn3 -0.00003 0.00218 -0.00115
Mn4 0.00161 -0.00031 0.00435
Se1 -0.00095 -0.01076 -0.01919
Se2 -0.01206 0.01613 -0.16104
Se3 -0.00060 -0.00340 -0.00158
Se4 -0.00079 -0.00114 -0.00449
Se5 -0.00130 -0.00615 -0.00827
Se6 0.01540 0.01211 0.20636
Se7 0.00045 0.00039 0.00033
Se8 -0.00233 0.00412 -0.00314

Se7 moved by 0.01500 -0.00001 0.00006
O1 -0.00021 0.00101 -0.00091
O2 0.00424 0.00101 -0.00100
O3 0.01295 -0.00108 -0.00065
O4 0.00150 0.00115 -0.00123
Ti1 -0.00006 -0.00161 0.00082
Ti2 -0.00065 -0.00140 0.00307
Mn1 0.00285 -0.00174 -0.00133
Mn2 -0.00014 0.00020 0.00205
Mn3 0.04870 0.00166 0.00215
Mn4 0.00016 -0.00015 0.00202
Se1 0.00004 0.00077 -0.00773
Se2 0.00026 0.00295 0.00346
Se3 -0.00012 -0.00209 0.00094
Se4 -0.00459 -0.00060 -0.00141
Se5 0.00099 -0.00066 0.00573
Se6 0.00124 -0.00272 -0.00704
Se7 -0.06593 0.00173 0.00009
Se8 -0.00125 0.00157 0.00100

Se7 moved by -0.01500 0.00001 -0.00006
O1 0.00054 0.00093 -0.00081
O2 -0.00360 0.00096 -0.00085
O3 -0.01494 -0.00114 -0.00074
O4 -0.00162 0.00116 -0.00113
Ti1 0.00105 -0.00142 0.00082
Ti2 0.00090 -0.00118 0.00285
Mn1 -0.00260 0.00019 -0.00001
Mn2 -0.00045 0.00012 0.00193
Mn3 -0.04902 -0.00025 0.00120
Mn4 0.00020 0.00000 0.00198
Se1 -0.00314 0.00053 -0.00888
Se2 -0.00028 0.00299 0.00372
Se3 -0.00012 -0.00206 0.00094
Se4 0.00562 -0.00046 -0.00144
Se5 0.00126 -0.00124 0.00694
Se6 0.00074 -0.00214 -0.00686
Se7 0.06660 0.00167 -0.00050
Se8 -0.00112 0.00135 0.00085

Se7 moved by 0.00000 0.01499 0.00050
O1 0.00020 -0.00177 -0.00099
O2 0.00022 0.00202 0.01018
O3 -0.00105 0.00003 -0.01214
O4 -0.00005 0.01387 -0.00832
Ti1 0.00059 -0.01063 0.00612
Ti2 0.00016 0.00812 0.00201
Mn1 -0.00126 0.01488 0.01801
Mn2 -0.00030 -0.00231 0.00324
Mn3 0.00063 0.04160 0.00872
Mn4 0.00019 -0.00007 0.00206
Se1 -0.00185 -0.00199 -0.00944
Se2 0.00004 0.00209 0.00438
Se3 -0.00009 -0.00253 0.00036
Se4 0.00070 0.02882 0.00058
Se5 0.00172 0.00026 0.01053
Se6 0.00087 -0.00108 -0.00724
Se7 0.00048 -0.09310 -0.02882
Se8 -0.00118 0.00182 0.00078

Se7 moved by 0.00000 -0.01499 -0.00050
O1 0.00014 0.00372 -0.00055
O2 0.00042 0.00004 -0.01179
O3 -0.00095 -0.00250 0.01096
O4 -0.00006 -0.01131 0.00595
Ti1 0.00042 0.00763 -0.00499
Ti2 0.00010 -0.01067 0.00359
Mn1 0.00143 -0.01565 -0.01803
Mn2 -0.00030 0.00262 0.00064
Mn3 -0.00096 -0.03956 -0.00539
Mn4 0.00017 -0.00002 0.00191
Se1 -0.00123 0.00327 -0.00724
Se2 -0.00006 0.00384 0.00280
Se3 -0.00016 -0.00160 0.00153
Se4 0.00033 -0.02945 -0.00341
Se5 0.00052 -0.00222 0.00207
Se6 0.00112 -0.00372 -0.00665
Se7 0.00028 0.09457 0.02749
Se8 -0.00119 0.00105 0.00111

Se7 moved by 0.00103 0.00286 0.01469
O1 0.00017 -0.00193 0.00901
O2 0.00057 0.00417 0.01426
O3 0.00007 -0.00919 0.00620
O4 0.00007 -0.00508 0.00407
Ti1 0.00041 0.00881 0.00741
Ti2 0.00014 0.00335 -0.00690
Mn1 -0.00139 0.02205 0.02642
Mn2 -0.00026 -0.00078 -0.00130
Mn3 0.00377 0.01715 0.01472
Mn4 0.00020 0.00085 -0.00023
Se1 -0.00197 -0.00148 -0.00758
Se2 0.00017 0.00236 0.00445
Se3 0.00001 -0.00185 0.00236
Se4 0.00021 0.00476 -0.00697
Se5 0.00158 0.00147 0.01749
Se6 0.00077 -0.00212 -0.00807
Se7 -0.00346 -0.04342 -0.07977
Se8 -0.00107 0.00090 0.00443

Se7 moved by -0.00103 -0.00286 -0.01469
O1 0.00018 0.00397 -0.01096
O2 0.00004 -0.00229 -0.01617
O3 -0.00211 0.00695 -0.00729
O4 -0.00019 0.00745 -0.00645
Ti1 0.00060 -0.01170 -0.00605
Ti2 0.00012 -0.00596 0.01265
Mn1 0.00149 -0.02179 -0.02614
Mn2 -0.00034 0.00111 0.00520
Mn3 -0.00424 -0.01341 -0.01064
Mn4 0.00016 -0.00096 0.00425
Se1 -0.00111 0.00275 -0.00897
Se2 -0.00018 0.00356 0.00273
Se3 -0.00026 -0.00228 -0.00049
Se4 0.00081 -0.00557 0.00426
Se5 0.00069 -0.00338 -0.00471
Se6 0.00120 -0.00270 -0.00582
Se7 0.00444 0.04230 0.07715
Se8 -0.00131 0.00198 -0.00255

Se8 moved by 0.01500 -0.00001 0.00006
O1 0.01810 0.00105 -0.00071
O2 -0.00350 0.00091 -0.00074
O3 0.00155 -0.00094 -0.00047
O4 0.00107 0.00110 -0.00108
Ti1 0.00114 -0.00168 0.00062
Ti2 0.00249 -0.00175 0.00259
Mn1 0.00010 -0.00071 -0.00062
Mn2 0.00281 0.00057 0.00179
Mn3 -0.00028 0.00202 0.00187
Mn4 0.04093 0.00271 0.00189
Se1 -0.00119 0.00130 -0.00731
Se2 -0.00018 0.00308 0.00351
Se3 -0.00368 -0.00214 0.00106
Se4 0.00075 -0.00039 -0.00122
Se5 0.00111 -0.00096 0.00666
Se6 0.00166 -0.00300 -0.00567
Se7 0.00027 0.00037 -0.00061
Se8 -0.06314 -0.00152 -0.00154

Se8 moved by -0.01500 0.00001 -0.00006
O1 -0.01776 0.00115 -0.00069
O2 0.00413 0.00116 -0.00108
O3 -0.00354 -0.00154 -0.00071
O4 -0.00119 0.00127 -0.00122
Ti1 -0.00015 -0.00163 0.00093
Ti2 -0.00221 -0.00078 0.00289
Mn1 0.00014 -0.00071 -0.00057
Mn2 -0.00340 -0.00021 0.00198
Mn3 -0.00002 0.00196 0.00215
Mn4 -0.04055 -0.00046 0.00203
Se1 -0.00185 0.00003 -0.00934
Se2 0.00017 0.00284 0.00366
Se3 0.00344 -0.00205 0.00087
Se4 0.00028 -0.00047 -0.00153
Se5 0.00113 -0.00095 0.00600
Se6 0.00034 -0.00188 -0.00822
Se7 0.00040 0.00037 -0.00089
Se8 0.06064 0.00190 0.00376

Se8 moved by 0.00000 0.01499 0.00050
O1 0.00032 0.00188 0.00937
O2 0.00029 -0.00899 -0.01108
O3 -0.00092 0.00061 -0.00170
O4 -0.00003 0.00802 -0.00650
Ti1 0.00048 -0.00664 0.00633
Ti2 -0.00016 0.02708 0.03304
Mn1 0.00007 -0.00048 -0.00059
Mn2 0.00002 0.00932 -0.00681
Mn3 -0.00017 0.00206 0.00334
Mn4 0.00190 0.04792 0.00151
Se1 -0.00140 0.00076 -0.00759
Se2 0.00001 0.00276 0.00363
Se3 -0.00009 0.02263 0.00191
Se4 0.00062 -0.00140 -0.00269
Se5 0.00124 -0.00111 0.00758
Se6 0.00036 -0.00074 -0.00987
Se7 0.00045 0.00078 -0.00127
Se8 -0.00299 -0.10446 -0.01859

Se8 moved by 0.00000 -0.01499 -0.00050
O1 0.00002 -0.00011 -0.01130
O2 0.00035 0.01098 0.00915
O3 -0.00108 -0.00311 0.00042
O4 -0.00008 -0.00561 0.00406
Ti1 0.00052 0.00337 -0.00444
Ti2 0.00041 -0.02945 -0.02621
Mn1 0.00017 -0.00097 -0.00066
Mn2 -0.00063 -0.00990 0.01173
Mn3 -0.00013 0.00194 0.00071
Mn4 -0.00147 -0.04602 0.00246
Se1 -0.00169 0.00046 -0.00906
Se2 -0.00003 0.00319 0.00355
Se3 -0.00016 -0.02674 -0.00013
Se4 0.00041 0.00049 -0.00013
Se5 0.00100 -0.00082 0.00508
Se6 0.00162 -0.00405 -0.00401
Se7 0.00022 -0.00002 -0.00024
Se8 0.00056 0.10639 0.01904

Se8 moved by 0.00103 0.00286 0.01469
O1 0.00203 0.01862 0.01672
O2 -0.00015 -0.01261 0.02188
O3 -0.00067 0.01614 0.00851
O4 0.00004 0.00060 -0.00160
Ti1 0.00065 -0.00939 -0.01235
Ti2 -0.00026 0.00971 0.06512
Mn1 0.00021 -0.00040 -0.00283
Mn2 -0.00008 -0.00745 0.01792
Mn3 -0.00013 0.00204 -0.00466
Mn4 0.00344 0.01305 0.01249
Se1 -0.00098 0.00085 -0.00487
Se2 -0.00017 0.00377 0.00432
Se3 -0.00035 0.00054 -0.00481
Se4 0.00068 0.00206 0.00411
Se5 0.00179 -0.00098 0.00862
Se6 0.00131 -0.00297 -0.00321
Se7 0.00040 0.00017 0.00269
Se8 -0.00778 -0.03372 -0.12804

Se8 moved by -0.00103 -0.00286 -0.01469
O1 -0.00164 -0.01639 -0.01833
O2 0.00077 0.01423 -0.02318
O3 -0.00131 -0.01813 -0.00952
O4 -0.00015 0.00191 -0.00087
Ti1 0.00035 0.00594 0.01390
Ti2 0.00038 -0.01047 -0.05435
Mn1 0.00003 -0.00103 0.00158
Mn2 -0.00053 0.00739 -0.01377
Mn3 -0.00017 0.00195 0.00858
Mn4 -0.00304 -0.01332 -0.00871
Se1 -0.00216 0.00038 -0.01192
Se2 0.00015 0.00217 0.00278
Se3 0.00010 -0.00471 0.00668
Se4 0.00034 -0.00290 -0.00682
Se5 0.00043 -0.00097 0.00395
Se6 0.00064 -0.00182 -0.01075
Se7 0.00025 0.00057 -0.00416
Se8 0.00556 0.03521 0.12492
```

### The modes' shifts

Each relaxed mode's eigenvector was applied to the two cells' dynamical matrices, which gives its frequency in each to first order and keeps the modes paired. The bulk modulus from the two cells is 0.7830/0.02400 = 32.6 GPa. For the highest mode the slope is (835.65 − 830.44)/0.7830 = 6.66 cm⁻¹ per GPa, and its Grüneisen parameter, the modulus times the slope over the frequency, is 32.6 × 6.66/833.1 = 0.26. An error bar is half the difference between the slopes from squeezing and from stretching, so it holds both the noise and the curvature.

| cm⁻¹ | Symmetry | Squeezed | Stretched | Slope (cm⁻¹ per GPa) | Grüneisen parameter | Kinetic energy and motion |
| --- | --- | --- | --- | --- | --- | --- |
| 23.72 | A | 24.70 | 23.01 | 2.16 ± 0.34 | 2.97 | Se 68%, Mn 21% |
| 31.94 | A | 34.23 | 30.27 | 5.06 ± 0.73 | 5.17 | Se 88% |
| 35.09 | A | 36.30 | 34.08 | 2.84 ± 0.22 | 2.64 | Se 67%, Mn 21% |
| 45.17 | A | 45.34 | 45.28 | 0.08 ± 0.36 | 0.06 | Se 93% |
| 50.00 | A | 50.02 | 50.09 | -0.09 ± 0.14 | -0.06 | Se 89% |
| 54.89 | A | 55.16 | 54.70 | 0.60 ± 0.10 | 0.35 | Se 70%, Mn 29% |
| 60.60 | A | 62.40 | 58.99 | 4.36 ± 0.18 | 2.34 | Se 70%, Mn 22% |
| 67.20 | A | 69.78 | 64.87 | 6.28 ± 0.25 | 3.05 | Se 73%, Mn 20% |
| 79.02 | A | 79.18 | 78.95 | 0.30 ± 0.11 | 0.12 | Se 59%, Mn 28% |
| 89.45 | A | 89.42 | 89.51 | -0.11 ± 0.04 | -0.04 | Mn 48%, Se 27% |
| 96.10 | A | 96.04 | 96.12 | -0.10 ± 0.07 | -0.03 | Se 60%, Mn 23% |
| 99.23 | A | 99.09 | 99.33 | -0.31 ± 0.06 | -0.10 | Se 71% |
| 103.08 | A | 103.52 | 102.65 | 1.10 ± 0.01 | 0.35 | Se 73%, Mn 21% |
| 110.07 | A | 111.26 | 108.85 | 3.08 ± 0.08 | 0.91 | Se 97% |
| 111.66 | A | 112.52 | 110.86 | 2.13 ± 0.07 | 0.62 | Se 58%, Mn 29% |
| 119.71 | A | 120.49 | 118.96 | 1.95 ± 0.04 | 0.53 | Se 76%, Mn 19% |
| 120.94 | A | 121.30 | 120.62 | 0.86 ± 0.05 | 0.23 | Mn 49%, Se 41% |
| 127.66 | A | 128.03 | 127.19 | 1.08 ± 0.14 | 0.28 | Mn 46%, Se 41% |
| 139.31 | A | 139.81 | 138.85 | 1.23 ± 0.04 | 0.29 | Ti 42%, Mn 32%, O 15% |
| 144.97 | A | 145.29 | 144.58 | 0.92 ± 0.11 | 0.21 | Se 62%, Mn 32% |
| 149.79 | A | 150.65 | 148.85 | 2.30 ± 0.16 | 0.50 | Mn 65%, Se 34% |
| 151.64 | A | 152.64 | 150.65 | 2.54 ± 0.02 | 0.55 | Se 68%, Mn 17% |
| 152.65 | A | 152.96 | 152.44 | 0.66 ± 0.13 | 0.14 | Se 86% |
| 160.44 | A | 161.59 | 159.17 | 3.09 ± 0.20 | 0.63 | Se 70%, Mn 27% |
| 170.12 | A | 172.39 | 167.76 | 5.92 ± 0.20 | 1.13 | Se 51%, Mn 45% |
| 185.66 | A | 188.27 | 183.13 | 6.56 ± 0.02 | 1.15 | Se 55%, Mn 36% |
| 190.40 | A | 191.49 | 188.94 | 3.25 ± 0.51 | 0.56 | Mn 49%, Se 44% |
| 198.26 | A | 200.33 | 196.18 | 5.29 ± 0.09 | 0.87 | Mn 38%, Ti 29%, Se 17% |
| 198.60 | A | 200.14 | 197.06 | 3.93 ± 0.07 | 0.65 | Mn 47%, O 25% |
| 203.65 | A | 205.45 | 201.83 | 4.62 ± 0.08 | 0.74 | Ti 38%, Mn 32%, Se 15% |
| 208.04 | A | 210.76 | 205.22 | 7.07 ± 0.24 | 1.11 | Mn 64%, Se 34% |
| 217.33 | A | 219.21 | 215.31 | 4.98 ± 0.24 | 0.75 | Se 61%, Mn 18% |
| 218.74 | A | 220.64 | 216.52 | 5.26 ± 0.49 | 0.78 | Se 80% |
| 226.42 | A | 227.53 | 225.30 | 2.86 ± 0.05 | 0.41 | Mn 42%, O 29%, Se 15% |
| 238.88 | A | 240.48 | 237.24 | 4.13 ± 0.11 | 0.56 | Mn 72%, Se 27% |
| 248.78 | A | 250.45 | 247.05 | 4.34 ± 0.16 | 0.57 | Mn 44%, Se 28%, Ti 18% |
| 253.18 | A | 253.57 | 252.80 | 0.97 ± 0.02 | 0.13 | O 63%, Ti 34% |
| 263.61 | A | 263.93 | 263.25 | 0.86 ± 0.06 | 0.11 | O 78% |
| 293.13 | A | 291.60 | 294.06 | -3.14 ± 0.73 | -0.35 | Se 98% |
| 305.07 | A | 305.43 | 304.70 | 0.93 ± 0.03 | 0.10 | O 54%, Ti 31% |
| 306.24 | A | 306.38 | 305.44 | 1.20 ± 0.87 | 0.13 | Se 99% |
| 330.13 | A | 331.84 | 328.36 | 4.44 ± 0.16 | 0.44 | Ti 72%, O 20% |
| 363.05 | A | 364.39 | 361.77 | 3.34 ± 0.04 | 0.30 | O 78%, Ti 20% |
| 391.08 | A | 392.80 | 389.34 | 4.43 ± 0.10 | 0.37 | O 86% |
| 412.79 | A | 419.85 | 405.79 | 17.96 ± 0.18 | 1.42 | O 84% |
| 457.73 | A | 458.36 | 457.00 | 1.74 ± 0.16 | 0.12 | O 90% |
| 464.81 | A | 471.61 | 457.95 | 17.44 ± 0.33 | 1.22 | O 85%; stretches Ti–O |
| 508.76 | A | 510.49 | 506.97 | 4.49 ± 0.13 | 0.29 | O 81%, Ti 18%; stretches Ti–O |
| 617.94 | A | 622.73 | 613.10 | 12.30 ± 0.24 | 0.65 | O 97%; stretches Ti–O |
| 751.50 | A | 754.59 | 748.59 | 7.66 ± 0.12 | 0.33 | O 78%, Ti 22%; stretches Ti–O |
| 833.06 | A | 835.65 | 830.44 | 6.66 ± 0.14 | 0.26 | O 75%, Ti 25%; stretches Ti–O |

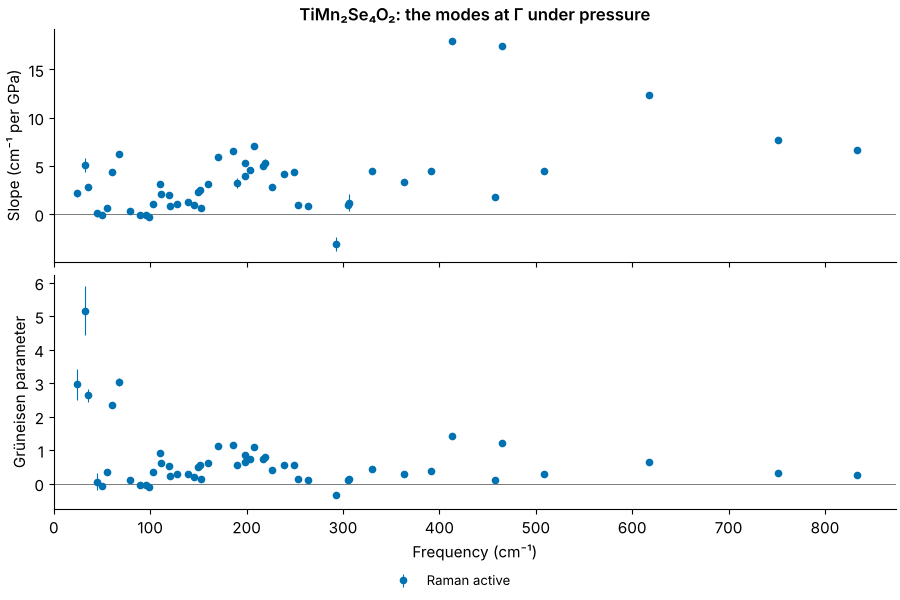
The slope with pressure (top) and the Grüneisen parameter (bottom) of each mode at Γ of polymorph S24 of TiMn2Se4O2. An error bar is half the difference between the slopes from squeezing and from stretching.

The error bars are numerical, and rounded up. They leave out the functional's own error, which is usually the larger, and all effects of temperature.


```
Our DFT code, r²SCAN+rVV10+U with spin, the stress and forces of a strained cell: 18 atoms (P1 at rest), 11×6×3 k-points, 500 eV, 28 s (median of 12 runs) on one NVIDIA H100 GPU
Our DFT code, r²SCAN+rVV10+U with spin, the forces in the squeezed cell: 18 atoms (P1 at rest), 9×5×3 k-points, 500 eV, 6 s (median of 109 runs) on one NVIDIA H100 GPU
Our DFT code, r²SCAN+rVV10+U with spin, the forces in the stretched cell: 18 atoms (P1 at rest), 9×5×3 k-points, 500 eV, 6 s (median of 109 runs) on one NVIDIA H100 GPU
```

## Optical properties of TiMn2Se4O2 in polymorph S24

It is one ordered structure, in space group P1.

#### Set-up

The cell has 18 atoms, and these vectors in Å, which fix the axes x, y and z and all fractional coordinates: a₁ = (3.6983, -0.0005, 0.0519); a₂ = (0.0015, 7.1103, -0.0861); a₃ = (1.0770, 1.8078, 13.8278). The ground state is that of r²SCAN+rVV10 in VASP, at 600 eV on a 9×5×3 mesh, with 156 valence electrons. A Hubbard U − J of 1.9 eV on the d shell of Mn is added, as calculated in VASP for this composition, chosen within the range tried to match HSE06's moment, and the structure is kept as it was relaxed, without a U and with the relaxation's own spins. That relaxation ended with no gap. The spins are in the lowest collinear order that was found for a cell of 18 atoms, with opposed sublattices.

```
       N       E                     dE             d eps       ncg     rms          rms(c)
DAV:   1     0.370158260540E+04    0.37016E+04   -0.71421E+04 30056   0.210E+03
DAV:   2     0.615531721253E+03   -0.30861E+04   -0.30013E+04 45536   0.127E+03
DAV:   3    -0.137953810207E+03   -0.75349E+03   -0.70784E+03 50888   0.763E+02
DAV:   4    -0.284616756500E+03   -0.14666E+03   -0.13841E+03 52224   0.427E+02
DAV:   5    -0.318208547953E+03   -0.33592E+02   -0.32499E+02 52224   0.223E+02
DAV:   6    -0.328069120539E+03   -0.98606E+01   -0.95974E+01 52224   0.130E+02    0.403E+01
DAV:   7    -0.252705174494E+03    0.75364E+02   -0.13866E+02 46976   0.172E+02    0.210E+01
DAV:   8    -0.251033070103E+03    0.16721E+01   -0.43169E+01 52224   0.734E+01    0.120E+01
DAV:   9    -0.251962826910E+03   -0.92976E+00   -0.21028E+01 52224   0.506E+01    0.595E+00
DAV:  10    -0.252678331496E+03   -0.71550E+00   -0.66344E+00 49464   0.322E+01    0.401E+00
DAV:  11    -0.252975704835E+03   -0.29737E+00   -0.29738E+00 49248   0.170E+01    0.192E+00
DAV:  12    -0.253068284342E+03   -0.92580E-01   -0.11519E+00 52208   0.126E+01    0.137E+00
DAV:  13    -0.253106063760E+03   -0.37779E-01   -0.44280E-01 51960   0.806E+00    0.694E-01
DAV:  14    -0.253124601515E+03   -0.18538E-01   -0.17724E-01 52224   0.414E+00    0.444E-01
DAV:  15    -0.253133837486E+03   -0.92360E-02   -0.82555E-02 51848   0.305E+00    0.214E-01
DAV:  16    -0.253138697899E+03   -0.48604E-02   -0.45681E-02 52200   0.190E+00    0.145E-01
DAV:  17    -0.253140302824E+03   -0.16049E-02   -0.22269E-02 51464   0.143E+00    0.816E-02
DAV:  18    -0.253141279774E+03   -0.97695E-03   -0.11149E-02 51120   0.825E-01    0.370E-02
DAV:  19    -0.253141899655E+03   -0.61988E-03   -0.59718E-03 46912   0.570E-01    0.215E-02
DAV:  20    -0.253142243473E+03   -0.34382E-03   -0.33226E-03 39368   0.381E-01    0.200E-02
DAV:  21    -0.253142421577E+03   -0.17810E-03   -0.18868E-03 36360   0.291E-01    0.862E-03
DAV:  22    -0.253142534538E+03   -0.11296E-03   -0.10815E-03 36600   0.199E-01    0.663E-03
DAV:  23    -0.253142596982E+03   -0.62444E-04   -0.60934E-04 30664   0.158E-01    0.363E-03
DAV:  24    -0.253142634790E+03   -0.37807E-04   -0.35325E-04 28536   0.111E-01    0.238E-03
DAV:  25    -0.253142655993E+03   -0.21203E-04   -0.20594E-04 26968   0.882E-02    0.140E-03
DAV:  26    -0.253142668293E+03   -0.12300E-04   -0.12042E-04 25696   0.665E-02    0.110E-03
DAV:  27    -0.253142675246E+03   -0.69533E-05   -0.70162E-05 24712   0.562E-02    0.528E-04
DAV:  28    -0.253142679484E+03   -0.42383E-05   -0.41286E-05 23704   0.432E-02
   1 F= -.25314268E+03 E0= -.25313449E+03  d E =-.163701E-01  mag=    -0.1832
```

Its density was then held while many empty bands were found on other meshes. ε₂ is the sum of the squared dipoles of all the vertical transitions at each energy, broadened by Gaussians of 0.2 eV, and ε₁ follows from it by the Kramers–Kronig relation. This treats electrons and holes as independent, so it has no excitons, no local fields and no transitions that need a phonon. These are the optical run's main settings.

```
ENCUT = 600
NBANDS = 193
ISMEAR = 0
SIGMA = 0.2
ISPIN = 2
LDAU = True
LDAUL = -1 -1 2 -1
LDAUU = 0.0 0.0 1.9 0.0
METAGGA = R2SCAN
LUSE_VDW = True
BPARAM = 11.95
CPARAM = 0.0093
ICHARG = 11
LOPTICS = True
OMEGAMAX = 120
NEDOS = 12001
CSHIFT = 0.01
```

#### Convergence

Bands cross the Fermi level, so there is no gap, and the free electrons screen light with a plasma energy ωp, which their velocities at the Fermi level set. A run is complete up to its top band's lowest level, measured from the Fermi level, and VASP rounds the number of bands up to suit its processors.

On the 6×4×2 mesh VASP gives this tensor of ωp², in eV²:

```
 plasma frequency squared (from intraband transitions)
       5.507       0.119       0.075
       0.119       7.933      -0.096
       0.075      -0.096       0.005
```

On the 7×4×2 mesh VASP gives this tensor of ωp², in eV²:

```
 plasma frequency squared (from intraband transitions)
       6.774       0.023       0.094
       0.023       6.919      -0.085
       0.094      -0.085       0.005
```

On the 8×4×2 mesh VASP gives this tensor of ωp², in eV²:

```
 plasma frequency squared (from intraband transitions)
       7.141       0.019       0.100
       0.019       6.718      -0.083
       0.100      -0.083       0.005
```

| Mesh | Distinct points | Bands | Complete to (eV) | ωp² along x (eV²) | Along y | Along z |
| --- | --- | --- | --- | --- | --- | --- |
| 6×4×2 | 28 | 208 | 24.25 | 5.51 | 7.93 | 0.01 |
| 7×4×2 | 30 | 208 | 24.02 | 6.77 | 6.92 | 0.01 |
| 8×4×2 | 36 | 208 | 24.16 | 7.14 | 6.72 | 0.01 |

A metal's sums are rough, so the meshes are averaged. The free electrons add −ωp² / (ω (ω + iγ)) to the tensor, with an assumed damping γ of 0.1 eV. VASP's mean ωp² is 4.556 eV², whose root is 2.13 eV. That is rough, and its filling is smeared by 0.2 eV. The calculation of the carriers, which interpolates the bands to a far denser mesh, gave principal plasma energies of 0.040, 2.244 and 2.345 eV. Those are used from here on, along their own axes: 0.040 eV along (-0.01, 0.01, 1.00), 2.244 eV along (-0.11, 0.99, -0.01) and 2.345 eV along (0.99, 0.11, 0.01).

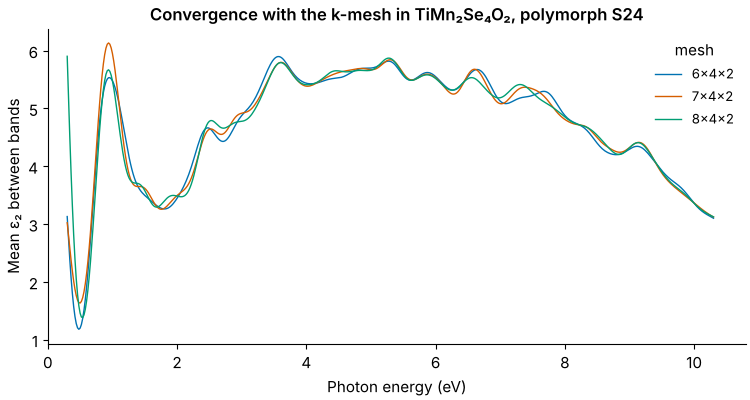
The mean ε₂ of transitions between bands on each k-mesh, as calculated, with no shift and no further smoothing.

#### The spectrum

 These are rows of VASP's imaginary part, every 0.1 eV and then every 0.5, on the 8×4×2 mesh, which has only the transitions between bands.

```
  frequency dependent IMAGINARY DIELECTRIC FUNCTION (independent particle, no local field effects) density-density
     E(ev)      X         Y         Z
    0.100000   11.830789    8.450298    0.666712
    0.200000   14.805975   10.294113    0.917796
    0.300000   10.111969    6.866759    0.726937
    0.400000    4.710903    3.295053    0.433265
    0.500000    2.314868    1.724034    0.322023
    0.600000    2.732670    1.828784    0.436362
    0.700000    4.968835    3.209993    0.682629
    0.800000    7.660959    5.230711    0.912992
    0.900000    9.119076    6.636002    1.026090
    1.000000    8.667832    6.702867    1.065589
    1.100000    7.039787    5.950551    1.139507
    1.200000    5.434170    5.284694    1.296331
    1.300000    4.539837    5.118880    1.526286
    1.400000    4.162148    5.180082    1.759628
    1.500000    3.814477    4.970271    1.952742
    1.600000    3.454996    4.435819    2.211889
    1.700000    3.293869    3.938923    2.651640
    1.800000    3.284063    3.702178    3.199807
    1.900000    3.194700    3.603211    3.665614
    2.000000    2.980559    3.515018    3.957173
    2.100000    2.762005    3.518496    4.158262
    2.200000    2.652056    3.721797    4.512636
    2.300000    2.743471    4.115223    5.217306
    2.400000    3.004275    4.514759    6.029330
    2.500000    3.230304    4.675619    6.431440
    2.600000    3.274306    4.628722    6.325126
    2.700000    3.192378    4.644947    6.142486
    2.800000    3.107734    4.812207    6.164930
    2.900000    3.085747    4.968236    6.218207
    3.000000    3.103338    5.023032    6.203043
    3.100000    3.073032    5.069569    6.344433
    3.200000    2.962603    5.180787    6.780691
    3.300000    2.883578    5.321278    7.373756
    3.400000    3.004926    5.440198    7.913998
    3.500000    3.334451    5.497119    8.243043
    3.600000    3.612168    5.478169    8.288511
    3.700000    3.587072    5.442220    8.123267
    3.800000    3.348471    5.453656    7.890384
    3.900000    3.139944    5.529487    7.682075
    4.000000    3.042660    5.654169    7.532531
    4.100000    3.032858    5.783881    7.448797
    4.200000    3.117678    5.911074    7.396618
    4.300000    3.299368    6.066854    7.324113
    4.400000    3.490048    6.210664    7.212796
    4.500000    3.578208    6.278075    7.090430
    4.600000    3.587912    6.305769    7.005241
    4.700000    3.624696    6.341197    6.956639
    4.800000    3.710536    6.355036    6.905345
    4.900000    3.804891    6.342081    6.819240
    5.000000    3.901774    6.370041    6.711037
    5.100000    4.021876    6.503071    6.652485
    5.200000    4.139953    6.707888    6.649158
    5.300000    4.181653    6.829795    6.586812
    5.400000    4.132341    6.749965    6.387677
    5.500000    4.088313    6.534127    6.134368
    5.600000    4.148553    6.327931    5.993409
    5.700000    4.317440    6.173122    6.035722
    5.800000    4.528617    5.996658    6.171564
    5.900000    4.702769    5.753190    6.273908
    6.000000    4.746568    5.512659    6.294014
    6.100000    4.626262    5.377899    6.239392
    6.200000    4.510107    5.340530    6.138324
    6.300000    4.619375    5.319267    6.043435
    6.400000    4.918274    5.301206    6.026220
    6.500000    5.158834    5.285015    6.098036
    6.600000    5.192760    5.224020    6.147105
    6.700000    5.082761    5.145412    6.055289
    6.800000    4.946467    5.142526    5.823309
    6.900000    4.845979    5.234452    5.546220
    7.000000    4.830166    5.388323    5.335569
    7.100000    4.924098    5.572997    5.259429
    7.200000    5.061806    5.719607    5.294876
    7.300000    5.150112    5.749900    5.339764
    7.400000    5.150606    5.646542    5.324773
    7.500000    5.063102    5.472427    5.283567
    7.600000    4.916057    5.316411    5.285620
    7.700000    4.766934    5.191139    5.337138
    7.800000    4.660113    5.063911    5.360597
    7.900000    4.591458    4.972511    5.267283
    8.000000    4.562464    4.955133    5.038793
    8.100000    4.604568    4.968105    4.745629
    8.200000    4.713669    4.964156    4.494403
    8.300000    4.833231    4.903997    4.339069
    8.400000    4.897093    4.757423    4.248343
    8.500000    4.870351    4.581361    4.158013
    8.600000    4.758219    4.460672    4.028675
    8.700000    4.591618    4.410297    3.876375
    8.800000    4.455681    4.422667    3.753464
    8.900000    4.482797    4.505216    3.684400
    9.000000    4.719063    4.609416    3.633990
    9.100000    5.021470    4.626021    3.559530
    9.200000    5.144123    4.521401    3.469591
    9.300000    4.972020    4.372158    3.396819
    9.400000    4.621619    4.243177    3.347953
    9.500000    4.277005    4.126385    3.305375
    9.600000    4.038919    3.996782    3.255880
    9.700000    3.918043    3.860192    3.195633
    9.800000    3.860793    3.729966    3.119838
    9.900000    3.793472    3.592538    3.028444
   10.000000    3.700560    3.434251    2.938740
   10.100000    3.623970    3.276682    2.868554
   10.200000    3.579692    3.150493    2.814481
   10.300000    3.538147    3.060480    2.771189
   10.500000    3.368054    2.890299    2.720699
   11.000000    2.781517    2.489179    2.520021
   11.500000    2.559339    2.153760    2.172572
   12.000000    2.270047    1.768096    1.903634
   12.500000    2.054666    1.538831    1.867986
   13.000000    2.004670    1.468646    1.589303
   13.500000    1.804565    1.334459    1.408488
   14.000000    1.647171    1.241003    1.191613
   14.500000    1.451987    1.168756    1.044964
   15.000000    1.210357    0.958134    0.887737
   15.500000    0.991134    0.818151    0.735857
   16.000000    0.867716    0.721598    0.667242
   16.500000    0.779039    0.671769    0.647613
   17.000000    0.713276    0.630860    0.586899
   17.500000    0.662247    0.610232    0.540060
   18.000000    0.603608    0.559787    0.503865
   18.500000    0.536669    0.495119    0.465684
   19.000000    0.501181    0.465471    0.443086
   19.500000    0.460676    0.454339    0.416508
   20.000000    0.429867    0.437867    0.400438
   20.500000    0.425246    0.420628    0.386057
   21.000000    0.440627    0.441980    0.414999
   21.500000    0.480037    0.459075    0.451986
   22.000000    0.441087    0.413742    0.415596
   22.500000    0.386377    0.372348    0.387264
   23.000000    0.340778    0.332674    0.354726
   23.500000    0.307893    0.317054    0.321607
   24.000000    0.301234    0.295359    0.309513
```

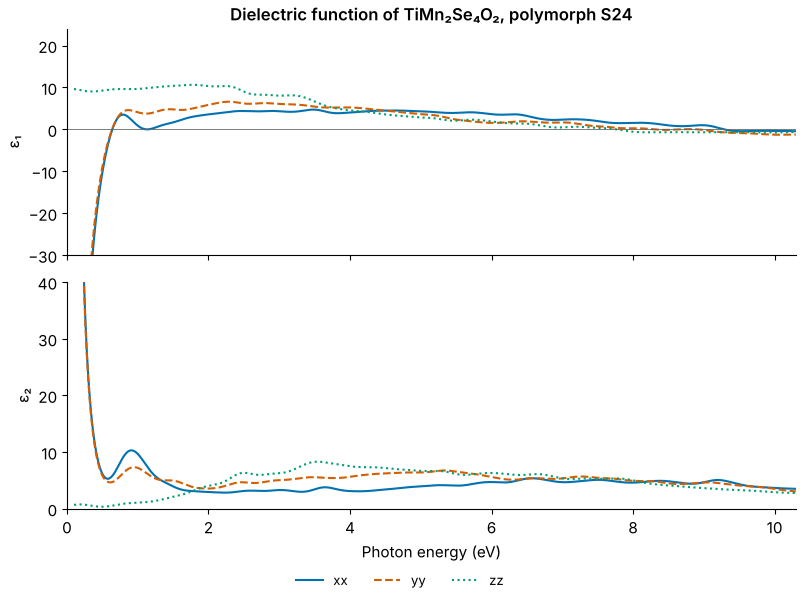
The real (top) and imaginary (bottom) diagonal parts of the dielectric tensor from independent transitions in r²SCAN+rVV10+U, with the free electrons' term. It is drawn from 0.1 eV, with the scales cut.

The table gives the tensor that results, in the axes above, each value as a mean over 0.02 eV. The complex index is n + ik = √ε, the absorption coefficient is α = 4πk/λ, and the reflectance face on is |(√ε − 1)/(√ε + 1)|². In the table n, k and α are those of the mean of the tensor's diagonal, and R is the mean over its three principal polarisations.

| Energy (eV) | ε₁ xx | ε₁ yy | ε₁ zz | ε₂ xx | ε₂ yy | ε₂ zz | n | k | α (1/µm) | R (%) |
| --- | --- | --- | --- | --- | --- | --- | --- | --- | --- | --- |
| 0.2 | -97.14 | -87.92 | 9.33 | 62.01 | 59.76 | 0.76 | 2.533 | 8.062 | 16.34 | 68.4 |
| 0.3 | -45.40 | -41.46 | 9.07 | 23.57 | 22.96 | 0.63 | 1.482 | 5.303 | 16.13 | 66.6 |
| 0.4 | -23.02 | -20.70 | 9.07 | 10.97 | 10.50 | 0.43 | 1.028 | 3.550 | 14.39 | 64.3 |
| 0.5 | -10.32 | -8.99 | 9.26 | 6.17 | 5.87 | 0.35 | 0.992 | 2.082 | 10.55 | 57.7 |
| 0.6 | -2.27 | -1.89 | 9.48 | 5.36 | 4.65 | 0.45 | 1.687 | 1.034 | 6.29 | 37.0 |
| 0.7 | 2.29 | 2.35 | 9.61 | 6.94 | 5.15 | 0.68 | 2.359 | 0.902 | 6.40 | 27.4 |
| 0.8 | 3.52 | 4.31 | 9.61 | 9.20 | 6.36 | 0.89 | 2.627 | 1.043 | 8.46 | 29.9 |
| 0.9 | 2.46 | 4.55 | 9.60 | 10.30 | 7.23 | 1.00 | 2.630 | 1.174 | 10.71 | 31.8 |
| 1.0 | 0.90 | 4.09 | 9.65 | 9.68 | 7.21 | 1.06 | 2.510 | 1.192 | 12.08 | 32.2 |
| 1.1 | 0.07 | 3.77 | 9.78 | 8.04 | 6.50 | 1.14 | 2.394 | 1.092 | 12.18 | 31.2 |
| 1.2 | 0.18 | 3.93 | 9.96 | 6.37 | 5.64 | 1.29 | 2.360 | 0.939 | 11.42 | 29.0 |
| 1.3 | 0.76 | 4.41 | 10.14 | 5.25 | 5.12 | 1.51 | 2.405 | 0.823 | 10.85 | 26.9 |
| 1.4 | 1.26 | 4.78 | 10.28 | 4.56 | 5.01 | 1.80 | 2.456 | 0.772 | 10.95 | 25.6 |
| 1.5 | 1.67 | 4.78 | 10.37 | 3.94 | 4.97 | 2.10 | 2.481 | 0.739 | 11.24 | 24.4 |
| 1.6 | 2.19 | 4.65 | 10.48 | 3.44 | 4.64 | 2.39 | 2.502 | 0.698 | 11.32 | 23.2 |
| 1.7 | 2.72 | 4.75 | 10.60 | 3.19 | 4.14 | 2.77 | 2.542 | 0.662 | 11.41 | 22.4 |
| 1.8 | 3.10 | 5.09 | 10.63 | 3.09 | 3.77 | 3.25 | 2.588 | 0.651 | 11.88 | 22.3 |
| 1.9 | 3.36 | 5.49 | 10.51 | 3.02 | 3.60 | 3.71 | 2.624 | 0.656 | 12.63 | 22.4 |
| 2.0 | 3.58 | 5.86 | 10.33 | 2.95 | 3.56 | 4.04 | 2.651 | 0.663 | 13.45 | 22.6 |
| 2.1 | 3.78 | 6.21 | 10.25 | 2.89 | 3.65 | 4.28 | 2.683 | 0.672 | 14.31 | 23.0 |
| 2.2 | 3.98 | 6.50 | 10.33 | 2.84 | 3.90 | 4.65 | 2.724 | 0.697 | 15.54 | 23.5 |
| 2.3 | 4.20 | 6.61 | 10.29 | 2.86 | 4.28 | 5.32 | 2.757 | 0.753 | 17.56 | 24.2 |
| 2.4 | 4.36 | 6.44 | 9.81 | 2.99 | 4.60 | 6.04 | 2.748 | 0.827 | 20.11 | 24.7 |
| 2.5 | 4.39 | 6.19 | 9.02 | 3.14 | 4.67 | 6.34 | 2.701 | 0.873 | 22.11 | 24.7 |
| 2.6 | 4.33 | 6.11 | 8.44 | 3.19 | 4.56 | 6.17 | 2.657 | 0.874 | 23.03 | 24.3 |
| 2.7 | 4.31 | 6.22 | 8.29 | 3.15 | 4.57 | 5.98 | 2.648 | 0.862 | 23.59 | 24.1 |
| 2.8 | 4.37 | 6.28 | 8.27 | 3.14 | 4.74 | 6.04 | 2.659 | 0.873 | 24.76 | 24.3 |
| 2.9 | 4.41 | 6.20 | 8.15 | 3.22 | 4.94 | 6.19 | 2.658 | 0.900 | 26.45 | 24.6 |
| 3.0 | 4.34 | 6.08 | 8.06 | 3.30 | 5.04 | 6.27 | 2.646 | 0.920 | 27.98 | 24.7 |
| 3.1 | 4.22 | 6.01 | 8.11 | 3.25 | 5.11 | 6.45 | 2.643 | 0.934 | 29.35 | 24.7 |
| 3.2 | 4.21 | 5.96 | 8.13 | 3.10 | 5.23 | 6.89 | 2.649 | 0.958 | 31.07 | 24.9 |
| 3.3 | 4.37 | 5.85 | 7.90 | 2.99 | 5.40 | 7.48 | 2.652 | 0.997 | 33.34 | 25.2 |
| 3.4 | 4.62 | 5.66 | 7.37 | 3.08 | 5.53 | 8.00 | 2.642 | 1.048 | 36.12 | 25.8 |
| 3.5 | 4.72 | 5.43 | 6.65 | 3.42 | 5.56 | 8.28 | 2.610 | 1.102 | 39.10 | 26.2 |
| 3.6 | 4.47 | 5.26 | 5.95 | 3.74 | 5.50 | 8.26 | 2.555 | 1.141 | 41.65 | 26.2 |
| 3.7 | 4.08 | 5.20 | 5.42 | 3.74 | 5.43 | 8.07 | 2.495 | 1.151 | 43.18 | 25.8 |
| 3.8 | 3.87 | 5.21 | 5.05 | 3.47 | 5.42 | 7.87 | 2.451 | 1.140 | 43.89 | 25.3 |
| 3.9 | 3.91 | 5.25 | 4.75 | 3.23 | 5.48 | 7.68 | 2.429 | 1.125 | 44.48 | 25.0 |
| 4.0 | 4.03 | 5.24 | 4.53 | 3.11 | 5.64 | 7.50 | 2.419 | 1.119 | 45.38 | 24.9 |
| 4.1 | 4.16 | 5.15 | 4.40 | 3.08 | 5.82 | 7.37 | 2.415 | 1.123 | 46.67 | 25.0 |
| 4.2 | 4.29 | 5.00 | 4.25 | 3.09 | 5.97 | 7.34 | 2.409 | 1.135 | 48.32 | 25.1 |
| 4.3 | 4.40 | 4.84 | 4.04 | 3.17 | 6.08 | 7.34 | 2.399 | 1.153 | 50.25 | 25.4 |
| 4.4 | 4.47 | 4.66 | 3.79 | 3.29 | 6.18 | 7.28 | 2.382 | 1.172 | 52.25 | 25.6 |
| 4.5 | 4.49 | 4.48 | 3.56 | 3.40 | 6.24 | 7.17 | 2.363 | 1.186 | 54.08 | 25.7 |
| 4.6 | 4.51 | 4.31 | 3.38 | 3.51 | 6.30 | 7.05 | 2.346 | 1.198 | 55.83 | 25.8 |
| 4.7 | 4.50 | 4.14 | 3.24 | 3.65 | 6.36 | 6.94 | 2.330 | 1.212 | 57.73 | 25.9 |
| 4.8 | 4.45 | 3.95 | 3.11 | 3.78 | 6.40 | 6.86 | 2.311 | 1.228 | 59.74 | 26.0 |
| 4.9 | 4.38 | 3.77 | 2.97 | 3.87 | 6.40 | 6.78 | 2.290 | 1.241 | 61.62 | 26.1 |
| 5.0 | 4.32 | 3.64 | 2.86 | 3.96 | 6.40 | 6.68 | 2.273 | 1.249 | 63.32 | 26.1 |
| 5.1 | 4.25 | 3.54 | 2.78 | 4.06 | 6.47 | 6.64 | 2.263 | 1.264 | 65.34 | 26.2 |
| 5.2 | 4.13 | 3.36 | 2.64 | 4.14 | 6.61 | 6.67 | 2.247 | 1.292 | 68.11 | 26.5 |
| 5.3 | 4.00 | 3.05 | 2.38 | 4.16 | 6.74 | 6.63 | 2.211 | 1.321 | 70.97 | 26.8 |
| 5.4 | 3.93 | 2.66 | 2.14 | 4.11 | 6.71 | 6.42 | 2.162 | 1.329 | 72.76 | 26.7 |
| 5.5 | 3.94 | 2.35 | 2.08 | 4.07 | 6.56 | 6.14 | 2.126 | 1.314 | 73.27 | 26.4 |
| 5.6 | 4.03 | 2.14 | 2.20 | 4.12 | 6.38 | 5.98 | 2.116 | 1.299 | 73.71 | 26.1 |
| 5.7 | 4.08 | 1.95 | 2.31 | 4.30 | 6.23 | 6.03 | 2.117 | 1.303 | 75.28 | 26.3 |
| 5.8 | 4.01 | 1.77 | 2.28 | 4.52 | 6.05 | 6.17 | 2.107 | 1.324 | 77.84 | 26.6 |
| 5.9 | 3.83 | 1.63 | 2.12 | 4.67 | 5.84 | 6.28 | 2.081 | 1.344 | 80.40 | 26.8 |
| 6.0 | 3.63 | 1.55 | 1.90 | 4.71 | 5.59 | 6.31 | 2.047 | 1.352 | 82.21 | 26.7 |
| 6.1 | 3.52 | 1.57 | 1.69 | 4.66 | 5.36 | 6.25 | 2.017 | 1.345 | 83.15 | 26.5 |
| 6.2 | 3.53 | 1.67 | 1.52 | 4.64 | 5.19 | 6.14 | 2.002 | 1.329 | 83.54 | 26.1 |
| 6.3 | 3.60 | 1.81 | 1.43 | 4.79 | 5.12 | 6.00 | 2.007 | 1.321 | 84.37 | 26.1 |
| 6.4 | 3.52 | 1.93 | 1.42 | 5.08 | 5.18 | 5.95 | 2.020 | 1.337 | 86.75 | 26.3 |
| 6.5 | 3.22 | 1.92 | 1.38 | 5.32 | 5.32 | 6.01 | 2.016 | 1.376 | 90.67 | 26.9 |
| 6.6 | 2.82 | 1.79 | 1.19 | 5.37 | 5.39 | 6.10 | 1.985 | 1.416 | 94.74 | 27.5 |
| 6.7 | 2.49 | 1.66 | 0.89 | 5.23 | 5.35 | 6.08 | 1.935 | 1.436 | 97.50 | 27.7 |
| 6.8 | 2.31 | 1.62 | 0.61 | 5.01 | 5.28 | 5.89 | 1.886 | 1.430 | 98.58 | 27.5 |
| 6.9 | 2.27 | 1.64 | 0.47 | 4.80 | 5.27 | 5.61 | 1.855 | 1.408 | 98.48 | 27.1 |
| 7.0 | 2.33 | 1.67 | 0.49 | 4.69 | 5.35 | 5.36 | 1.850 | 1.387 | 98.43 | 26.7 |
| 7.1 | 2.41 | 1.60 | 0.59 | 4.70 | 5.51 | 5.25 | 1.859 | 1.386 | 99.77 | 26.7 |
| 7.2 | 2.41 | 1.40 | 0.65 | 4.80 | 5.66 | 5.27 | 1.863 | 1.408 | 102.75 | 27.1 |
| 7.3 | 2.35 | 1.12 | 0.58 | 4.92 | 5.68 | 5.33 | 1.848 | 1.437 | 106.35 | 27.7 |
| 7.4 | 2.21 | 0.88 | 0.46 | 5.04 | 5.58 | 5.33 | 1.820 | 1.460 | 109.48 | 28.1 |
| 7.5 | 1.98 | 0.75 | 0.38 | 5.10 | 5.45 | 5.29 | 1.791 | 1.474 | 112.02 | 28.4 |
| 7.6 | 1.73 | 0.66 | 0.30 | 5.05 | 5.39 | 5.29 | 1.763 | 1.487 | 114.54 | 28.6 |
| 7.7 | 1.56 | 0.50 | 0.17 | 4.90 | 5.34 | 5.33 | 1.730 | 1.500 | 117.10 | 28.9 |
| 7.8 | 1.50 | 0.34 | -0.06 | 4.74 | 5.20 | 5.34 | 1.691 | 1.506 | 119.07 | 29.1 |
| 7.9 | 1.52 | 0.27 | -0.34 | 4.63 | 5.03 | 5.23 | 1.654 | 1.500 | 120.14 | 29.1 |
| 8.0 | 1.57 | 0.27 | -0.56 | 4.61 | 4.92 | 5.01 | 1.627 | 1.490 | 120.78 | 29.1 |
| 8.1 | 1.59 | 0.25 | -0.67 | 4.67 | 4.89 | 4.74 | 1.609 | 1.482 | 121.67 | 29.2 |
| 8.2 | 1.54 | 0.16 | -0.68 | 4.78 | 4.88 | 4.51 | 1.593 | 1.483 | 123.21 | 29.3 |
| 8.3 | 1.40 | 0.02 | -0.66 | 4.89 | 4.82 | 4.34 | 1.572 | 1.490 | 125.34 | 29.6 |
| 8.4 | 1.18 | -0.10 | -0.65 | 4.93 | 4.67 | 4.21 | 1.540 | 1.493 | 127.13 | 29.7 |
| 8.5 | 0.96 | -0.11 | -0.64 | 4.85 | 4.48 | 4.10 | 1.508 | 1.484 | 127.87 | 29.6 |
| 8.6 | 0.82 | -0.03 | -0.64 | 4.70 | 4.37 | 4.01 | 1.485 | 1.469 | 128.01 | 29.2 |
| 8.7 | 0.77 | 0.05 | -0.66 | 4.53 | 4.37 | 3.92 | 1.471 | 1.453 | 128.11 | 28.9 |
| 8.8 | 0.84 | 0.07 | -0.68 | 4.42 | 4.43 | 3.81 | 1.466 | 1.439 | 128.38 | 28.7 |
| 8.9 | 0.97 | 0.02 | -0.68 | 4.45 | 4.54 | 3.72 | 1.473 | 1.437 | 129.66 | 28.7 |
| 9.0 | 1.00 | -0.13 | -0.67 | 4.67 | 4.63 | 3.64 | 1.480 | 1.457 | 132.93 | 29.2 |
| 9.1 | 0.81 | -0.36 | -0.68 | 4.95 | 4.64 | 3.56 | 1.467 | 1.493 | 137.75 | 30.2 |
| 9.2 | 0.39 | -0.58 | -0.68 | 5.07 | 4.54 | 3.47 | 1.429 | 1.526 | 142.31 | 31.1 |
| 9.3 | -0.04 | -0.73 | -0.67 | 4.93 | 4.38 | 3.40 | 1.376 | 1.540 | 145.14 | 31.6 |
| 9.4 | -0.31 | -0.81 | -0.66 | 4.63 | 4.23 | 3.34 | 1.326 | 1.534 | 146.13 | 31.8 |
| 9.5 | -0.41 | -0.86 | -0.67 | 4.32 | 4.10 | 3.30 | 1.286 | 1.517 | 146.11 | 31.8 |
| 9.6 | -0.41 | -0.91 | -0.69 | 4.07 | 4.00 | 3.24 | 1.257 | 1.500 | 145.95 | 31.6 |
| 9.7 | -0.36 | -0.98 | -0.72 | 3.91 | 3.93 | 3.17 | 1.234 | 1.487 | 146.20 | 31.6 |
| 9.8 | -0.34 | -1.09 | -0.73 | 3.82 | 3.83 | 3.09 | 1.211 | 1.479 | 146.89 | 31.7 |
| 9.9 | -0.34 | -1.20 | -0.74 | 3.75 | 3.68 | 3.00 | 1.183 | 1.469 | 147.43 | 31.8 |
| 10.0 | -0.36 | -1.26 | -0.72 | 3.67 | 3.50 | 2.92 | 1.156 | 1.454 | 147.35 | 31.8 |
| 10.1 | -0.36 | -1.27 | -0.69 | 3.60 | 3.32 | 2.85 | 1.135 | 1.435 | 146.94 | 31.6 |
| 10.2 | -0.38 | -1.24 | -0.66 | 3.56 | 3.18 | 2.80 | 1.119 | 1.420 | 146.78 | 31.5 |
| 10.5 | -0.56 | -1.19 | -0.64 | 3.36 | 2.85 | 2.74 | 1.069 | 1.394 | 148.33 | 31.5 |
| 11.0 | -0.50 | -1.09 | -0.78 | 2.84 | 2.50 | 2.52 | 0.987 | 1.327 | 148.00 | 31.1 |
| 11.5 | -0.62 | -1.08 | -0.80 | 2.66 | 2.12 | 2.16 | 0.903 | 1.282 | 149.45 | 31.8 |
| 12.0 | -0.72 | -0.97 | -0.68 | 2.35 | 1.77 | 1.90 | 0.828 | 1.213 | 147.55 | 31.5 |
| 12.5 | -0.55 | -0.71 | -0.68 | 2.04 | 1.56 | 1.88 | 0.803 | 1.137 | 144.10 | 29.6 |
| 13.0 | -0.52 | -0.60 | -0.73 | 1.86 | 1.46 | 1.56 | 0.750 | 1.086 | 143.09 | 29.5 |
| 13.5 | -0.47 | -0.50 | -0.64 | 1.74 | 1.33 | 1.41 | 0.724 | 1.031 | 141.12 | 28.5 |
| 14.0 | -0.49 | -0.46 | -0.61 | 1.61 | 1.25 | 1.20 | 0.682 | 0.992 | 140.83 | 28.8 |
| 14.5 | -0.52 | -0.49 | -0.52 | 1.47 | 1.16 | 1.05 | 0.639 | 0.959 | 140.95 | 29.4 |
| 15.0 | -0.54 | -0.45 | -0.46 | 1.25 | 0.96 | 0.89 | 0.572 | 0.902 | 137.12 | 30.6 |
| 15.5 | -0.47 | -0.35 | -0.33 | 1.03 | 0.82 | 0.74 | 0.529 | 0.813 | 127.80 | 29.5 |
| 16.0 | -0.36 | -0.23 | -0.19 | 0.90 | 0.72 | 0.66 | 0.521 | 0.730 | 118.40 | 26.8 |
| 16.5 | -0.28 | -0.11 | -0.12 | 0.79 | 0.67 | 0.64 | 0.525 | 0.668 | 111.73 | 24.1 |
| 17.0 | -0.19 | -0.06 | -0.04 | 0.71 | 0.63 | 0.59 | 0.526 | 0.612 | 105.53 | 22.1 |
| 17.5 | -0.11 | -0.01 | 0.01 | 0.64 | 0.61 | 0.54 | 0.531 | 0.563 | 99.84 | 20.2 |
| 18.0 | -0.04 | 0.02 | 0.07 | 0.57 | 0.56 | 0.50 | 0.531 | 0.514 | 93.75 | 18.5 |
| 18.5 | 0.03 | 0.08 | 0.13 | 0.53 | 0.49 | 0.46 | 0.539 | 0.459 | 86.12 | 16.4 |
| 19.0 | 0.09 | 0.15 | 0.18 | 0.50 | 0.47 | 0.45 | 0.562 | 0.418 | 80.58 | 14.0 |
| 19.5 | 0.15 | 0.20 | 0.23 | 0.47 | 0.46 | 0.42 | 0.584 | 0.384 | 75.88 | 12.1 |
| 20.0 | 0.19 | 0.24 | 0.28 | 0.44 | 0.44 | 0.40 | 0.601 | 0.355 | 72.03 | 10.6 |
| 20.5 | 0.26 | 0.28 | 0.33 | 0.43 | 0.42 | 0.38 | 0.628 | 0.327 | 67.99 | 8.9 |
| 21.0 | 0.30 | 0.32 | 0.38 | 0.44 | 0.44 | 0.41 | 0.663 | 0.324 | 68.91 | 7.6 |
| 21.5 | 0.30 | 0.31 | 0.38 | 0.47 | 0.46 | 0.45 | 0.669 | 0.344 | 75.00 | 7.9 |
| 22.0 | 0.26 | 0.29 | 0.34 | 0.44 | 0.42 | 0.42 | 0.638 | 0.332 | 73.94 | 8.7 |
| 22.5 | 0.27 | 0.29 | 0.34 | 0.39 | 0.37 | 0.39 | 0.628 | 0.305 | 69.52 | 8.5 |
| 23.0 | 0.30 | 0.32 | 0.36 | 0.34 | 0.33 | 0.35 | 0.634 | 0.271 | 63.19 | 7.6 |
| 23.5 | 0.34 | 0.35 | 0.38 | 0.31 | 0.32 | 0.32 | 0.645 | 0.247 | 58.74 | 6.8 |
| 24.0 | 0.37 | 0.36 | 0.40 | 0.30 | 0.30 | 0.31 | 0.656 | 0.231 | 56.15 | 6.1 |

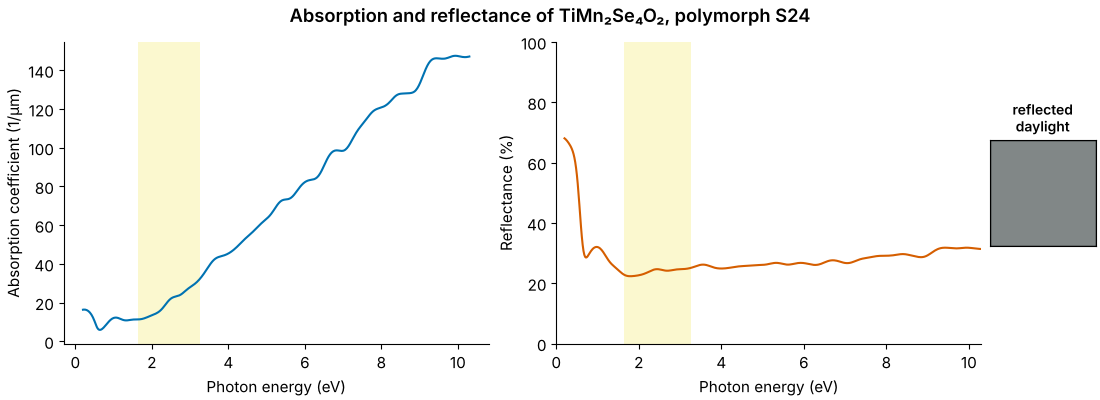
The absorption coefficient of the mean permittivity (left), and the reflectance face on as a mean over polarisations, smoothed by 0.05 eV (middle). Yellow marks the visible range. The square is the colour of reflected daylight.

Reflected daylight has the CIELAB coordinates L* 56, a* -2, b* -1, which is grey.

These are the most prominent peaks of the mean ε₂ between bands below 10 eV, after smoothing by 0.1 eV.

| Energy (eV) | ε₂ |
| --- | --- |
| 0.96 | 5.40 |
| 5.26 | 5.79 |

#### Energy loss and films

A fast electron loses energy in proportion to −Im(1/ε), which peaks at a plasmon, where ε₁ passes through zero. A peak at which ε₁ stays far from zero comes from transitions between bands, and the main plasmon can lie above the range shown. Local fields, which are left out, move such peaks.

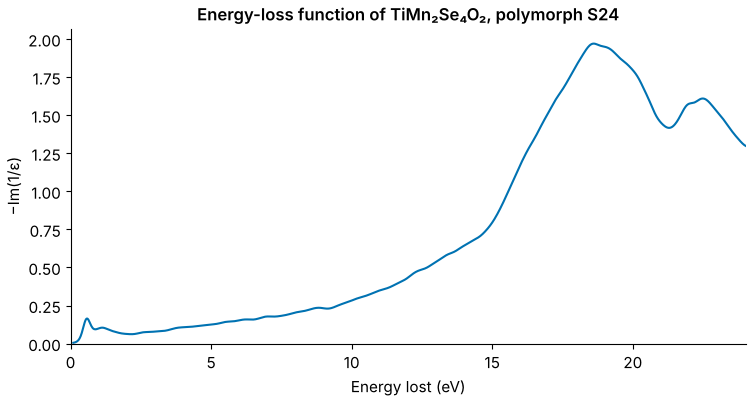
The loss function of the mean permittivity, as fast electrons would see it at small angles, smoothed by 0.1 eV.

| Peak (eV) | −Im(1/ε) | ε₁ there | ε₂ there |
| --- | --- | --- | --- |
| 18.60 | 1.97 | 0.09 | 0.49 |

A free-standing film of thickness d passes the share |(1 − r²) e^(iδ) / (1 − r² e^(2iδ))|² of the light, with r = (√ε − 1)/(√ε + 1) and δ = 2π √ε d/λ. The table gives it in %, for the mean permittivity.

| Wavelength (nm) | 5 nm | 20 nm | 50 nm |
| --- | --- | --- | --- |
| 193 | 48.0 | 12.6 | 1.0 |
| 248 | 53.6 | 17.5 | 3.1 |
| 355 | 62.2 | 24.1 | 9.4 |
| 405 | 68.9 | 29.9 | 14.7 |
| 486 | 73.8 | 35.2 | 17.9 |
| 589 | 81.7 | 45.7 | 24.5 |
| 656 | 84.2 | 50.8 | 27.2 |
| 1064 | 87.3 | 60.1 | 33.9 |
| 1550 | 89.6 | 65.5 | 39.1 |
| 2500 | 94.8 | 80.8 | 58.9 |

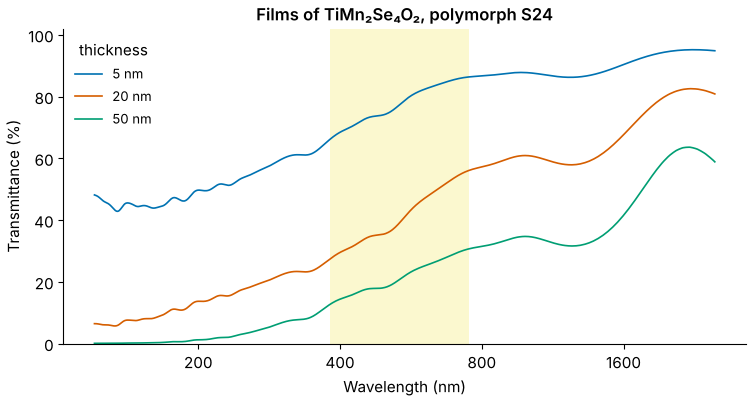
The transmittance of free-standing films of fine grains. Yellow marks the visible range.

#### Error bars

Each value was found again on each mesh alone. Its error bar is their standard deviation. The meshes are close to each other, and all have the same count along a₂ and a₃, so that covers only part of the sampling's error, and not the smearing, the functional or the assumed damping. Every mesh has the carriers' plasma energies, whose own error is left out.

|  | Value | 6×4×2 | 7×4×2 | 8×4×2 | ± |
| --- | --- | --- | --- | --- | --- |
| Plasma edge along x, where ε₁ first rises through zero (eV) | 0.64 | 0.63 | 0.62 | 0.67 | 0.03 |
| Plasma edge along y, where ε₁ first rises through zero (eV) | 0.64 | 0.63 | 0.64 | 0.64 | 0.01 |
| Reflectance at 193 nm (%) | 26.5 | 26.5 | 26.3 | 26.6 | 0.2 |
| Reflectance at 450 nm (%) | 24.2 | 24.0 | 24.3 | 24.3 | 0.1 |
| Reflectance at 589 nm (%) | 23.0 | 23.4 | 23.0 | 22.7 | 0.4 |
| Reflectance at 1550 nm (%) | 29.9 | 29.9 | 30.2 | 29.6 | 0.3 |

#### Limits

n, k, α, the loss function and the films use the plain mean of ε, which is rough wherever ε₁ has unlike signs along the axes.



Further known sources of error: the limited number of empty bands.

## Molecular dynamics of TiMn2Se4O2, polymorph S24

Classical molecular dynamics in a learned interatomic potential, by velocity Verlet with stochastic rescaling of the velocities and of the cell, which sample the constant-temperature, constant-pressure ensemble. It asks whether the structure survives heat, where it melts, and how its atoms move. The nuclei are classical, which overstates the heat capacity and the expansion of light or stiffly bound atoms near room temperature, and understates their motion. The potential has no explicit electrons or spins. The runs last tens of picoseconds in small boxes, so surviving them shows that nothing happens quickly, and says nothing of slow decomposition.

### The box

Relaxed again in the learned potential, the cell has 18 atoms, with a = 3.684, b = 7.133 and c = 14.182 Å, α = 82.0°, β = 86.3° and γ = 90.0°. Its volume is 20.461 Å³ per atom, 1.2% more than in r²SCAN+rVV10. This is the smallest cell with its shortest edges, and all directions below refer to it.

| Atom | Element | x | y | z |
| --- | --- | --- | --- | --- |
| 1 | O | 0.0698 | 0.1745 | 0.4681 |
| 2 | O | 0.5516 | 0.8607 | 0.5399 |
| 3 | O | 0.5458 | 0.2947 | 0.5660 |
| 4 | O | 0.0656 | 0.5730 | 0.4845 |
| 5 | Ti | 0.0450 | 0.3690 | 0.5690 |
| 6 | Ti | 0.5660 | 0.0901 | 0.4824 |
| 7 | Mn | 0.9333 | 0.0207 | 0.8932 |
| 8 | Mn | 0.5790 | 0.6770 | 0.4295 |
| 9 | Mn | 0.5165 | 0.7740 | 0.6871 |
| 10 | Mn | 0.1097 | 0.2610 | 0.3090 |
| 11 | Se | 0.4240 | 0.8613 | 0.1124 |
| 12 | Se | 0.4263 | 0.2721 | 0.9197 |
| 13 | Se | 0.6160 | 0.4967 | 0.2830 |
| 14 | Se | 0.0096 | 0.5226 | 0.7187 |
| 15 | Se | 0.4180 | 0.7731 | 0.9633 |
| 16 | Se | 0.4417 | 0.2034 | 0.0826 |
| 17 | Se | 0.0085 | 0.0080 | 0.7158 |
| 18 | Se | 0.6117 | 0.0038 | 0.3135 |

It was repeated 4×2×2 times, which gives 288 atoms and a box 14.1 Å wide at its narrowest. The time step was 2 fs, set by the lightest atom.

### Heating until it flows

Three independent runs began at 100 K and were heated at 20 K/ps at zero pressure, with the cell free to change size and shape. The first run's table has every element. Each row is a mean over 2 ps. An element's order is the projection of its 20 strongest Bragg amplitudes on those of the crystal at rest, Re Σ F(hkl) F₀(hkl)* / Σ |F₀(hkl)|². Vibration lowers it gently, and melting takes it to 0. Its move is the mean squared shift, in Å², of its atoms' mean positions since two rows before. The order counts as lost from where its mean over the atoms stays under 0.25, which sliding layers or turning groups can bring about too. The box flows from where every element's move stays over 1.5 Å².

| T (K) | Enthalpy (meV/atom) | V (Å³/atom) | O order | Ti order | Mn order | Se order | Mean order | O move | Ti move | Mn move | Se move |
| --- | --- | --- | --- | --- | --- | --- | --- | --- | --- | --- | --- |
| 120 | 0.0 | 20.567 | 0.98 | 0.98 | 0.96 | 0.95 | 0.96 | 0.00 | 0.00 | 0.00 | 0.00 |
| 160 | 11.2 | 20.491 | 0.97 | 0.98 | 0.96 | 0.96 | 0.97 | 0.05 | 0.05 | 0.07 | 0.09 |
| 200 | 21.7 | 20.429 | 0.98 | 0.98 | 0.94 | 0.92 | 0.95 | 0.04 | 0.04 | 0.08 | 0.11 |
| 240 | 31.1 | 20.547 | 0.98 | 0.99 | 0.93 | 0.91 | 0.94 | 0.02 | 0.02 | 0.07 | 0.10 |
| 280 | 40.8 | 20.431 | 0.97 | 0.98 | 0.91 | 0.88 | 0.92 | 0.00 | 0.00 | 0.02 | 0.02 |
| 320 | 51.9 | 20.616 | 0.92 | 0.93 | 0.89 | 0.86 | 0.89 | 0.09 | 0.09 | 0.10 | 0.10 |
| 360 | 64.6 | 20.642 | 0.90 | 0.92 | 0.87 | 0.84 | 0.87 | 0.06 | 0.06 | 0.13 | 0.16 |
| 400 | 72.5 | 20.683 | 0.96 | 0.97 | 0.90 | 0.84 | 0.90 | 0.03 | 0.03 | 0.07 | 0.10 |
| 440 | 86.3 | 20.741 | 0.96 | 0.97 | 0.85 | 0.80 | 0.86 | 0.09 | 0.09 | 0.19 | 0.16 |
| 480 | 97.1 | 20.743 | 0.92 | 0.94 | 0.78 | 0.74 | 0.81 | 0.07 | 0.07 | 0.28 | 0.26 |
| 520 | 108.9 | 20.572 | 0.91 | 0.92 | 0.77 | 0.72 | 0.79 | 0.05 | 0.06 | 0.14 | 0.18 |
| 560 | 118.3 | 20.707 | 0.79 | 0.83 | 0.68 | 0.64 | 0.71 | 0.04 | 0.04 | 0.10 | 0.13 |
| 600 | 130.9 | 20.678 | 0.89 | 0.90 | 0.72 | 0.65 | 0.75 | 0.08 | 0.08 | 0.12 | 0.21 |
| 640 | 142.7 | 20.741 | 0.92 | 0.94 | 0.75 | 0.66 | 0.77 | 0.15 | 0.15 | 0.20 | 0.24 |
| 680 | 152.9 | 20.867 | 0.90 | 0.92 | 0.71 | 0.63 | 0.74 | 0.04 | 0.04 | 0.13 | 0.25 |
| 720 | 166.0 | 20.611 | 0.91 | 0.93 | 0.73 | 0.66 | 0.76 | 0.02 | 0.02 | 0.13 | 0.29 |
| 760 | 172.9 | 20.574 | 0.91 | 0.93 | 0.71 | 0.63 | 0.74 | 0.11 | 0.11 | 0.21 | 0.35 |
| 800 | 180.6 | 20.729 | 0.89 | 0.91 | 0.69 | 0.63 | 0.73 | 0.04 | 0.04 | 0.14 | 0.23 |
| 840 | 200.9 | 20.851 | 0.86 | 0.89 | 0.66 | 0.61 | 0.71 | 0.01 | 0.01 | 0.26 | 0.30 |
| 880 | 216.3 | 21.039 | 0.84 | 0.88 | 0.60 | 0.59 | 0.68 | 0.02 | 0.02 | 0.12 | 0.21 |
| 920 | 224.7 | 21.132 | 0.80 | 0.84 | 0.60 | 0.56 | 0.65 | 0.19 | 0.20 | 0.38 | 0.55 |
| 960 | 233.1 | 21.224 | 0.87 | 0.90 | 0.64 | 0.55 | 0.68 | 0.04 | 0.04 | 0.28 | 0.50 |
| 1000 | 251.4 | 21.371 | 0.85 | 0.88 | 0.61 | 0.52 | 0.65 | 0.06 | 0.05 | 0.22 | 0.82 |
| 1040 | 273.1 | 21.254 | 0.83 | 0.87 | 0.59 | 0.48 | 0.63 | 0.02 | 0.02 | 0.28 | 1.18 |
| 1080 | 285.7 | 21.401 | 0.89 | 0.92 | 0.56 | 0.47 | 0.63 | 0.06 | 0.06 | 0.61 | 0.99 |
| 1120 | 300.3 | 21.774 | 0.77 | 0.83 | 0.50 | 0.40 | 0.55 | 0.19 | 0.20 | 0.96 | 1.79 |
| 1160 | 324.3 | 21.440 | 0.78 | 0.83 | 0.46 | 0.36 | 0.53 | 0.11 | 0.11 | 0.97 | 1.60 |
| 1200 | 348.1 | 21.343 | 0.64 | 0.72 | 0.35 | 0.29 | 0.43 | 0.09 | 0.07 | 1.27 | 1.66 |
| 1240 | 359.3 | 21.418 | 0.59 | 0.69 | 0.34 | 0.22 | 0.38 | 0.20 | 0.12 | 0.99 | 2.89 |
| 1280 | 373.0 | 21.721 | 0.31 | 0.39 | 0.20 | 0.10 | 0.20 | 0.54 | 0.48 | 2.18 | 3.72 |
| 1320 | 386.6 | 21.700 | 0.21 | 0.31 | 0.10 | 0.03 | 0.12 | 0.64 | 0.47 | 2.54 | 4.21 |
| 1360 | 407.4 | 22.039 | 0.30 | 0.45 | 0.11 | 0.07 | 0.17 | 0.47 | 0.25 | 3.30 | 3.08 |
| 1400 | 442.7 | 22.400 | 0.14 | 0.28 | 0.02 | 0.02 | 0.08 | 1.46 | 1.32 | 5.75 | 5.48 |
| 1440 | 456.5 | 22.772 | 0.11 | 0.17 | 0.00 | 0.01 | 0.05 | 3.08 | 2.94 | 8.11 | 7.17 |
| 1480 | 489.1 | 22.708 | 0.05 | 0.12 | -0.02 | 0.03 | 0.03 | 1.81 | 1.64 | 7.33 | 6.96 |
| 1520 | 504.1 | 23.128 | -0.02 | -0.02 | 0.00 | 0.03 | 0.01 | 4.36 | 3.35 | 10.30 | 8.20 |
| 1560 | 505.7 | 23.413 | 0.00 | 0.00 | 0.01 | 0.03 | 0.01 | 3.92 | 2.75 | 10.15 | 8.60 |
| 1600 | 522.6 | 22.921 | 0.06 | -0.05 | -0.02 | 0.02 | 0.01 | 3.42 | 2.48 | 10.77 | 9.49 |

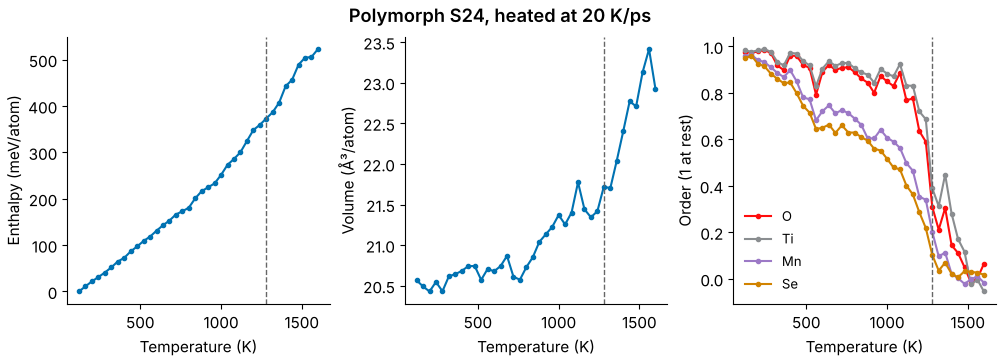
The enthalpy (from the first point), volume and each element's order as polymorph S24 is heated at 20 K/ps in the learned potential. The dashed line, at 1280 K, is where the order's mean over the atoms falls under 0.25 for good.

Heated at 20 K/ps, the crystal lost its order at about 1280 K, and all its atoms flowed from about 1440 K. A perfect crystal with no surface superheats at this rate, so it would melt below where it flowed.

Another run, with the order's mean over the atoms, and the least move among the elements:

| T (K) | Enthalpy (meV/atom) | V (Å³/atom) | Mean order | Move |
| --- | --- | --- | --- | --- |
| 120 | 0.0 | 20.484 | 0.93 | 0.00 |
| 160 | 9.3 | 20.432 | 0.95 | 0.05 |
| 200 | 21.6 | 20.532 | 0.93 | 0.08 |
| 240 | 30.7 | 20.534 | 0.93 | 0.01 |
| 280 | 41.6 | 20.536 | 0.94 | 0.01 |
| 320 | 54.6 | 20.582 | 0.93 | 0.01 |
| 360 | 65.1 | 20.465 | 0.85 | 0.04 |
| 400 | 72.9 | 20.573 | 0.75 | 0.25 |
| 440 | 83.9 | 20.520 | 0.81 | 0.28 |
| 480 | 95.1 | 20.622 | 0.84 | 0.24 |
| 520 | 104.4 | 20.580 | 0.81 | 0.08 |
| 560 | 122.8 | 20.783 | 0.78 | 0.08 |
| 600 | 127.9 | 20.734 | 0.78 | 0.09 |
| 640 | 145.0 | 20.906 | 0.79 | 0.15 |
| 680 | 156.3 | 20.803 | 0.77 | 0.11 |
| 720 | 167.2 | 20.771 | 0.67 | 0.08 |
| 760 | 173.8 | 20.889 | 0.70 | 0.21 |
| 800 | 193.2 | 20.943 | 0.72 | 0.03 |
| 840 | 204.9 | 21.013 | 0.68 | 0.10 |
| 880 | 222.1 | 21.088 | 0.58 | 0.16 |
| 920 | 232.2 | 21.201 | 0.59 | 0.36 |
| 960 | 245.1 | 21.447 | 0.50 | 0.25 |
| 1000 | 250.9 | 21.226 | 0.60 | 0.02 |
| 1040 | 270.7 | 21.389 | 0.42 | 0.06 |
| 1080 | 284.9 | 21.153 | 0.26 | 0.44 |
| 1120 | 307.1 | 21.337 | 0.31 | 0.03 |
| 1160 | 316.1 | 21.536 | 0.06 | 0.21 |
| 1200 | 334.6 | 21.751 | 0.29 | 0.03 |
| 1240 | 365.1 | 22.036 | 0.41 | 1.33 |
| 1280 | 386.4 | 21.941 | 0.31 | 0.75 |
| 1320 | 396.1 | 22.165 | 0.21 | 0.94 |
| 1360 | 407.9 | 22.240 | -0.04 | 4.26 |
| 1400 | 420.9 | 22.225 | -0.05 | 2.03 |
| 1440 | 458.1 | 21.853 | 0.03 | 0.45 |
| 1480 | 463.2 | 21.929 | 0.03 | 1.06 |
| 1520 | 492.8 | 22.885 | 0.02 | 1.04 |
| 1560 | 527.0 | 22.821 | 0.04 | 1.97 |
| 1600 | 524.8 | 22.796 | 0.03 | 2.27 |
| 1640 | 559.8 | 23.177 | 0.03 | 2.22 |
| 1680 | 565.4 | 22.893 | 0.03 | 2.66 |
| 1720 | 580.2 | 22.731 | 0.03 | 2.65 |

Another run, with the order's mean over the atoms, and the least move among the elements:

| T (K) | Enthalpy (meV/atom) | V (Å³/atom) | Mean order | Move |
| --- | --- | --- | --- | --- |
| 120 | 0.0 | 20.521 | 0.90 | 0.00 |
| 160 | 9.0 | 20.527 | 0.94 | 0.03 |
| 200 | 21.4 | 20.543 | 0.94 | 0.06 |
| 240 | 32.1 | 20.586 | 0.90 | 0.02 |
| 280 | 43.8 | 20.520 | 0.89 | 0.03 |
| 320 | 49.4 | 20.633 | 0.89 | 0.07 |
| 360 | 64.1 | 20.591 | 0.78 | 0.06 |
| 400 | 75.3 | 20.471 | 0.80 | 0.09 |
| 440 | 89.3 | 20.625 | 0.84 | 0.20 |
| 480 | 94.7 | 20.691 | 0.85 | 0.18 |
| 520 | 105.7 | 20.704 | 0.85 | 0.01 |
| 560 | 121.7 | 20.634 | 0.82 | 0.01 |
| 600 | 129.3 | 20.589 | 0.79 | 0.01 |
| 640 | 139.9 | 20.558 | 0.70 | 0.13 |
| 680 | 150.0 | 20.788 | 0.77 | 0.02 |
| 720 | 158.4 | 20.956 | 0.76 | 0.29 |
| 760 | 174.3 | 20.796 | 0.69 | 0.11 |
| 800 | 185.2 | 21.059 | 0.73 | 0.12 |
| 840 | 202.9 | 20.993 | 0.73 | 0.07 |
| 880 | 214.0 | 21.166 | 0.62 | 0.24 |
| 920 | 230.0 | 21.266 | 0.61 | 0.11 |
| 960 | 242.1 | 21.022 | 0.70 | 0.10 |
| 1000 | 248.9 | 21.190 | 0.60 | 0.01 |
| 1040 | 262.7 | 21.649 | 0.41 | 0.43 |
| 1080 | 281.5 | 21.670 | 0.40 | 0.10 |
| 1120 | 313.4 | 21.703 | 0.42 | 0.08 |
| 1160 | 332.6 | 21.626 | 0.41 | 0.45 |
| 1200 | 355.5 | 22.189 | 0.40 | 0.17 |
| 1240 | 364.0 | 22.559 | 0.41 | 0.12 |
| 1280 | 378.5 | 22.491 | 0.27 | 0.13 |
| 1320 | 391.9 | 22.312 | 0.17 | 0.54 |
| 1360 | 426.7 | 22.415 | 0.07 | 0.58 |
| 1400 | 445.4 | 22.437 | 0.05 | 0.46 |
| 1440 | 460.4 | 22.442 | 0.17 | 0.99 |
| 1480 | 471.0 | 22.885 | 0.13 | 1.66 |
| 1520 | 466.8 | 23.135 | 0.17 | 0.62 |
| 1560 | 486.9 | 22.694 | 0.18 | 1.34 |
| 1600 | 515.3 | 22.904 | 0.15 | 4.21 |
| 1640 | 516.9 | 22.925 | 0.13 | 1.94 |
| 1680 | 542.4 | 23.053 | 0.10 | 1.55 |
| 1720 | 577.7 | 22.793 | 0.07 | 2.01 |
| 1760 | 604.0 | 23.349 | 0.02 | 4.78 |
| 1800 | 622.4 | 23.611 | 0.03 | 4.55 |
| 1840 | 626.7 | 24.057 | 0.02 | 4.75 |
| 1880 | 633.6 | 24.351 | 0.03 | 5.28 |

Read in the same way, the runs give:

| Run | Order lost (K) | Flows (K) |
| --- | --- | --- |
| 1 | 1280 | 1440 |
| 2 | 1320 | 1560 |
| 3 | 1320 | 1600 |

Over 3 independent heating runs the order was lost at 1307 ± 20 K. That error is the runs' scatter, and leaves out the potential's own. It is the standard error of the mean, or half the step between rows if that is larger.

### The crystal beside its own melt

A second copy of the box was melted, and cooled to 1000 K. That melt and the crystal were each followed there for 8 ps at zero pressure. The enthalpy is from the crystal at rest. Errors are from five blocks, and are doubled, since blocks so short are correlated.

|  | Enthalpy (meV/atom) | V (Å³/atom) |
| --- | --- | --- |
| Crystal | 287.3 ± 5.7 | 21.239 ± 0.110 |
| Melt | 323.2 ± 7.3 | 21.066 ± 0.045 |

So the heat of melting at that temperature is 323.2 − 287.3 = 36 ± 9 meV per atom, and the volume changes by 21.066/21.239 − 1 = -1%. A melt that is thick at that temperature may not have had time to settle, which those errors leave out.

A surface takes away the barrier to melting, so such a melt was stacked on a slab of the crystal 29.9 Å thick, cut across the a axis where that leaves the least dipole. That gave 864 atoms, 46.0 Å long, with two interfaces of 412 Å². Copies settled for 4 ps at each temperature and then ran for 40 ps at zero pressure. Melting takes up heat and freezing gives it out, so the enthalpy shows which side grows. The table has it in meV per atom, from the mean of each run's first three values.

| Time (ps) | 810 K | 910 K | 1010 K | 1110 K | 1210 K | 1310 K |
| --- | --- | --- | --- | --- | --- | --- |
| 1 | 0.1 | -2.4 | 3.9 | 0.4 | -3.5 | 2.2 |
| 3 | 0.9 | -0.5 | -0.4 | 4.2 | 1.6 | 1.3 |
| 5 | -1.1 | 2.9 | -3.5 | -4.6 | 2.0 | -3.5 |
| 7 | -4.2 | -3.0 | -1.3 | -0.6 | 11.9 | -3.1 |
| 9 | -3.6 | -6.8 | -2.1 | 0.1 | 15.3 | -1.4 |
| 11 | -13.1 | -5.8 | -5.5 | 12.4 | 21.5 | -5.5 |
| 13 | -10.5 | -5.6 | -0.3 | 6.5 | 6.9 | -10.5 |
| 15 | -6.9 | -2.9 | 7.0 | 13.0 | 4.2 | -7.6 |
| 17 | -2.4 | 3.0 | 7.1 | 12.5 | 16.5 | -2.9 |
| 19 | -5.3 | 4.1 | 4.0 | 11.3 | 17.1 | 2.0 |
| 21 | -4.4 | 0.5 | 5.4 | 10.7 | 9.9 | 2.5 |
| 23 | -9.8 | 1.2 | 2.8 | 13.6 | 24.0 | 1.2 |
| 25 | -7.9 | -6.4 | 4.6 | 4.8 | 16.5 | 3.7 |
| 27 | -11.4 | -8.2 | 3.9 | 14.4 | 18.5 | 5.4 |
| 29 | -13.5 | -6.9 | 6.6 | 14.0 | 19.1 | 6.2 |
| 31 | -9.8 | -2.4 | 14.2 | 18.6 | 21.3 | 5.1 |
| 33 | -6.9 | -2.3 | 10.2 | 23.5 | 26.7 | 2.7 |
| 35 | -14.4 | -1.1 | 9.4 | 30.2 | 16.0 | 8.2 |
| 37 | -6.2 | 0.0 | 9.8 | 27.1 | 25.3 | -3.6 |
| 39 | -9.3 | -3.0 | 5.4 | 21.0 | 16.2 | 10.6 |

The mean of the last three values, over the heat of melting of 36 meV per atom, is the run's rise, which is about the share of the box that melted between those times. It misses what melted sooner, so it can be small in a hot run whose slab has gone. Its error is from the scatter between successive values, taken 1.6 times since they are correlated. The table also gives the share of each element's atoms in the slab that ended within 1.5 Å of where they began, and the share of the melt's atoms within 0.7 Å of the crystal's lattice, carried on beyond its faces, at the start and at the end. A run melts if its rise is over 6% and over twice its error. If instead no element kept 30% of its places, its slab counts as gone, by melting while it settled, provided that a colder run melted. Otherwise it has only left its places, as sliding would do too. It grows if half the melt ends on the lattice, or if the enthalpy fell by 6% and the share on the lattice rose by 10 points, since a cold melt also gives out heat by relaxing.

| T (K) | Rise (%) | O kept (%) | Ti kept (%) | Mn kept (%) | Se kept (%) | Melt on the lattice (%) | Verdict |
| --- | --- | --- | --- | --- | --- | --- | --- |
| 810 | -28 ± 11 | 99 | 100 | 74 | 67 | 12 to 6 | steady |
| 910 | -4 ± 9 | 95 | 95 | 61 | 50 | 9 to 6 | steady |
| 1010 | 23 ± 9 | 81 | 88 | 30 | 25 | 5 to 2 | melts |
| 1110 | 73 ± 15 | 55 | 61 | 17 | 13 | 12 to 2 | melts |
| 1210 | 53 ± 20 | 9 | 14 | 3 | 4 | 6 to 1 | melts |
| 1310 | 14 ± 13 | 12 | 14 | 2 | 0 | 6 to 3 | slab gone |

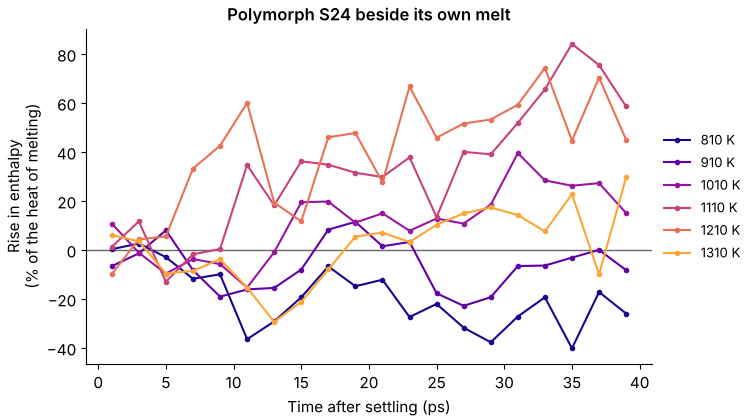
The enthalpy of a box of polymorph S24 and its melt against time, at 6 temperatures, from each run's start and as a share of the heat of melting. A rising line is melting, and a falling one is growth or a relaxing melt. A level line is a slab that neither melts nor grows, or one that has already gone. At 1310 K the slab had gone, but any rise from the run's start to its end is too small or too uncertain to show by itself that it melted.

Beside its own melt it melted from 1010 K, and at 910 K did not clearly melt in 40 ps. It was never seen to grow, so the melting point may be well below 1010 K, and below runs in which the slab stood. A complex crystal grows far more slowly than it melts, and a slab this thin can melt a little below the bulk. This is melting to a liquid of the same composition, and a real sample may first split into other compounds, which takes longer than any of these runs.

### Runs at fixed temperatures

Independent runs began from the crystal at rest. Each settled for 10 ps and was measured for 20 ps at zero pressure, and then ran for 20 ps in its mean cell with a weak thermostat, so that the vibrations are undisturbed. The temperatures were chosen from the runs above. The enthalpy is measured from the crystal at rest, and errors are from five blocks.

| T set (K) | T found (K) | Enthalpy (meV/atom) | V (Å³/atom) | a (Å) | b (Å) | c (Å) | α (°) | β (°) | γ (°) |
| --- | --- | --- | --- | --- | --- | --- | --- | --- | --- |
| 300 | 300 | 78.7 ± 0.7 | 20.505 ± 0.017 | 3.727 ± 0.002 | 7.124 ± 0.003 | 14.318 ± 0.028 | 78.37 ± 0.69 | 82.76 ± 0.34 | 89.93 ± 0.05 |
| 450 | 455 | 120.9 ± 1.0 | 20.680 ± 0.027 | 3.749 ± 0.008 | 7.135 ± 0.013 | 14.254 ± 0.011 | 78.81 ± 0.09 | 84.65 ± 0.31 | 90.04 ± 0.10 |
| 600 | 602 | 162.5 ± 1.2 | 20.760 ± 0.063 | 3.761 ± 0.005 | 7.133 ± 0.014 | 14.307 ± 0.064 | 80.16 ± 0.37 | 81.45 ± 0.17 | 90.30 ± 0.38 |
| 775 | 788 | 217.8 ± 2.6 | 20.966 ± 0.048 | 3.759 ± 0.003 | 7.216 ± 0.011 | 14.289 ± 0.036 | 78.66 ± 0.33 | 83.59 ± 0.25 | 90.14 ± 0.21 |
| 925 | 936 | 271.1 ± 1.6 | 21.345 ± 0.037 | 3.770 ± 0.003 | 7.245 ± 0.024 | 14.353 ± 0.042 | 80.01 ± 0.29 | 84.65 ± 0.31 | 89.56 ± 0.42 |

A run that is still changing shows a drift. These are successive tenths of each measured stretch, as the enthalpy in meV per atom and V in Å³ per atom.

| Tenth | 300 K | 450 K | 600 K | 775 K | 925 K |
| --- | --- | --- | --- | --- | --- |
| 1 | 79.3, 20.444 | 117.3, 20.684 | 164.9, 20.771 | 206.9, 20.786 | 269.0, 21.295 |
| 2 | 79.1, 20.599 | 118.9, 20.678 | 166.9, 20.539 | 220.0, 20.935 | 262.4, 21.227 |
| 3 | 78.2, 20.477 | 124.0, 20.668 | 166.3, 20.632 | 211.7, 20.971 | 267.9, 21.288 |
| 4 | 75.2, 20.594 | 122.4, 20.740 | 161.7, 20.622 | 213.2, 20.934 | 280.9, 21.387 |
| 5 | 77.3, 20.589 | 123.6, 20.739 | 160.9, 20.559 | 214.9, 21.043 | 277.0, 21.378 |
| 6 | 77.2, 20.489 | 121.6, 20.731 | 160.4, 20.831 | 215.2, 20.766 | 268.4, 21.377 |
| 7 | 78.2, 20.448 | 116.9, 20.686 | 156.4, 20.877 | 226.8, 20.824 | 276.3, 21.539 |
| 8 | 81.3, 20.461 | 120.8, 20.722 | 162.1, 20.990 | 224.3, 21.110 | 270.9, 21.401 |
| 9 | 80.3, 20.474 | 119.0, 20.526 | 164.0, 20.946 | 223.0, 21.085 | 271.1, 21.302 |
| 10 | 80.6, 20.473 | 124.2, 20.630 | 161.1, 20.831 | 222.1, 21.203 | 266.7, 21.259 |

Straight lines were put through the runs at 300, 450 and 600 K. They take the two coldest runs, and further ones for as long as the framework stands, no element diffuses and the relaxed frame stays within 3 meV per atom of the coldest's (below). A line's slope is Σ (T − T̄) y / Σ (T − T̄)², where T is the temperature found and Σ (T − T̄)² = 45613 K². With y = ln V, the volume's expansion is 1.873/45613 = 41 ± 10 × 10⁻⁶/K. The same for a, b and c gives 30 ± 5, 4 ± 6 and -3 ± 16 × 10⁻⁶/K. With y the enthalpy in meV, the heat capacity is 12652/45613 = 0.2774 meV/K per atom, or 3.22 ± 0.05 k. The errors are from the blocks' errors, or from the points' scatter about the line where that is larger. These are means over that range with classical nuclei, and a classical harmonic crystal has exactly 3 k.

### Whether it survives

The last frame of each run was relaxed at 0 K, cell and all. A crystal that only vibrated returns to its starting energy, one that gathered defects ends above it, and an end below it is a lower structure or distortion that this box can hold. The framework counts as standing if the order's mean over the atoms is over 0.2 and some element's is over 0.3.

| T (K) | O order | Ti order | Mn order | Se order | Mean order | Relaxed energy (meV/atom) | Relaxed V (Å³/atom) | Atoms off their sites |
| --- | --- | --- | --- | --- | --- | --- | --- | --- |
| 300 | 0.84 | 0.87 | 0.73 | 0.68 | 0.75 | -0.7 | 20.233 | 22 Mn, 54 Se |
| 450 | 0.92 | 0.93 | 0.76 | 0.72 | 0.80 | -0.6 | 20.313 | 15 Mn, 38 Se |
| 600 | 0.84 | 0.86 | 0.69 | 0.59 | 0.70 | -1.0 | 20.177 | 17 Mn, 44 Se |
| 775 | 0.73 | 0.80 | 0.57 | 0.52 | 0.61 | 5.1 | 20.277 | 32 O, 16 Ti, 36 Mn, 78 Se |
| 925 | 0.48 | 0.57 | 0.32 | 0.25 | 0.35 | 25.1 | 20.413 | 33 O, 15 Ti, 52 Mn, 103 Se |

The framework stood for 50 ps at 300, 450, 600, 775 and 925 K. That from 600 K ended 1.0 meV per atom below the starting structure, with 61 atoms more than 0.7 Å from any starting site of their element, and 300 and 450 K gave a lower state too. That from 925 K ended 25.1 meV per atom above the starting structure, with 203 atoms more than 0.7 Å from any starting site of their element, and 775 K gave a higher state too. Most O atoms were at some time over 1 Å from their first site at 925 K, though no D was resolved. Wide swings, groups that turn or tilt, and a few hops can each do that. Most Ti atoms were at some time over 1 Å from their first site at 925 K, though no D was resolved. Wide swings, groups that turn or tilt, and a few hops can each do that. Mn changed place at 925 K without travelling far, whether by hops, by groups that turn or by a part that slid. Most Mn atoms were at some time over 1 Å from their first site at 775 K, though no D was resolved. Wide swings, groups that turn or tilt, and a few hops can each do that. Se diffused through the standing framework at 925 K, with D = 3.7 × 10⁻⁶ cm²/s at 925 K. Se changed place at 600 and 775 K without travelling far, whether by hops, by groups that turn or by a part that slid.

### Thermal motion

The atoms' paths were followed over the last 40 ps of each run.

The mean squared displacement of O, in Å²:

| Time (ps) | 300 K | 450 K | 600 K | 775 K | 925 K |
| --- | --- | --- | --- | --- | --- |
| 0.05 | 0.040 | 0.063 | 0.080 | 0.110 | 0.133 |
| 0.10 | 0.046 | 0.073 | 0.095 | 0.138 | 0.168 |
| 0.15 | 0.050 | 0.080 | 0.105 | 0.151 | 0.186 |
| 0.25 | 0.057 | 0.091 | 0.119 | 0.176 | 0.220 |
| 0.45 | 0.068 | 0.108 | 0.133 | 0.204 | 0.251 |
| 0.75 | 0.074 | 0.126 | 0.140 | 0.224 | 0.289 |
| 1.35 | 0.102 | 0.190 | 0.190 | 0.304 | 0.382 |
| 2.30 | 0.138 | 0.241 | 0.211 | 0.341 | 0.462 |
| 4.00 | 0.124 | 0.234 | 0.199 | 0.299 | 0.554 |
| 6.00 | 0.133 | 0.252 | 0.214 | 0.289 | 0.660 |
| 8.00 | 0.156 | 0.216 | 0.251 | 0.342 | 0.832 |
| 10.00 | 0.190 | 0.257 | 0.221 | 0.374 | 1.089 |
| 12.00 | 0.224 | 0.212 | 0.239 | 0.314 | 1.336 |
| 14.00 | 0.241 | 0.243 | 0.238 | 0.399 | 1.368 |
| 16.00 | 0.281 | 0.240 | 0.225 | 0.352 | 1.425 |

The mean squared displacement of Ti, in Å²:

| Time (ps) | 300 K | 450 K | 600 K | 775 K | 925 K |
| --- | --- | --- | --- | --- | --- |
| 0.05 | 0.021 | 0.032 | 0.042 | 0.056 | 0.066 |
| 0.10 | 0.034 | 0.053 | 0.069 | 0.094 | 0.108 |
| 0.15 | 0.040 | 0.063 | 0.081 | 0.113 | 0.133 |
| 0.25 | 0.046 | 0.073 | 0.094 | 0.137 | 0.163 |
| 0.45 | 0.055 | 0.086 | 0.105 | 0.161 | 0.192 |
| 0.75 | 0.064 | 0.109 | 0.116 | 0.186 | 0.230 |
| 1.35 | 0.091 | 0.171 | 0.165 | 0.264 | 0.324 |
| 2.30 | 0.126 | 0.224 | 0.186 | 0.300 | 0.404 |
| 4.00 | 0.112 | 0.215 | 0.176 | 0.259 | 0.490 |
| 6.00 | 0.122 | 0.232 | 0.191 | 0.250 | 0.603 |
| 8.00 | 0.143 | 0.197 | 0.226 | 0.298 | 0.763 |
| 10.00 | 0.176 | 0.238 | 0.192 | 0.334 | 1.013 |
| 12.00 | 0.218 | 0.193 | 0.212 | 0.265 | 1.249 |
| 14.00 | 0.232 | 0.226 | 0.202 | 0.369 | 1.272 |
| 16.00 | 0.273 | 0.221 | 0.197 | 0.298 | 1.354 |

The mean squared displacement of Mn, in Å²:

| Time (ps) | 300 K | 450 K | 600 K | 775 K | 925 K |
| --- | --- | --- | --- | --- | --- |
| 0.05 | 0.028 | 0.043 | 0.056 | 0.076 | 0.089 |
| 0.10 | 0.066 | 0.103 | 0.137 | 0.193 | 0.230 |
| 0.15 | 0.085 | 0.136 | 0.184 | 0.273 | 0.334 |
| 0.25 | 0.108 | 0.176 | 0.243 | 0.370 | 0.471 |
| 0.45 | 0.119 | 0.189 | 0.256 | 0.410 | 0.541 |
| 0.75 | 0.132 | 0.218 | 0.290 | 0.448 | 0.619 |
| 1.35 | 0.161 | 0.290 | 0.354 | 0.554 | 0.777 |
| 2.30 | 0.190 | 0.339 | 0.386 | 0.629 | 0.940 |
| 4.00 | 0.194 | 0.331 | 0.392 | 0.645 | 1.165 |
| 6.00 | 0.201 | 0.364 | 0.438 | 0.673 | 1.453 |
| 8.00 | 0.220 | 0.349 | 0.461 | 0.745 | 1.828 |
| 10.00 | 0.252 | 0.391 | 0.435 | 0.833 | 2.250 |
| 12.00 | 0.282 | 0.364 | 0.447 | 0.854 | 2.677 |
| 14.00 | 0.297 | 0.402 | 0.428 | 0.922 | 2.981 |
| 16.00 | 0.340 | 0.417 | 0.476 | 0.914 | 3.322 |

The mean squared displacement of Se, in Å²:

| Time (ps) | 300 K | 450 K | 600 K | 775 K | 925 K |
| --- | --- | --- | --- | --- | --- |
| 0.05 | 0.021 | 0.032 | 0.042 | 0.055 | 0.066 |
| 0.10 | 0.059 | 0.089 | 0.117 | 0.156 | 0.187 |
| 0.15 | 0.092 | 0.139 | 0.183 | 0.247 | 0.300 |
| 0.25 | 0.134 | 0.201 | 0.267 | 0.374 | 0.464 |
| 0.45 | 0.175 | 0.269 | 0.361 | 0.523 | 0.649 |
| 0.75 | 0.182 | 0.311 | 0.409 | 0.595 | 0.791 |
| 1.35 | 0.216 | 0.393 | 0.477 | 0.680 | 0.992 |
| 2.30 | 0.238 | 0.481 | 0.547 | 0.778 | 1.280 |
| 4.00 | 0.248 | 0.543 | 0.609 | 0.841 | 1.669 |
| 6.00 | 0.247 | 0.666 | 0.734 | 0.901 | 2.161 |
| 8.00 | 0.273 | 0.759 | 0.813 | 1.004 | 2.639 |
| 10.00 | 0.318 | 0.882 | 0.900 | 1.153 | 3.168 |
| 12.00 | 0.341 | 0.899 | 0.996 | 1.192 | 3.683 |
| 14.00 | 0.367 | 1.017 | 1.002 | 1.307 | 3.996 |
| 16.00 | 0.426 | 1.069 | 1.079 | 1.266 | 4.215 |

U is the variance of an atom's position along one direction, for the atoms that kept to one site, with their mean position over each picosecond within 1 Å of it, and B = 8π²U is the thermal factor that diffraction would measure. Their errors are from the scatter among copies of one site, and from how far the run was off its temperature, and are doubled, since the copies don't move independently. The counts and the furthest move compare an atom's mean position in the last picosecond with that in the first, so they leave out vibration and fast turning. D is a sixth of the slope of the mean squared displacement, between a tenth and four tenths of the run. It is resolved if it's over three times its error, from resampling the atoms, and ten atoms went beyond 2 Å, or if it's over twice its error and five went beyond 6 Å. The element then diffuses if two went beyond 6 Å, and otherwise D is an upper limit. Short of that, it changes place if any atom went beyond 2 Å, and strays if over a quarter of its atoms didn't keep to one site. Otherwise it vibrates, off its site if half its atoms ended over 0.5 Å from any.

| T (K) | Element | Atoms | Kept one site | Median from a site (Å) | U (Å²) | B (Å²) | Over 2 Å | Over 6 Å | Furthest (Å) | D (cm²/s) | Verdict |
| --- | --- | --- | --- | --- | --- | --- | --- | --- | --- | --- | --- |
| 300 | O | 64 | 64 | 0.40 | 0.0433 ± 0.0002 | 3.42 ± 0.02 | 0 | 0 | 0.8 | not resolved | vibrates |
| 300 | Ti | 32 | 32 | 0.43 | 0.0417 ± 0.0004 | 3.29 ± 0.03 | 0 | 0 | 0.8 | not resolved | vibrates |
| 300 | Mn | 64 | 48 | 0.50 | 0.0473 ± 0.0006 | 3.73 ± 0.05 | 0 | 0 | 1.1 | not resolved | vibrates off its site |
| 300 | Se | 128 | 69 | 0.56 | 0.0471 ± 0.0007 | 3.72 ± 0.05 | 0 | 0 | 1.6 | not resolved | strays |
| 450 | O | 64 | 64 | 0.20 | 0.0395 ± 0.0013 | 3.12 ± 0.10 | 0 | 0 | 0.6 | not resolved | vibrates |
| 450 | Ti | 32 | 32 | 0.20 | 0.0364 ± 0.0016 | 2.87 ± 0.13 | 0 | 0 | 0.6 | not resolved | vibrates |
| 450 | Mn | 64 | 48 | 0.24 | 0.0460 ± 0.0016 | 3.64 ± 0.12 | 0 | 0 | 1.6 | not resolved | vibrates |
| 450 | Se | 128 | 71 | 0.35 | 0.0499 ± 0.0016 | 3.94 ± 0.13 | 5 | 0 | 2.7 | not resolved | changes place |
| 600 | O | 64 | 64 | 0.43 | 0.0360 ± 0.0015 | 2.84 ± 0.12 | 0 | 0 | 0.5 | not resolved | vibrates |
| 600 | Ti | 32 | 32 | 0.44 | 0.0317 ± 0.0021 | 2.50 ± 0.17 | 0 | 0 | 0.6 | not resolved | vibrates |
| 600 | Mn | 64 | 48 | 0.57 | 0.0464 ± 0.0019 | 3.66 ± 0.15 | 1 | 0 | 2.6 | not resolved | changes place |
| 600 | Se | 128 | 64 | 0.58 | 0.0452 ± 0.0015 | 3.57 ± 0.12 | 16 | 0 | 3.9 | at most 6.33e-7 ± 1.87e-7 | changes place |
| 775 | O | 64 | 42 | 0.42 | 0.0562 ± 0.0022 | 4.44 ± 0.17 | 0 | 0 | 0.2 | not resolved | strays |
| 775 | Ti | 32 | 21 | 0.39 | 0.0492 ± 0.0019 | 3.89 ± 0.15 | 0 | 0 | 0.2 | not resolved | strays |
| 775 | Mn | 64 | 27 | 0.54 | 0.0714 ± 0.0039 | 5.63 ± 0.31 | 1 | 0 | 2.2 | not resolved | changes place |
| 775 | Se | 128 | 32 | 0.63 | 0.0698 ± 0.0029 | 5.51 ± 0.23 | 12 | 0 | 4.6 | at most 6.77e-7 ± 1.38e-7 | changes place |
| 925 | O | 64 | 7 | 0.72 | 0.0831 ± 0.0022 | 6.56 ± 0.17 | 0 | 0 | 1.2 | not resolved | strays |
| 925 | Ti | 32 | 9 | 0.75 | 0.0771 ± 0.0027 | 6.09 ± 0.21 | 0 | 0 | 1.1 | not resolved | strays |
| 925 | Mn | 64 | 7 | 0.97 | 0.1160 ± 0.0087 | 9.16 ± 0.69 | 16 | 0 | 5.8 | at most 3.09e-6 ± 5.84e-7 | changes place |
| 925 | Se | 128 | 9 | 1.00 | 0.0976 ± 0.0042 | 7.71 ± 0.33 | 49 | 3 | 7.0 | 3.68e-6 ± 3.58e-7 | diffuses |

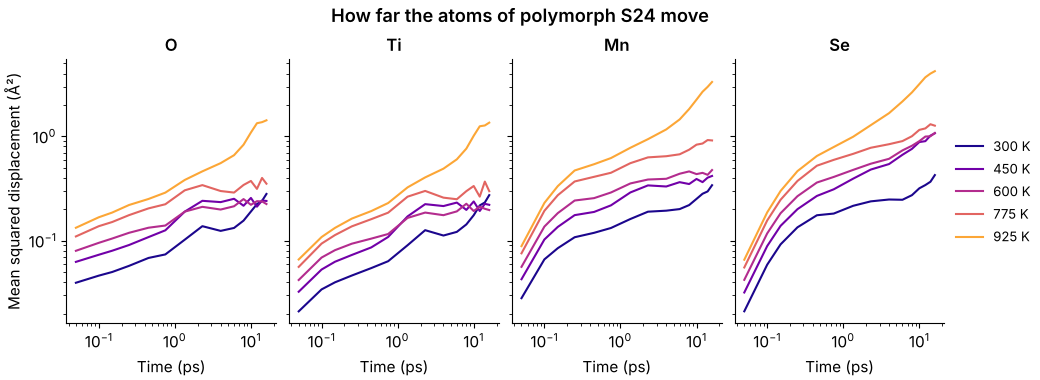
Each element's mean squared displacement against time in polymorph S24, with no defects put in. A level line is bounded motion, such as vibration or a group's turning, and one that keeps rising is hopping, diffusion or the sliding of layers or chains.

### Radial distributions

g(r) is the density of one element's atoms at a distance r from another's, over their mean density. It was gathered in the mean cell in steps of 0.05 Å, and is printed in steps of 0.1 Å from the first that isn't empty.

At 300 K:

| r (Å) | O–O | O–Ti | O–Mn | O–Se | Ti–Ti | Ti–Mn | Ti–Se | Mn–Mn | Mn–Se | Se–Se |
| --- | --- | --- | --- | --- | --- | --- | --- | --- | --- | --- |
| 1.65 | 0 | 2.85 | 0 | 0 | 0 | 0 | 0 | 0 | 0 | 0 |
| 1.75 | 0 | 19.85 | 0 | 0 | 0 | 0 | 0 | 0 | 0 | 0 |
| 1.85 | 0 | 10.85 | 0.02 | 0 | 0 | 0 | 0 | 0 | 0 | 0 |
| 1.95 | 0 | 30.33 | 0.99 | 0 | 0 | 0 | 0 | 0 | 0 | 0 |
| 2.05 | 0 | 11.81 | 6.96 | 0 | 0 | 0 | 0 | 0 | 0 | 0 |
| 2.15 | 0 | 3.73 | 6.92 | 0 | 0 | 0 | 0 | 0 | 0 | 0.11 |
| 2.25 | 0 | 1.02 | 3.09 | 0 | 0 | 0 | 0 | 0 | 0 | 2.20 |
| 2.35 | 0.13 | 0.18 | 1.28 | 0 | 0 | 0 | 0.05 | 0 | 0.28 | 1.79 |
| 2.45 | 3.08 | 0.01 | 0.46 | 0 | 0 | 0 | 1.57 | 0 | 2.64 | 0.83 |
| 2.55 | 6.73 | 0 | 0.15 | 0 | 0 | 0 | 2.74 | 0 | 6.13 | 0.16 |
| 2.65 | 2.69 | 0 | 0.14 | 0 | 0 | 0 | 1.20 | 0 | 6.32 | 0 |
| 2.75 | 5.41 | 0 | 0.22 | 0 | 0 | 0 | 0.41 | 0 | 3.66 | 0 |
| 2.85 | 8.70 | 0 | 0.34 | 0 | 0.07 | 0 | 0.68 | 0 | 1.42 | 0 |
| 2.95 | 9.02 | 0 | 0.48 | 0.02 | 3.53 | 0.37 | 0.69 | 0 | 0.49 | 0 |
| 3.05 | 5.69 | 0 | 0.44 | 0.31 | 16.70 | 2.45 | 0.32 | 0 | 0.34 | 0.05 |
| 3.15 | 2.73 | 0 | 0.35 | 1.37 | 9.84 | 5.29 | 0.09 | 0 | 0.25 | 0.22 |
| 3.25 | 1.06 | 0 | 0.17 | 2.24 | 0.91 | 6.02 | 0.07 | 0 | 0.21 | 0.62 |
| 3.35 | 0.34 | 0 | 0.13 | 2.24 | 0 | 4.31 | 0.07 | 0.07 | 0.14 | 1.40 |
| 3.45 | 0.30 | 0 | 0.22 | 2.21 | 0 | 2.05 | 0.15 | 0.26 | 0.14 | 2.32 |
| 3.55 | 0.67 | 0 | 0.37 | 1.87 | 0.36 | 0.39 | 0.34 | 1.21 | 0.19 | 3.07 |
| 3.65 | 3.09 | 0.07 | 0.67 | 1.39 | 6.78 | 0.27 | 0.74 | 3.07 | 0.38 | 3.51 |
| 3.75 | 4.64 | 0.71 | 1.00 | 0.99 | 11.29 | 0.45 | 0.97 | 4.18 | 0.61 | 2.73 |
| 3.85 | 2.01 | 2.53 | 1.57 | 0.65 | 2.66 | 0.95 | 0.92 | 3.05 | 0.76 | 1.79 |
| 3.95 | 1.10 | 5.76 | 2.41 | 0.49 | 0.05 | 1.67 | 0.48 | 1.83 | 0.77 | 1.21 |
| 4.05 | 0.96 | 7.90 | 3.12 | 0.50 | 0 | 2.51 | 0.20 | 1.51 | 0.65 | 0.89 |
| 4.15 | 0.85 | 8.42 | 3.44 | 0.39 | 0 | 2.68 | 0.15 | 1.27 | 0.50 | 0.80 |
| 4.25 | 0.74 | 6.52 | 3.44 | 0.27 | 0 | 1.78 | 0.39 | 0.87 | 0.59 | 0.80 |
| 4.35 | 0.49 | 2.69 | 3.13 | 0.25 | 0 | 0.82 | 0.95 | 0.71 | 0.81 | 0.73 |
| 4.45 | 0.15 | 0.30 | 2.26 | 0.19 | 0 | 0.90 | 1.60 | 1.14 | 1.03 | 0.64 |
| 4.55 | 0.36 | 0 | 1.32 | 0.31 | 0 | 1.14 | 1.75 | 1.74 | 1.08 | 0.65 |
| 4.65 | 1.05 | 0 | 0.94 | 0.46 | 0 | 1.08 | 1.07 | 2.19 | 0.88 | 0.71 |
| 4.75 | 1.70 | 0 | 0.99 | 0.53 | 0 | 1.02 | 0.74 | 1.96 | 0.64 | 0.81 |
| 4.85 | 1.76 | 0 | 0.67 | 0.62 | 0 | 1.44 | 0.40 | 1.27 | 0.47 | 1.00 |
| 4.95 | 0.98 | 0 | 0.54 | 0.71 | 0 | 1.71 | 0.48 | 0.56 | 0.37 | 1.36 |
| 5.05 | 0.42 | 0 | 0.65 | 0.62 | 0 | 1.23 | 1.07 | 0.44 | 0.39 | 1.60 |
| 5.15 | 0.31 | 0 | 0.88 | 0.60 | 0.01 | 0.82 | 1.67 | 0.42 | 0.54 | 1.70 |
| 5.25 | 1.00 | 0.02 | 0.97 | 0.65 | 0.34 | 0.94 | 1.62 | 0.56 | 0.77 | 1.47 |
| 5.35 | 1.86 | 0.10 | 0.88 | 0.80 | 1.77 | 1.35 | 1.32 | 0.72 | 0.94 | 1.17 |
| 5.45 | 2.31 | 0.47 | 0.89 | 0.77 | 3.49 | 1.76 | 1.08 | 0.54 | 1.04 | 1.07 |
| 5.55 | 2.41 | 2.36 | 1.11 | 0.67 | 2.86 | 1.77 | 0.99 | 0.33 | 1.18 | 1.02 |
| 5.65 | 2.01 | 3.24 | 1.31 | 0.64 | 1.15 | 1.41 | 0.89 | 0.11 | 1.49 | 0.95 |
| 5.75 | 2.01 | 1.53 | 1.13 | 0.76 | 0.14 | 1.38 | 0.82 | 0.02 | 1.84 | 0.90 |
| 5.85 | 2.64 | 0.76 | 0.81 | 0.99 | 0.04 | 1.46 | 0.69 | 0.01 | 1.91 | 0.87 |
| 5.95 | 2.46 | 0.42 | 0.74 | 1.20 | 0.68 | 1.21 | 0.64 | 0.07 | 1.72 | 0.84 |

At 450 K:

| r (Å) | O–O | O–Ti | O–Mn | O–Se | Ti–Ti | Ti–Mn | Ti–Se | Mn–Mn | Mn–Se | Se–Se |
| --- | --- | --- | --- | --- | --- | --- | --- | --- | --- | --- |
| 1.65 | 0 | 4.25 | 0 | 0 | 0 | 0 | 0 | 0 | 0 | 0 |
| 1.75 | 0 | 17.71 | 0 | 0 | 0 | 0 | 0 | 0 | 0 | 0 |
| 1.85 | 0 | 13.47 | 0.04 | 0 | 0 | 0 | 0 | 0 | 0 | 0 |
| 1.95 | 0 | 25.37 | 1.73 | 0 | 0 | 0 | 0 | 0 | 0 | 0 |
| 2.05 | 0 | 14.35 | 6.13 | 0 | 0 | 0 | 0 | 0 | 0 | 0 |
| 2.15 | 0 | 4.31 | 5.87 | 0 | 0 | 0 | 0 | 0 | 0 | 0.16 |
| 2.25 | 0 | 1.24 | 3.23 | 0 | 0 | 0 | 0 | 0 | 0.03 | 1.52 |
| 2.35 | 0.38 | 0.22 | 1.54 | 0 | 0 | 0 | 0.16 | 0 | 0.63 | 2.17 |
| 2.45 | 2.91 | 0.03 | 0.69 | 0 | 0 | 0 | 1.57 | 0 | 3.27 | 1.23 |
| 2.55 | 5.67 | 0.02 | 0.36 | 0 | 0 | 0 | 2.30 | 0 | 6.14 | 0.24 |
| 2.65 | 4.24 | 0 | 0.28 | 0 | 0 | 0 | 1.44 | 0 | 5.40 | 0.05 |
| 2.75 | 5.74 | 0 | 0.35 | 0 | 0 | 0 | 0.63 | 0 | 2.97 | 0.03 |
| 2.85 | 8.17 | 0 | 0.41 | 0.01 | 0.25 | 0.06 | 0.50 | 0 | 1.30 | 0.04 |
| 2.95 | 7.68 | 0 | 0.43 | 0.10 | 4.66 | 0.55 | 0.50 | 0 | 0.62 | 0.07 |
| 3.05 | 5.53 | 0 | 0.39 | 0.45 | 14.71 | 2.50 | 0.41 | 0.01 | 0.33 | 0.24 |
| 3.15 | 3.08 | 0 | 0.28 | 1.36 | 9.35 | 4.59 | 0.23 | 0.04 | 0.25 | 0.43 |
| 3.25 | 1.57 | 0 | 0.25 | 2.08 | 2.05 | 5.65 | 0.13 | 0.11 | 0.23 | 0.78 |
| 3.35 | 0.75 | 0 | 0.16 | 2.30 | 0.22 | 4.16 | 0.15 | 0.26 | 0.24 | 1.23 |
| 3.45 | 0.47 | 0 | 0.21 | 2.07 | 0 | 2.26 | 0.27 | 0.55 | 0.24 | 1.92 |
| 3.55 | 0.82 | 0.02 | 0.35 | 1.82 | 0.79 | 0.95 | 0.43 | 1.30 | 0.31 | 2.47 |
| 3.65 | 2.43 | 0.20 | 0.59 | 1.38 | 5.18 | 0.56 | 0.69 | 2.37 | 0.36 | 2.73 |
| 3.75 | 3.96 | 0.97 | 1.10 | 1.02 | 9.42 | 0.68 | 0.79 | 3.13 | 0.48 | 2.69 |
| 3.85 | 2.72 | 2.82 | 1.56 | 0.72 | 4.67 | 1.18 | 0.76 | 2.97 | 0.58 | 2.06 |
| 3.95 | 1.37 | 5.21 | 2.38 | 0.61 | 0.94 | 1.62 | 0.51 | 2.16 | 0.62 | 1.57 |
| 4.05 | 0.98 | 6.87 | 2.95 | 0.49 | 0.06 | 2.12 | 0.32 | 1.82 | 0.69 | 1.26 |
| 4.15 | 0.85 | 7.18 | 3.24 | 0.35 | 0 | 2.20 | 0.29 | 1.57 | 0.71 | 1.01 |
| 4.25 | 0.74 | 6.83 | 3.31 | 0.28 | 0 | 1.59 | 0.45 | 1.37 | 0.73 | 0.90 |
| 4.35 | 0.44 | 3.80 | 2.89 | 0.24 | 0 | 1.02 | 0.87 | 1.20 | 0.90 | 0.82 |
| 4.45 | 0.27 | 0.93 | 2.30 | 0.26 | 0 | 0.96 | 1.34 | 1.30 | 0.98 | 0.79 |
| 4.55 | 0.38 | 0.12 | 1.61 | 0.32 | 0 | 0.94 | 1.43 | 1.54 | 1.03 | 0.77 |
| 4.65 | 0.90 | 0.01 | 1.11 | 0.44 | 0 | 1.05 | 1.18 | 1.69 | 0.94 | 0.77 |
| 4.75 | 1.49 | 0 | 0.93 | 0.53 | 0 | 1.25 | 0.83 | 1.40 | 0.75 | 0.79 |
| 4.85 | 1.43 | 0 | 0.72 | 0.62 | 0 | 1.44 | 0.65 | 1.10 | 0.62 | 0.89 |
| 4.95 | 1.15 | 0 | 0.61 | 0.65 | 0 | 1.65 | 0.73 | 0.74 | 0.55 | 1.08 |
| 5.05 | 0.70 | 0 | 0.66 | 0.71 | 0.01 | 1.36 | 1.16 | 0.44 | 0.55 | 1.21 |
| 5.15 | 0.62 | 0.02 | 0.88 | 0.68 | 0.15 | 1.17 | 1.48 | 0.48 | 0.59 | 1.34 |
| 5.25 | 1.05 | 0.06 | 0.95 | 0.70 | 0.70 | 1.16 | 1.49 | 0.52 | 0.81 | 1.32 |
| 5.35 | 1.75 | 0.19 | 1.06 | 0.69 | 1.83 | 1.27 | 1.24 | 0.52 | 0.90 | 1.20 |
| 5.45 | 2.01 | 0.57 | 1.13 | 0.66 | 2.67 | 1.49 | 1.05 | 0.52 | 1.05 | 1.09 |
| 5.55 | 2.21 | 1.82 | 1.19 | 0.63 | 2.74 | 1.64 | 0.94 | 0.42 | 1.21 | 1.08 |
| 5.65 | 1.99 | 2.73 | 1.11 | 0.64 | 1.30 | 1.45 | 0.85 | 0.23 | 1.43 | 1.02 |
| 5.75 | 2.04 | 2.02 | 1.03 | 0.76 | 0.34 | 1.37 | 0.72 | 0.13 | 1.65 | 0.98 |
| 5.85 | 2.46 | 0.93 | 0.89 | 0.90 | 0.14 | 1.25 | 0.65 | 0.13 | 1.65 | 0.92 |
| 5.95 | 2.38 | 0.49 | 0.81 | 1.15 | 0.65 | 1.23 | 0.55 | 0.20 | 1.49 | 0.93 |

At 600 K:

| r (Å) | O–O | O–Ti | O–Mn | O–Se | Ti–Ti | Ti–Mn | Ti–Se | Mn–Mn | Mn–Se | Se–Se |
| --- | --- | --- | --- | --- | --- | --- | --- | --- | --- | --- |
| 1.55 | 0 | 0.02 | 0 | 0 | 0 | 0 | 0 | 0 | 0 | 0 |
| 1.65 | 0 | 4.11 | 0 | 0 | 0 | 0 | 0 | 0 | 0 | 0 |
| 1.75 | 0 | 17.27 | 0 | 0 | 0 | 0 | 0 | 0 | 0 | 0 |
| 1.85 | 0 | 14.22 | 0.15 | 0 | 0 | 0 | 0 | 0 | 0 | 0 |
| 1.95 | 0 | 24.76 | 2.09 | 0 | 0 | 0 | 0 | 0 | 0 | 0 |
| 2.05 | 0 | 14.43 | 5.40 | 0 | 0 | 0 | 0 | 0 | 0 | 0.01 |
| 2.15 | 0 | 4.71 | 5.86 | 0 | 0 | 0 | 0 | 0 | 0 | 0.22 |
| 2.25 | 0.01 | 1.27 | 2.95 | 0 | 0 | 0 | 0 | 0 | 0.06 | 1.26 |
| 2.35 | 0.46 | 0.25 | 1.60 | 0 | 0 | 0 | 0.28 | 0 | 0.85 | 2.22 |
| 2.45 | 3.13 | 0.05 | 0.85 | 0 | 0 | 0 | 1.46 | 0 | 3.52 | 1.22 |
| 2.55 | 5.23 | 0.01 | 0.49 | 0 | 0 | 0 | 2.13 | 0 | 5.61 | 0.37 |
| 2.65 | 4.79 | 0.01 | 0.38 | 0 | 0 | 0 | 1.44 | 0 | 4.96 | 0.12 |
| 2.75 | 5.99 | 0 | 0.39 | 0 | 0.02 | 0 | 0.76 | 0 | 2.97 | 0.05 |
| 2.85 | 7.49 | 0 | 0.36 | 0.03 | 0.77 | 0.12 | 0.59 | 0 | 1.57 | 0.09 |
| 2.95 | 7.68 | 0 | 0.46 | 0.15 | 5.57 | 0.74 | 0.44 | 0.01 | 0.74 | 0.13 |
| 3.05 | 5.31 | 0 | 0.40 | 0.56 | 12.60 | 2.44 | 0.35 | 0.02 | 0.46 | 0.24 |
| 3.15 | 3.22 | 0 | 0.27 | 1.30 | 9.55 | 4.27 | 0.26 | 0.04 | 0.30 | 0.42 |
| 3.25 | 1.65 | 0 | 0.24 | 1.97 | 2.64 | 5.09 | 0.21 | 0.12 | 0.26 | 0.73 |
| 3.35 | 0.86 | 0 | 0.21 | 2.18 | 0.22 | 4.11 | 0.22 | 0.31 | 0.26 | 1.25 |
| 3.45 | 0.61 | 0 | 0.27 | 2.04 | 0.06 | 2.41 | 0.28 | 0.66 | 0.29 | 1.73 |
| 3.55 | 0.91 | 0.04 | 0.40 | 1.80 | 0.70 | 1.32 | 0.37 | 1.38 | 0.34 | 2.36 |
| 3.65 | 2.22 | 0.40 | 0.67 | 1.39 | 4.47 | 0.75 | 0.60 | 2.11 | 0.38 | 2.64 |
| 3.75 | 3.39 | 1.17 | 1.10 | 1.03 | 8.59 | 0.83 | 0.71 | 2.96 | 0.41 | 2.50 |
| 3.85 | 2.83 | 2.86 | 1.58 | 0.76 | 5.59 | 1.18 | 0.69 | 2.72 | 0.46 | 2.25 |
| 3.95 | 1.65 | 4.81 | 2.24 | 0.62 | 1.46 | 1.54 | 0.54 | 2.23 | 0.49 | 1.78 |
| 4.05 | 1.11 | 6.51 | 2.83 | 0.47 | 0.11 | 2.02 | 0.43 | 1.92 | 0.61 | 1.39 |
| 4.15 | 0.85 | 6.67 | 3.10 | 0.40 | 0.02 | 2.00 | 0.40 | 1.41 | 0.66 | 1.11 |
| 4.25 | 0.71 | 6.68 | 2.96 | 0.30 | 0 | 1.58 | 0.59 | 1.37 | 0.81 | 0.97 |
| 4.35 | 0.51 | 4.11 | 2.73 | 0.26 | 0 | 1.16 | 0.82 | 1.34 | 0.91 | 0.87 |
| 4.45 | 0.32 | 1.46 | 2.38 | 0.29 | 0 | 0.99 | 1.15 | 1.33 | 1.01 | 0.74 |
| 4.55 | 0.45 | 0.27 | 1.74 | 0.37 | 0 | 1.03 | 1.27 | 1.54 | 1.04 | 0.76 |
| 4.65 | 0.91 | 0.03 | 1.24 | 0.45 | 0 | 1.08 | 1.19 | 1.49 | 0.92 | 0.75 |
| 4.75 | 1.22 | 0 | 1.06 | 0.53 | 0 | 1.17 | 0.89 | 1.41 | 0.77 | 0.75 |
| 4.85 | 1.47 | 0 | 0.80 | 0.59 | 0 | 1.34 | 0.72 | 1.17 | 0.69 | 0.86 |
| 4.95 | 1.18 | 0 | 0.74 | 0.65 | 0 | 1.46 | 0.85 | 0.80 | 0.58 | 1.03 |
| 5.05 | 0.79 | 0.01 | 0.69 | 0.67 | 0.03 | 1.34 | 1.14 | 0.58 | 0.58 | 1.17 |
| 5.15 | 0.81 | 0.03 | 0.83 | 0.69 | 0.20 | 1.20 | 1.41 | 0.53 | 0.68 | 1.24 |
| 5.25 | 1.08 | 0.08 | 0.91 | 0.70 | 0.86 | 1.15 | 1.38 | 0.55 | 0.80 | 1.24 |
| 5.35 | 1.53 | 0.20 | 1.03 | 0.67 | 1.53 | 1.30 | 1.30 | 0.48 | 0.92 | 1.17 |
| 5.45 | 2.00 | 0.60 | 1.10 | 0.64 | 2.36 | 1.49 | 1.04 | 0.49 | 1.03 | 1.14 |
| 5.55 | 2.15 | 1.59 | 1.13 | 0.64 | 2.51 | 1.62 | 0.93 | 0.44 | 1.23 | 1.04 |
| 5.65 | 1.96 | 2.60 | 1.12 | 0.65 | 1.56 | 1.55 | 0.80 | 0.28 | 1.40 | 1.01 |
| 5.75 | 1.98 | 2.08 | 1.04 | 0.77 | 0.57 | 1.39 | 0.76 | 0.21 | 1.52 | 0.99 |
| 5.85 | 2.34 | 1.10 | 0.94 | 0.93 | 0.29 | 1.30 | 0.67 | 0.18 | 1.60 | 0.96 |
| 5.95 | 2.31 | 0.49 | 0.92 | 1.14 | 0.64 | 1.25 | 0.58 | 0.24 | 1.50 | 0.94 |

At 775 K:

| r (Å) | O–O | O–Ti | O–Mn | O–Se | Ti–Ti | Ti–Mn | Ti–Se | Mn–Mn | Mn–Se | Se–Se |
| --- | --- | --- | --- | --- | --- | --- | --- | --- | --- | --- |
| 1.55 | 0 | 0.04 | 0 | 0 | 0 | 0 | 0 | 0 | 0 | 0 |
| 1.65 | 0 | 4.94 | 0 | 0 | 0 | 0 | 0 | 0 | 0 | 0 |
| 1.75 | 0 | 15.88 | 0.02 | 0 | 0 | 0 | 0 | 0 | 0 | 0 |
| 1.85 | 0 | 16.12 | 0.42 | 0 | 0 | 0 | 0 | 0 | 0 | 0 |
| 1.95 | 0 | 22.41 | 2.61 | 0 | 0 | 0 | 0 | 0 | 0 | 0 |
| 2.05 | 0 | 14.99 | 4.85 | 0 | 0 | 0 | 0 | 0 | 0 | 0.01 |
| 2.15 | 0.01 | 5.06 | 4.69 | 0 | 0 | 0 | 0 | 0 | 0.01 | 0.22 |
| 2.25 | 0.10 | 1.57 | 3.11 | 0 | 0 | 0 | 0.07 | 0 | 0.14 | 1.34 |
| 2.35 | 0.75 | 0.30 | 1.63 | 0 | 0 | 0 | 0.51 | 0 | 1.01 | 2.08 |
| 2.45 | 3.16 | 0.23 | 0.92 | 0 | 0 | 0 | 1.36 | 0 | 3.33 | 1.30 |
| 2.55 | 4.74 | 0.09 | 0.68 | 0 | 0 | 0 | 1.88 | 0 | 4.85 | 0.55 |
| 2.65 | 5.20 | 0 | 0.51 | 0.01 | 0 | 0.01 | 1.41 | 0.01 | 4.42 | 0.24 |
| 2.75 | 5.48 | 0 | 0.45 | 0.02 | 0.07 | 0.04 | 0.80 | 0 | 2.93 | 0.12 |
| 2.85 | 7.09 | 0 | 0.46 | 0.07 | 0.84 | 0.27 | 0.55 | 0 | 1.91 | 0.14 |
| 2.95 | 6.73 | 0 | 0.36 | 0.27 | 5.83 | 0.97 | 0.45 | 0.03 | 1.02 | 0.23 |
| 3.05 | 5.29 | 0 | 0.42 | 0.67 | 11.70 | 2.23 | 0.33 | 0.10 | 0.65 | 0.36 |
| 3.15 | 3.46 | 0 | 0.41 | 1.29 | 8.46 | 3.62 | 0.22 | 0.19 | 0.46 | 0.53 |
| 3.25 | 2.30 | 0 | 0.37 | 1.76 | 3.91 | 4.37 | 0.27 | 0.34 | 0.35 | 0.85 |
| 3.35 | 1.35 | 0 | 0.35 | 1.99 | 0.60 | 3.96 | 0.25 | 0.55 | 0.32 | 1.19 |
| 3.45 | 1.02 | 0.02 | 0.37 | 1.92 | 0.33 | 2.86 | 0.29 | 0.91 | 0.31 | 1.67 |
| 3.55 | 1.13 | 0.16 | 0.52 | 1.57 | 1.50 | 1.89 | 0.35 | 1.72 | 0.35 | 2.06 |
| 3.65 | 2.00 | 0.48 | 0.84 | 1.38 | 4.52 | 1.24 | 0.45 | 2.25 | 0.39 | 2.32 |
| 3.75 | 2.93 | 1.28 | 1.05 | 1.04 | 7.43 | 1.08 | 0.57 | 2.57 | 0.44 | 2.22 |
| 3.85 | 2.64 | 2.58 | 1.54 | 0.86 | 5.02 | 1.21 | 0.55 | 2.47 | 0.52 | 2.13 |
| 3.95 | 1.59 | 4.32 | 2.12 | 0.69 | 1.95 | 1.40 | 0.63 | 2.20 | 0.61 | 1.71 |
| 4.05 | 1.01 | 5.94 | 2.59 | 0.52 | 0.48 | 1.69 | 0.65 | 1.88 | 0.61 | 1.48 |
| 4.15 | 0.94 | 6.33 | 2.72 | 0.40 | 0.07 | 1.66 | 0.60 | 1.57 | 0.67 | 1.18 |
| 4.25 | 0.80 | 6.28 | 2.79 | 0.37 | 0.02 | 1.62 | 0.74 | 1.31 | 0.75 | 1.02 |
| 4.35 | 0.60 | 4.55 | 2.56 | 0.35 | 0 | 1.58 | 0.90 | 1.20 | 0.81 | 0.90 |
| 4.45 | 0.52 | 2.15 | 2.15 | 0.38 | 0 | 1.31 | 1.03 | 1.10 | 0.84 | 0.85 |
| 4.55 | 0.65 | 0.72 | 1.78 | 0.43 | 0 | 1.29 | 1.13 | 1.10 | 0.85 | 0.79 |
| 4.65 | 0.92 | 0.17 | 1.48 | 0.44 | 0 | 1.32 | 1.08 | 1.07 | 0.80 | 0.83 |
| 4.75 | 1.13 | 0.03 | 1.34 | 0.53 | 0 | 1.37 | 0.90 | 1.09 | 0.77 | 0.82 |
| 4.85 | 1.26 | 0.01 | 1.18 | 0.55 | 0 | 1.40 | 0.90 | 0.94 | 0.71 | 0.89 |
| 4.95 | 1.13 | 0.01 | 1.02 | 0.57 | 0.02 | 1.47 | 0.95 | 0.82 | 0.62 | 1.03 |
| 5.05 | 0.91 | 0.02 | 0.95 | 0.65 | 0.09 | 1.41 | 1.12 | 0.80 | 0.64 | 1.14 |
| 5.15 | 0.80 | 0.03 | 1.00 | 0.68 | 0.30 | 1.26 | 1.25 | 0.80 | 0.71 | 1.17 |
| 5.25 | 1.02 | 0.08 | 1.03 | 0.69 | 0.60 | 1.18 | 1.22 | 0.83 | 0.77 | 1.21 |
| 5.35 | 1.39 | 0.23 | 1.09 | 0.65 | 1.05 | 1.05 | 1.17 | 0.77 | 0.91 | 1.19 |
| 5.45 | 1.70 | 0.68 | 1.19 | 0.67 | 1.96 | 1.17 | 1.06 | 0.73 | 1.05 | 1.15 |
| 5.55 | 1.91 | 1.42 | 1.10 | 0.68 | 2.03 | 1.30 | 0.93 | 0.64 | 1.22 | 1.11 |
| 5.65 | 2.02 | 2.12 | 1.06 | 0.77 | 1.63 | 1.24 | 0.87 | 0.48 | 1.35 | 1.02 |
| 5.75 | 2.23 | 1.84 | 1.03 | 0.83 | 1.23 | 1.24 | 0.74 | 0.47 | 1.46 | 0.97 |
| 5.85 | 2.50 | 1.18 | 0.97 | 0.95 | 0.80 | 1.11 | 0.66 | 0.43 | 1.47 | 0.95 |
| 5.95 | 2.38 | 0.72 | 0.87 | 1.06 | 1.07 | 1.23 | 0.60 | 0.37 | 1.44 | 0.95 |

At 925 K:

| r (Å) | O–O | O–Ti | O–Mn | O–Se | Ti–Ti | Ti–Mn | Ti–Se | Mn–Mn | Mn–Se | Se–Se |
| --- | --- | --- | --- | --- | --- | --- | --- | --- | --- | --- |
| 1.55 | 0 | 0.06 | 0 | 0 | 0 | 0 | 0 | 0 | 0 | 0 |
| 1.65 | 0 | 5.43 | 0 | 0 | 0 | 0 | 0 | 0 | 0 | 0 |
| 1.75 | 0 | 15.83 | 0.02 | 0 | 0 | 0 | 0 | 0 | 0 | 0 |
| 1.85 | 0 | 17.02 | 0.51 | 0 | 0 | 0 | 0 | 0 | 0 | 0 |
| 1.95 | 0 | 21.01 | 2.56 | 0 | 0 | 0 | 0 | 0 | 0 | 0 |
| 2.05 | 0 | 14.72 | 4.78 | 0 | 0 | 0 | 0 | 0 | 0 | 0 |
| 2.15 | 0.01 | 6.00 | 4.40 | 0 | 0 | 0 | 0 | 0 | 0 | 0.19 |
| 2.25 | 0.15 | 1.93 | 2.77 | 0 | 0 | 0 | 0.09 | 0 | 0.14 | 1.15 |
| 2.35 | 1.04 | 0.66 | 1.66 | 0 | 0 | 0 | 0.65 | 0 | 1.13 | 2.11 |
| 2.45 | 3.03 | 0.15 | 0.90 | 0 | 0 | 0 | 1.62 | 0 | 3.19 | 1.59 |
| 2.55 | 5.18 | 0.04 | 0.70 | 0 | 0 | 0 | 1.70 | 0 | 4.74 | 0.69 |
| 2.65 | 5.03 | 0 | 0.57 | 0.01 | 0 | 0.03 | 1.24 | 0.01 | 4.20 | 0.24 |
| 2.75 | 5.67 | 0.01 | 0.45 | 0.04 | 0.15 | 0.08 | 0.75 | 0.01 | 2.94 | 0.15 |
| 2.85 | 6.45 | 0.01 | 0.44 | 0.11 | 1.24 | 0.39 | 0.44 | 0.05 | 1.85 | 0.20 |
| 2.95 | 6.37 | 0 | 0.40 | 0.33 | 5.86 | 1.06 | 0.38 | 0.09 | 1.13 | 0.32 |
| 3.05 | 5.34 | 0 | 0.52 | 0.69 | 10.13 | 2.06 | 0.29 | 0.13 | 0.78 | 0.39 |
| 3.15 | 3.68 | 0 | 0.46 | 1.33 | 8.98 | 2.96 | 0.28 | 0.27 | 0.59 | 0.63 |
| 3.25 | 2.37 | 0 | 0.43 | 1.67 | 4.29 | 3.55 | 0.24 | 0.43 | 0.46 | 0.91 |
| 3.35 | 1.49 | 0 | 0.48 | 1.86 | 1.11 | 3.69 | 0.25 | 0.69 | 0.41 | 1.18 |
| 3.45 | 1.32 | 0.06 | 0.49 | 1.69 | 0.56 | 2.97 | 0.31 | 1.23 | 0.41 | 1.53 |
| 3.55 | 1.30 | 0.15 | 0.55 | 1.48 | 1.52 | 2.08 | 0.36 | 1.74 | 0.42 | 1.81 |
| 3.65 | 2.08 | 0.56 | 0.77 | 1.20 | 4.24 | 1.61 | 0.44 | 1.88 | 0.44 | 1.99 |
| 3.75 | 2.65 | 1.37 | 1.07 | 1.06 | 6.65 | 1.46 | 0.48 | 2.11 | 0.51 | 1.97 |
| 3.85 | 2.30 | 2.61 | 1.40 | 0.86 | 5.34 | 1.33 | 0.60 | 2.22 | 0.51 | 1.88 |
| 3.95 | 1.70 | 4.09 | 1.90 | 0.69 | 2.54 | 1.48 | 0.57 | 2.04 | 0.54 | 1.72 |
| 4.05 | 1.19 | 5.57 | 2.14 | 0.62 | 0.57 | 1.42 | 0.62 | 1.83 | 0.61 | 1.41 |
| 4.15 | 1.03 | 6.08 | 2.48 | 0.55 | 0.17 | 1.54 | 0.63 | 1.44 | 0.68 | 1.26 |
| 4.25 | 0.86 | 6.05 | 2.47 | 0.50 | 0.06 | 1.50 | 0.77 | 1.38 | 0.71 | 1.13 |
| 4.35 | 0.73 | 4.67 | 2.28 | 0.49 | 0.02 | 1.15 | 0.96 | 1.25 | 0.77 | 0.98 |
| 4.45 | 0.62 | 2.66 | 2.01 | 0.43 | 0 | 1.20 | 1.02 | 1.14 | 0.83 | 0.92 |
| 4.55 | 0.71 | 1.09 | 1.77 | 0.50 | 0 | 1.19 | 1.09 | 1.20 | 0.84 | 0.85 |
| 4.65 | 0.81 | 0.34 | 1.57 | 0.51 | 0.01 | 1.14 | 1.04 | 1.10 | 0.79 | 0.84 |
| 4.75 | 1.07 | 0.11 | 1.43 | 0.52 | 0 | 1.25 | 1.02 | 1.06 | 0.82 | 0.89 |
| 4.85 | 1.17 | 0.03 | 1.30 | 0.57 | 0.01 | 1.42 | 0.97 | 1.01 | 0.76 | 0.90 |
| 4.95 | 1.10 | 0.01 | 1.15 | 0.61 | 0.04 | 1.48 | 1.06 | 0.96 | 0.71 | 1.05 |
| 5.05 | 1.01 | 0.03 | 1.13 | 0.61 | 0.11 | 1.34 | 1.14 | 0.93 | 0.72 | 1.07 |
| 5.15 | 0.96 | 0.05 | 1.09 | 0.67 | 0.37 | 1.31 | 1.21 | 0.91 | 0.80 | 1.12 |
| 5.25 | 1.09 | 0.11 | 1.04 | 0.66 | 0.66 | 1.20 | 1.15 | 0.85 | 0.83 | 1.11 |
| 5.35 | 1.31 | 0.27 | 1.07 | 0.68 | 1.06 | 1.20 | 1.11 | 0.79 | 0.93 | 1.18 |
| 5.45 | 1.57 | 0.67 | 1.09 | 0.69 | 1.66 | 1.28 | 1.01 | 0.77 | 1.00 | 1.12 |
| 5.55 | 1.88 | 1.26 | 1.12 | 0.73 | 1.82 | 1.23 | 0.89 | 0.66 | 1.16 | 1.11 |
| 5.65 | 1.94 | 1.85 | 1.10 | 0.78 | 1.74 | 1.34 | 0.82 | 0.60 | 1.27 | 1.07 |
| 5.75 | 2.18 | 1.80 | 1.07 | 0.89 | 1.23 | 1.28 | 0.74 | 0.53 | 1.31 | 1.03 |
| 5.85 | 2.44 | 1.27 | 1.03 | 0.97 | 1.01 | 1.23 | 0.66 | 0.50 | 1.42 | 0.99 |
| 5.95 | 2.51 | 0.83 | 0.93 | 1.05 | 1.09 | 1.22 | 0.62 | 0.51 | 1.37 | 1.01 |

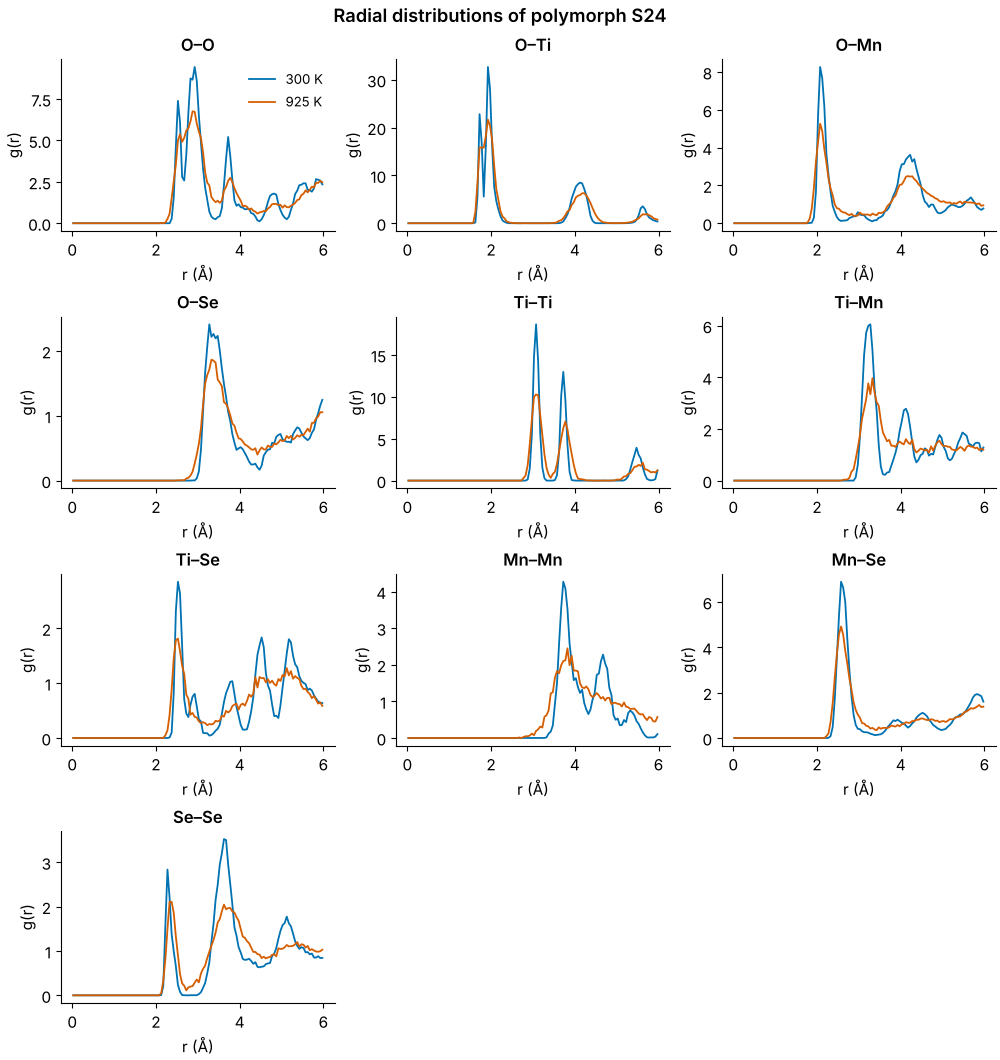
The radial distribution of each pair of elements in polymorph S24, at 300 and 925 K.

The number of neighbours is the integral of 4πr²ρ g(r) out to the minimum after the first peak, on the finer steps. A peak under 0.8 doesn't count, and a pair is left out unless g(r), smoothed, then falls to under 1 and under 0.6 of the peak within the range gathered.

| T (K) | Pair | Peak (Å) | Height | Minimum (Å) | Of the second round the first | Of the first round the second |
| --- | --- | --- | --- | --- | --- | --- |
| 300 | O–O | 2.93 | 9.4 | 3.45 | 5.02 | 5.02 |
| 450 | O–O | 2.88 | 8.4 | 3.45 | 5.03 | 5.03 |
| 600 | O–O | 2.93 | 8.4 | 3.45 | 5.02 | 5.02 |
| 300 | O–Ti | 1.93 | 32.7 | 2.65 | 2.00 | 4.00 |
| 450 | O–Ti | 1.93 | 25.6 | 2.70 | 2.00 | 4.00 |
| 600 | O–Ti | 1.93 | 24.9 | 2.85 | 2.00 | 4.00 |
| 775 | O–Ti | 1.93 | 22.5 | 2.75 | 2.00 | 4.00 |
| 925 | O–Ti | 1.93 | 21.7 | 3.00 | 2.00 | 4.00 |
| 300 | O–Mn | 2.08 | 8.3 | 3.35 | 1.51 | 1.51 |
| 450 | O–Mn | 2.08 | 7.0 | 3.35 | 1.52 | 1.52 |
| 600 | O–Mn | 2.12 | 6.4 | 3.35 | 1.52 | 1.52 |
| 775 | O–Mn | 2.12 | 5.3 | 3.35 | 1.54 | 1.54 |
| 925 | O–Mn | 2.08 | 5.3 | 2.90 | 1.26 | 1.26 |
| 300 | O–Se | 3.28 | 2.4 | 4.45 | 5.22 | 2.61 |
| 450 | O–Se | 3.38 | 2.3 | 4.40 | 5.14 | 2.57 |
| 600 | O–Se | 3.33 | 2.2 | 4.35 | 5.06 | 2.53 |
| 775 | O–Se | 3.33 | 2.0 | 4.35 | 5.00 | 2.50 |
| 925 | O–Se | 3.33 | 1.9 | 4.45 | 5.16 | 2.58 |
| 300 | Ti–Ti | 3.08 | 18.6 | 3.45 | 2.00 | 2.00 |
| 450 | Ti–Ti | 3.08 | 15.7 | 3.45 | 2.00 | 2.00 |
| 600 | Ti–Ti | 3.08 | 12.9 | 3.45 | 2.00 | 2.00 |
| 775 | Ti–Ti | 3.08 | 12.2 | 3.45 | 2.01 | 2.01 |
| 925 | Ti–Ti | 3.08 | 10.3 | 3.45 | 2.00 | 2.00 |
| 300 | Ti–Mn | 3.28 | 6.1 | 3.65 | 3.01 | 1.51 |
| 450 | Ti–Mn | 3.28 | 5.9 | 3.70 | 3.06 | 1.53 |
| 600 | Ti–Mn | 3.23 | 5.3 | 3.75 | 3.13 | 1.57 |
| 300 | Ti–Se | 2.53 | 2.9 | 3.30 | 1.50 | 0.38 |
| 450 | Ti–Se | 2.53 | 2.4 | 3.30 | 1.51 | 0.38 |
| 600 | Ti–Se | 2.53 | 2.1 | 3.30 | 1.52 | 0.38 |
| 775 | Ti–Se | 2.53 | 2.0 | 3.20 | 1.42 | 0.35 |
| 925 | Ti–Se | 2.53 | 1.8 | 3.30 | 1.42 | 0.35 |
| 300 | Mn–Mn | 3.73 | 4.3 | 4.35 | 3.55 | 3.55 |
| 600 | Mn–Mn | 3.78 | 3.0 | 5.85 | 7.47 | 7.47 |
| 300 | Mn–Se | 2.58 | 6.9 | 3.45 | 4.23 | 2.12 |
| 450 | Mn–Se | 2.58 | 6.4 | 3.30 | 3.98 | 1.99 |
| 600 | Mn–Se | 2.58 | 5.8 | 3.30 | 4.01 | 2.00 |
| 775 | Mn–Se | 2.58 | 5.0 | 3.45 | 4.13 | 2.07 |
| 925 | Mn–Se | 2.58 | 4.9 | 3.45 | 4.14 | 2.07 |
| 300 | Se–Se | 2.27 | 2.8 | 2.80 | 0.75 | 0.75 |
| 450 | Se–Se | 2.33 | 2.3 | 2.80 | 0.81 | 0.81 |
| 600 | Se–Se | 2.33 | 2.2 | 2.80 | 0.82 | 0.82 |
| 775 | Se–Se | 2.33 | 2.1 | 2.80 | 0.89 | 0.89 |
| 925 | Se–Se | 2.33 | 2.1 | 2.80 | 0.92 | 0.92 |

### Vibrational spectra

Each element's spectrum is the power of the Fourier transform of its velocities, in overlapping windows of 4 ps, with the frequencies corrected for the time step. For comparison the 864 harmonic modes of the same box were found at 0 K by finite displacements, up to 24.9 THz, and 6 of them are imaginary, down to 1.53i THz. Those are counted as real here. The difference between the two is from expansion and anharmonic motion.

The spectrum of O in 1/THz, smoothed by a Gaussian of σ = 0.30 THz, up to 28.2 THz and without the empty rows:

| THz | Harmonic | 300 K | 450 K | 600 K | 775 K | 925 K |
| --- | --- | --- | --- | --- | --- | --- |
| 0.25 | 0.003 | 0.001 | 0.002 | 0.001 | 0.002 | 0.002 |
| 0.75 | 0.004 | 0.003 | 0.003 | 0.004 | 0.005 | 0.005 |
| 1.25 | 0.006 | 0.007 | 0.007 | 0.009 | 0.009 | 0.010 |
| 1.75 | 0.009 | 0.011 | 0.011 | 0.013 | 0.013 | 0.015 |
| 2.25 | 0.015 | 0.014 | 0.015 | 0.016 | 0.018 | 0.020 |
| 2.75 | 0.025 | 0.022 | 0.023 | 0.023 | 0.025 | 0.024 |
| 3.25 | 0.023 | 0.024 | 0.024 | 0.027 | 0.028 | 0.027 |
| 3.75 | 0.021 | 0.025 | 0.024 | 0.026 | 0.028 | 0.028 |
| 4.25 | 0.026 | 0.024 | 0.024 | 0.024 | 0.029 | 0.029 |
| 4.75 | 0.022 | 0.023 | 0.027 | 0.027 | 0.034 | 0.034 |
| 5.25 | 0.035 | 0.036 | 0.041 | 0.041 | 0.046 | 0.043 |
| 5.75 | 0.043 | 0.044 | 0.044 | 0.044 | 0.052 | 0.049 |
| 6.25 | 0.048 | 0.051 | 0.050 | 0.052 | 0.060 | 0.060 |
| 6.75 | 0.054 | 0.061 | 0.064 | 0.065 | 0.069 | 0.072 |
| 7.25 | 0.065 | 0.076 | 0.078 | 0.080 | 0.083 | 0.090 |
| 7.75 | 0.098 | 0.111 | 0.107 | 0.101 | 0.096 | 0.090 |
| 8.25 | 0.109 | 0.092 | 0.084 | 0.080 | 0.074 | 0.069 |
| 8.75 | 0.032 | 0.039 | 0.041 | 0.047 | 0.051 | 0.054 |
| 9.25 | 0.015 | 0.035 | 0.043 | 0.050 | 0.051 | 0.055 |
| 9.75 | 0.053 | 0.056 | 0.059 | 0.062 | 0.058 | 0.060 |
| 10.25 | 0.060 | 0.067 | 0.070 | 0.070 | 0.070 | 0.067 |
| 10.75 | 0.085 | 0.084 | 0.083 | 0.082 | 0.079 | 0.073 |
| 11.25 | 0.108 | 0.104 | 0.091 | 0.084 | 0.074 | 0.073 |
| 11.75 | 0.106 | 0.084 | 0.078 | 0.070 | 0.063 | 0.063 |
| 12.25 | 0.071 | 0.064 | 0.064 | 0.060 | 0.058 | 0.056 |
| 12.75 | 0.080 | 0.067 | 0.059 | 0.057 | 0.057 | 0.054 |
| 13.25 | 0.076 | 0.058 | 0.054 | 0.057 | 0.057 | 0.056 |
| 13.75 | 0.057 | 0.050 | 0.055 | 0.061 | 0.057 | 0.055 |
| 14.25 | 0.051 | 0.056 | 0.057 | 0.055 | 0.046 | 0.046 |
| 14.75 | 0.032 | 0.055 | 0.043 | 0.035 | 0.030 | 0.033 |
| 15.25 | 0.035 | 0.031 | 0.021 | 0.018 | 0.020 | 0.023 |
| 15.75 | 0.015 | 0.010 | 0.011 | 0.012 | 0.015 | 0.018 |
| 16.25 | 0.001 | 0.005 | 0.008 | 0.010 | 0.013 | 0.017 |
| 16.75 | 0.000 | 0.004 | 0.007 | 0.010 | 0.014 | 0.018 |
| 17.25 | 0.000 | 0.005 | 0.009 | 0.013 | 0.017 | 0.022 |
| 17.75 | 0.000 | 0.006 | 0.017 | 0.021 | 0.024 | 0.026 |
| 18.25 | 0.001 | 0.015 | 0.029 | 0.031 | 0.034 | 0.031 |
| 18.75 | 0.015 | 0.034 | 0.038 | 0.034 | 0.037 | 0.034 |
| 19.25 | 0.043 | 0.039 | 0.034 | 0.034 | 0.035 | 0.034 |
| 19.75 | 0.042 | 0.031 | 0.043 | 0.045 | 0.038 | 0.032 |
| 20.25 | 0.014 | 0.054 | 0.046 | 0.040 | 0.031 | 0.030 |
| 20.75 | 0.075 | 0.046 | 0.028 | 0.025 | 0.027 | 0.028 |
| 21.25 | 0.058 | 0.020 | 0.025 | 0.028 | 0.032 | 0.029 |
| 21.75 | 0.007 | 0.031 | 0.044 | 0.041 | 0.038 | 0.033 |
| 22.25 | 0.033 | 0.051 | 0.045 | 0.041 | 0.035 | 0.035 |
| 22.75 | 0.080 | 0.030 | 0.025 | 0.027 | 0.031 | 0.034 |
| 23.25 | 0.023 | 0.011 | 0.017 | 0.025 | 0.030 | 0.033 |
| 23.75 | 0.003 | 0.021 | 0.030 | 0.036 | 0.029 | 0.030 |
| 24.25 | 0.039 | 0.049 | 0.042 | 0.035 | 0.025 | 0.021 |
| 24.75 | 0.069 | 0.038 | 0.025 | 0.018 | 0.016 | 0.015 |
| 25.25 | 0.015 | 0.010 | 0.010 | 0.009 | 0.009 | 0.011 |
| 25.75 | 0.000 | 0.003 | 0.005 | 0.006 | 0.006 | 0.007 |
| 26.25 | 0.000 | 0.002 | 0.003 | 0.003 | 0.004 | 0.005 |
| 26.75 | 0.000 | 0.001 | 0.002 | 0.002 | 0.003 | 0.004 |
| 27.25 | 0.000 | 0.001 | 0.001 | 0.001 | 0.002 | 0.003 |
| 27.75 | 0.000 | 0.001 | 0.001 | 0.001 | 0.001 | 0.002 |
| 28.25 | 0.000 | 0.000 | 0.001 | 0.001 | 0.001 | 0.002 |

The spectrum of Ti in 1/THz, smoothed by a Gaussian of σ = 0.30 THz, up to 28.2 THz and without the empty rows:

| THz | Harmonic | 300 K | 450 K | 600 K | 775 K | 925 K |
| --- | --- | --- | --- | --- | --- | --- |
| 0.25 | 0.010 | 0.005 | 0.006 | 0.004 | 0.006 | 0.007 |
| 0.75 | 0.014 | 0.011 | 0.011 | 0.011 | 0.014 | 0.014 |
| 1.25 | 0.021 | 0.023 | 0.021 | 0.027 | 0.026 | 0.026 |
| 1.75 | 0.029 | 0.033 | 0.033 | 0.037 | 0.037 | 0.038 |
| 2.25 | 0.040 | 0.039 | 0.044 | 0.045 | 0.050 | 0.052 |
| 2.75 | 0.073 | 0.061 | 0.065 | 0.064 | 0.068 | 0.061 |
| 3.25 | 0.071 | 0.075 | 0.072 | 0.076 | 0.073 | 0.067 |
| 3.75 | 0.065 | 0.076 | 0.072 | 0.076 | 0.070 | 0.064 |
| 4.25 | 0.075 | 0.066 | 0.067 | 0.064 | 0.065 | 0.058 |
| 4.75 | 0.055 | 0.051 | 0.056 | 0.052 | 0.059 | 0.054 |
| 5.25 | 0.052 | 0.051 | 0.054 | 0.056 | 0.065 | 0.063 |
| 5.75 | 0.054 | 0.075 | 0.073 | 0.083 | 0.093 | 0.084 |
| 6.25 | 0.114 | 0.125 | 0.113 | 0.121 | 0.119 | 0.105 |
| 6.75 | 0.128 | 0.140 | 0.131 | 0.133 | 0.118 | 0.110 |
| 7.25 | 0.113 | 0.123 | 0.118 | 0.114 | 0.106 | 0.110 |
| 7.75 | 0.137 | 0.106 | 0.104 | 0.099 | 0.093 | 0.098 |
| 8.25 | 0.088 | 0.069 | 0.068 | 0.068 | 0.066 | 0.074 |
| 8.75 | 0.029 | 0.036 | 0.041 | 0.046 | 0.050 | 0.061 |
| 9.25 | 0.030 | 0.046 | 0.055 | 0.058 | 0.057 | 0.066 |
| 9.75 | 0.060 | 0.071 | 0.073 | 0.070 | 0.063 | 0.074 |
| 10.25 | 0.045 | 0.071 | 0.075 | 0.072 | 0.076 | 0.075 |
| 10.75 | 0.067 | 0.088 | 0.085 | 0.078 | 0.085 | 0.072 |
| 11.25 | 0.099 | 0.083 | 0.075 | 0.066 | 0.067 | 0.065 |
| 11.75 | 0.062 | 0.049 | 0.049 | 0.047 | 0.050 | 0.054 |
| 12.25 | 0.039 | 0.037 | 0.039 | 0.042 | 0.043 | 0.045 |
| 12.75 | 0.028 | 0.041 | 0.042 | 0.045 | 0.042 | 0.038 |
| 13.25 | 0.043 | 0.039 | 0.040 | 0.036 | 0.036 | 0.036 |
| 13.75 | 0.056 | 0.026 | 0.029 | 0.029 | 0.029 | 0.033 |
| 14.25 | 0.035 | 0.029 | 0.029 | 0.027 | 0.024 | 0.026 |
| 14.75 | 0.030 | 0.030 | 0.023 | 0.019 | 0.016 | 0.018 |
| 15.25 | 0.015 | 0.015 | 0.011 | 0.009 | 0.010 | 0.013 |
| 15.75 | 0.007 | 0.005 | 0.005 | 0.006 | 0.007 | 0.009 |
| 16.25 | 0.000 | 0.002 | 0.003 | 0.004 | 0.006 | 0.008 |
| 16.75 | 0.000 | 0.002 | 0.003 | 0.004 | 0.006 | 0.008 |
| 17.25 | 0.000 | 0.002 | 0.004 | 0.005 | 0.007 | 0.008 |
| 17.75 | 0.000 | 0.003 | 0.007 | 0.008 | 0.009 | 0.009 |
| 18.25 | 0.000 | 0.006 | 0.010 | 0.010 | 0.011 | 0.010 |
| 18.75 | 0.008 | 0.012 | 0.011 | 0.010 | 0.011 | 0.011 |
| 19.25 | 0.017 | 0.012 | 0.010 | 0.010 | 0.011 | 0.011 |
| 19.75 | 0.011 | 0.010 | 0.012 | 0.012 | 0.012 | 0.010 |
| 20.25 | 0.004 | 0.017 | 0.013 | 0.012 | 0.010 | 0.010 |
| 20.75 | 0.021 | 0.013 | 0.009 | 0.009 | 0.010 | 0.010 |
| 21.25 | 0.014 | 0.007 | 0.010 | 0.011 | 0.013 | 0.012 |
| 21.75 | 0.002 | 0.013 | 0.018 | 0.017 | 0.014 | 0.014 |
| 22.25 | 0.015 | 0.017 | 0.016 | 0.016 | 0.014 | 0.016 |
| 22.75 | 0.032 | 0.009 | 0.009 | 0.011 | 0.014 | 0.017 |
| 23.25 | 0.008 | 0.004 | 0.008 | 0.013 | 0.015 | 0.017 |
| 23.75 | 0.002 | 0.012 | 0.018 | 0.021 | 0.016 | 0.016 |
| 24.25 | 0.024 | 0.030 | 0.026 | 0.021 | 0.013 | 0.012 |
| 24.75 | 0.045 | 0.023 | 0.015 | 0.010 | 0.008 | 0.008 |
| 25.25 | 0.010 | 0.006 | 0.006 | 0.005 | 0.004 | 0.005 |
| 25.75 | 0.000 | 0.002 | 0.002 | 0.003 | 0.003 | 0.004 |
| 26.25 | 0.000 | 0.001 | 0.001 | 0.002 | 0.002 | 0.003 |
| 26.75 | 0.000 | 0.001 | 0.001 | 0.001 | 0.001 | 0.002 |
| 27.25 | 0.000 | 0.000 | 0.001 | 0.001 | 0.001 | 0.001 |
| 27.75 | 0.000 | 0.000 | 0.000 | 0.000 | 0.001 | 0.001 |
| 28.25 | 0.000 | 0.000 | 0.000 | 0.000 | 0.000 | 0.001 |

The spectrum of Mn in 1/THz, smoothed by a Gaussian of σ = 0.30 THz, up to 28.2 THz and without the empty rows:

| THz | Harmonic | 300 K | 450 K | 600 K | 775 K | 925 K |
| --- | --- | --- | --- | --- | --- | --- |
| 0.25 | 0.019 | 0.011 | 0.015 | 0.013 | 0.019 | 0.025 |
| 0.75 | 0.035 | 0.034 | 0.036 | 0.039 | 0.054 | 0.065 |
| 1.25 | 0.059 | 0.073 | 0.078 | 0.090 | 0.105 | 0.120 |
| 1.75 | 0.078 | 0.106 | 0.120 | 0.135 | 0.146 | 0.162 |
| 2.25 | 0.109 | 0.126 | 0.149 | 0.155 | 0.173 | 0.183 |
| 2.75 | 0.165 | 0.154 | 0.166 | 0.157 | 0.174 | 0.169 |
| 3.25 | 0.130 | 0.150 | 0.146 | 0.146 | 0.146 | 0.145 |
| 3.75 | 0.106 | 0.144 | 0.128 | 0.128 | 0.133 | 0.130 |
| 4.25 | 0.106 | 0.136 | 0.125 | 0.123 | 0.135 | 0.129 |
| 4.75 | 0.090 | 0.141 | 0.135 | 0.130 | 0.132 | 0.131 |
| 5.25 | 0.090 | 0.157 | 0.141 | 0.142 | 0.131 | 0.131 |
| 5.75 | 0.158 | 0.194 | 0.158 | 0.155 | 0.133 | 0.125 |
| 6.25 | 0.231 | 0.166 | 0.164 | 0.151 | 0.128 | 0.115 |
| 6.75 | 0.231 | 0.113 | 0.137 | 0.129 | 0.107 | 0.094 |
| 7.25 | 0.171 | 0.090 | 0.098 | 0.093 | 0.077 | 0.069 |
| 7.75 | 0.113 | 0.071 | 0.066 | 0.065 | 0.054 | 0.051 |
| 8.25 | 0.054 | 0.045 | 0.040 | 0.041 | 0.037 | 0.035 |
| 8.75 | 0.012 | 0.022 | 0.021 | 0.023 | 0.023 | 0.024 |
| 9.25 | 0.003 | 0.012 | 0.014 | 0.016 | 0.017 | 0.017 |
| 9.75 | 0.003 | 0.009 | 0.011 | 0.012 | 0.013 | 0.014 |
| 10.25 | 0.003 | 0.008 | 0.009 | 0.010 | 0.010 | 0.011 |
| 10.75 | 0.005 | 0.007 | 0.007 | 0.008 | 0.009 | 0.009 |
| 11.25 | 0.004 | 0.006 | 0.006 | 0.007 | 0.007 | 0.008 |
| 11.75 | 0.003 | 0.005 | 0.005 | 0.006 | 0.006 | 0.006 |
| 12.25 | 0.003 | 0.004 | 0.005 | 0.005 | 0.005 | 0.005 |
| 12.75 | 0.005 | 0.004 | 0.004 | 0.004 | 0.004 | 0.004 |
| 13.25 | 0.003 | 0.003 | 0.003 | 0.003 | 0.003 | 0.003 |
| 13.75 | 0.001 | 0.002 | 0.002 | 0.002 | 0.003 | 0.003 |
| 14.25 | 0.001 | 0.002 | 0.002 | 0.002 | 0.002 | 0.002 |
| 14.75 | 0.000 | 0.001 | 0.001 | 0.001 | 0.001 | 0.002 |
| 15.25 | 0.000 | 0.001 | 0.001 | 0.001 | 0.001 | 0.001 |
| 15.75 | 0.000 | 0.000 | 0.001 | 0.001 | 0.001 | 0.001 |
| 16.25 | 0.000 | 0.000 | 0.000 | 0.001 | 0.001 | 0.001 |
| 16.75 | 0.000 | 0.000 | 0.000 | 0.000 | 0.001 | 0.001 |
| 17.25 | 0.000 | 0.000 | 0.000 | 0.000 | 0.000 | 0.001 |
| 17.75 | 0.000 | 0.000 | 0.000 | 0.000 | 0.000 | 0.001 |

The spectrum of Se in 1/THz, smoothed by a Gaussian of σ = 0.30 THz, up to 28.2 THz and without the empty rows:

| THz | Harmonic | 300 K | 450 K | 600 K | 775 K | 925 K |
| --- | --- | --- | --- | --- | --- | --- |
| 0.25 | 0.033 | 0.028 | 0.035 | 0.036 | 0.045 | 0.053 |
| 0.75 | 0.074 | 0.099 | 0.088 | 0.101 | 0.118 | 0.122 |
| 1.25 | 0.183 | 0.170 | 0.148 | 0.162 | 0.167 | 0.176 |
| 1.75 | 0.193 | 0.187 | 0.181 | 0.183 | 0.176 | 0.195 |
| 2.25 | 0.174 | 0.177 | 0.182 | 0.178 | 0.177 | 0.200 |
| 2.75 | 0.204 | 0.195 | 0.183 | 0.180 | 0.183 | 0.188 |
| 3.25 | 0.177 | 0.199 | 0.193 | 0.190 | 0.178 | 0.170 |
| 3.75 | 0.183 | 0.174 | 0.177 | 0.181 | 0.168 | 0.145 |
| 4.25 | 0.163 | 0.138 | 0.148 | 0.145 | 0.145 | 0.116 |
| 4.75 | 0.069 | 0.116 | 0.111 | 0.100 | 0.106 | 0.090 |
| 5.25 | 0.036 | 0.072 | 0.070 | 0.070 | 0.076 | 0.074 |
| 5.75 | 0.047 | 0.063 | 0.059 | 0.061 | 0.069 | 0.070 |
| 6.25 | 0.076 | 0.081 | 0.070 | 0.068 | 0.073 | 0.075 |
| 6.75 | 0.107 | 0.073 | 0.074 | 0.073 | 0.071 | 0.082 |
| 7.25 | 0.060 | 0.033 | 0.064 | 0.073 | 0.069 | 0.083 |
| 7.75 | 0.027 | 0.025 | 0.071 | 0.073 | 0.061 | 0.065 |
| 8.25 | 0.033 | 0.049 | 0.065 | 0.054 | 0.043 | 0.034 |
| 8.75 | 0.099 | 0.071 | 0.038 | 0.029 | 0.025 | 0.015 |
| 9.25 | 0.045 | 0.029 | 0.016 | 0.013 | 0.012 | 0.008 |
| 9.75 | 0.002 | 0.006 | 0.006 | 0.006 | 0.006 | 0.005 |
| 10.25 | 0.000 | 0.002 | 0.003 | 0.004 | 0.004 | 0.004 |
| 10.75 | 0.001 | 0.002 | 0.002 | 0.002 | 0.003 | 0.003 |
| 11.25 | 0.001 | 0.001 | 0.002 | 0.002 | 0.002 | 0.002 |
| 11.75 | 0.001 | 0.001 | 0.001 | 0.001 | 0.002 | 0.002 |
| 12.25 | 0.000 | 0.001 | 0.001 | 0.001 | 0.002 | 0.002 |
| 12.75 | 0.000 | 0.001 | 0.001 | 0.001 | 0.001 | 0.001 |
| 13.25 | 0.000 | 0.001 | 0.001 | 0.001 | 0.001 | 0.001 |
| 13.75 | 0.000 | 0.000 | 0.001 | 0.001 | 0.001 | 0.001 |
| 14.25 | 0.000 | 0.000 | 0.000 | 0.001 | 0.001 | 0.001 |
| 14.75 | 0.000 | 0.000 | 0.000 | 0.001 | 0.001 | 0.001 |
| 15.25 | 0.000 | 0.000 | 0.000 | 0.001 | 0.001 | 0.001 |

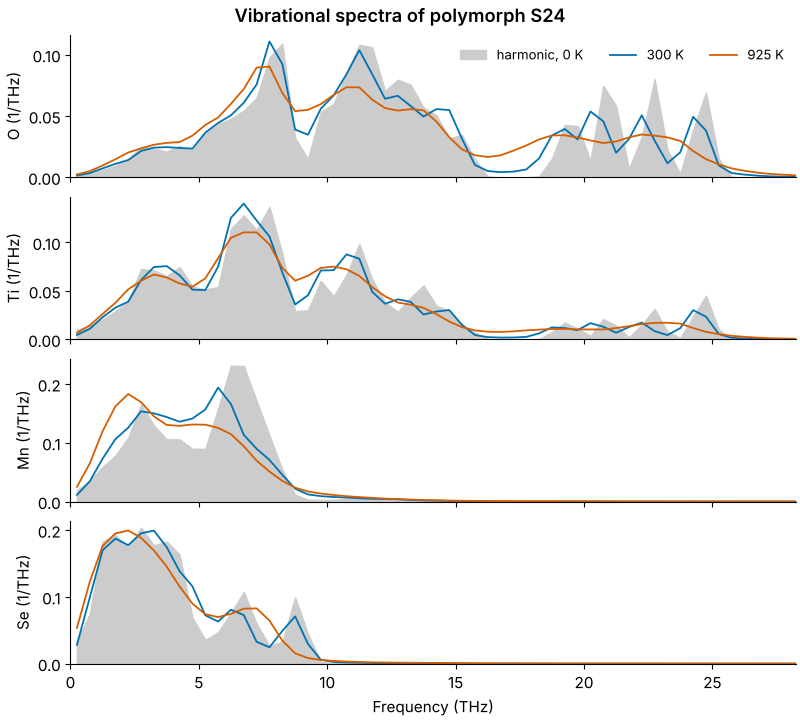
Each element's vibrational spectrum in polymorph S24, from its velocities at 300 and 925 K, over the harmonic spectrum of the same box at 0 K (grey). Each curve has an area of 1.

Each element's mean frequency is the first moment of its spectrum before smoothing, from 0.2 THz to a quarter above the highest harmonic mode. Broad tails count in it, so it can rise while the peaks fall. The table has it in THz, with the error from the scatter between parts of the run, and its change from the harmonic one.

| Element | Harmonic | 300 K | 450 K | 600 K | 775 K | 925 K |
| --- | --- | --- | --- | --- | --- | --- |
| O | 12.82 | 12.60 ± 0.17 (−1.8%) | 12.58 ± 0.15 (−1.9%) | 12.50 ± 0.15 (−2.5%) | 12.29 ± 0.04 (−4.2%) | 12.31 ± 0.06 (−4.0%) |
| Ti | 9.30 | 9.12 ± 0.14 (−1.9%) | 9.15 ± 0.10 (−1.6%) | 9.04 ± 0.10 (−2.8%) | 8.95 ± 0.03 (−3.7%) | 9.16 ± 0.07 (−1.4%) |
| Mn | 5.06 | 4.77 ± 0.01 (−5.7%) | 4.73 ± 0.03 (−6.5%) | 4.69 ± 0.01 (−7.4%) | 4.48 ± 0.03 (−11.4%) | 4.37 ± 0.03 (−13.7%) |
| Se | 3.90 | 3.83 ± 0.01 (−1.8%) | 3.94 ± 0.02 (+1.2%) | 3.87 ± 0.03 (−0.7%) | 3.79 ± 0.05 (−2.6%) | 3.71 ± 0.02 (−4.7%) |

In the heating the potential warned, for 95% of the configurations, that its answers are less reliable.

In the runs beside the melt the potential warned, for 100% of the configurations, that its answers are less reliable.

In the runs at fixed temperatures the potential warned, for 88% of the configurations, that its answers are less reliable.

Further known sources of error: the dynamics' short sampling or drift.

## Field gradients and hyperfine fields at the nuclei of TiMn2Se4O2, polymorph S24

A nucleus with a spin above 1/2 isn't spherical, so its energy depends on its direction in the gradient of the electric field at its site. That gradient is a traceless tensor, zero at a cubic site, and comes mostly from the atom's own p and d electrons close to the nucleus. It is therefore a sensitive mark of how a site is bonded. Its principal values are ordered so that |Vxx| ≤ |Vyy| ≤ |Vzz|, and it is described by Vzz and the asymmetry η = |Vxx − Vyy|/|Vzz|. The sign of Vzz means little where η is near 1.

VASP finds the tensor from the all-electron density that the PAW method rebuilds inside each atom. The structures are held as they were relaxed in r²SCAN+rVV10, and the dispersion term, which hardly touches the density, is left out here. Each run is made in r²SCAN and again in LAK, a meta-GGA of another design, and the difference is the error bar. Each functional has its own zero of total energy, so the two energies can't be compared. The bar shows how far a value hangs on the functional, and leaves out the error of the structure, vibrations and spin–orbit coupling. Like atoms' values are averaged. A gradient under 0.005×10²¹ V/m² is within the numerical noise, and gets no η or coupling.

The coupling C_Q = eQVzz/h sets the levels of H = h C_Q [3Iz² − I(I + 1) + η(Ix² − Iy²)]/(4I(2I − 1)), whose transitions in no magnetic field are the lines of quadrupole resonance. Nuclear constants, which are inputs: ¹⁷O, spin 5/2, Q = -25.6 mb; ⁴⁹Ti, spin 7/2, Q = 247 mb; ⁵⁵Mn, spin 5/2, Q = 330 mb. The usual NMR nuclei of Se have no quadrupole moment, so their gradients split no NMR line.

In a magnet, the spin density at and around a nucleus gives it a field. The contact part has a share from the valence electrons and one from the core, which their exchange polarises. VASP estimates the core's share afterwards, and in PBE whatever the valence's functional. The field at an ion with a large moment also hangs strongly on how exchange is treated, so it is far less sure than the change between two meta-GGAs says. The core here is only what the PAW file freezes, so a semicore s shell that the file treats as valence counts in the valence share. The two shares have opposite signs at an ion with a large moment. The dipolar part, from the spin density round the nucleus, is a traceless tensor, of which the principal value of largest size is given. The orbital part is left out.

Polymorph S24 has the space group P1 and 18 atoms in its cell. Taken as metals: TiMn2Se4O2, MnSe.

Spins in S24 are collinear and opposed, the lowest order found in this cell; in MnSe are parallel (ferromagnetic), as relaxed, which need not be the lowest order. The atoms of S24 stay where they were relaxed with parallel spins, and ± leaves out relaxing them again. No phase here has a Hubbard U.

For reference, MnSe, TiO2 and Se are relaxed in the same way and put through the same calculation. They made up the lowest mixture of competing phases at 0 K in the learned potential of the structure search. DFT may favour another mixture, so a sample that split could hold other phases, with other spectra.

### TiMn2Se4O2, polymorph S24

Within 0.02 Å its space group is P1, and its cell of 18 atoms has these vectors in Å, which fix x, y and z: a₁ = (3.6983, -0.0005, 0.0518); a₂ = (0.0015, 7.1103, -0.0861); a₃ = (1.0770, 1.8078, 13.8278). Each atom's number in VASP's tables for this cell (a supercell has its own), its site and its fractional coordinates are:

```
  1 O1    0.08997 0.17188 0.46624
  2 O2    0.56374 0.86089 0.53962
  3 O3    0.55622 0.30067 0.56418
  4 O4    0.08316 0.57528 0.48345
  5 Ti1   0.05437 0.37329 0.56969
  6 Ti2   0.58435 0.09055 0.48126
  7 Mn1   0.88481 0.03131 0.89519
  8 Mn2   0.60077 0.67497 0.43192
  9 Mn3   0.51539 0.78422 0.68744
 10 Mn4   0.14716 0.25007 0.30470
 11 Se1   0.37862 0.84314 0.10947
 12 Se2   0.37586 0.27262 0.92763
 13 Se3   0.65424 0.48474 0.28642
 14 Se4   0.00556 0.53577 0.72019
 15 Se5   0.36203 0.78183 0.95288
 16 Se6   0.42824 0.19213 0.09075
 17 Se7   0.00383 0.02063 0.71607
 18 Se8   0.64961 0.99150 0.31053
```

| Site | Atoms in the cell | Neighbours (within 1.2 times either atom's nearest, as they are or scaled by covalent radii, with no atom but hydrogen between; a cation among anions lists only those) |
| --- | --- | --- |
| O1 | 1 | 3 Ti at 1.94–2.15 Å; 1 Mn at 2.25 Å |
| O2 | 1 | 1 Ti at 1.74 Å; 2 Mn at 2.07–2.11 Å |
| O3 | 1 | 3 Ti at 1.92–1.99 Å |
| O4 | 1 | 1 Ti at 1.76 Å; 2 Mn at 2.08 Å |
| Ti1 | 1 | 4 O at 1.76–2.15 Å; 1 Se at 2.51 Å; 1 Se at 3.04 Å |
| Ti2 | 1 | 4 O at 1.74–1.99 Å; 1 Se at 2.56 Å |
| Mn1 | 1 | 5 Se at 2.51–2.63 Å |
| Mn2 | 1 | 3 O at 2.08–2.11 Å; 2 Se at 2.57–2.65 Å |
| Mn3 | 1 | 1 O at 2.07 Å; 4 Se at 2.56–2.57 Å |
| Mn4 | 1 | 1 O at 2.25 Å; 4 Se at 2.48–2.61 Å |
| Se1 | 1 | 2 Se at 2.29–2.47 Å |
| Se2 | 1 | 1 Se at 2.31 Å; 2 Mn at 2.59–2.60 Å |
| Se3 | 1 | 3 Mn at 2.48–2.57 Å |
| Se4 | 1 | 1 Ti at 2.51 Å; 2 Mn at 2.56–2.56 Å |
| Se5 | 1 | 1 Se at 2.29 Å; 2 Mn at 2.61–2.63 Å |
| Se6 | 1 | 2 Se at 2.31–2.47 Å |
| Se7 | 1 | 3 Mn at 2.51–2.57 Å; 1 Ti at 3.04 Å |
| Se8 | 1 | 1 Ti at 2.56 Å; 3 Mn at 2.59–2.65 Å |

The main run is in r²SCAN, on a 11×6×3 mesh of k-points. Its settings, its last cycles and its gradients are:

```
ENCUT = 600
LASPH = True
EDIFF = 3.6e-06
ISMEAR = 0
SIGMA = 0.1
ISPIN = 2
METAGGA = R2SCAN
LEFG = True

       N       E                     dE             d eps       ncg     rms          rms(c)
DAV:  19    -0.260346494309E+03    0.44709E-05   -0.81440E-06 45705   0.586E-02    0.862E-03
DAV:  20    -0.260346502736E+03   -0.84268E-05   -0.14200E-05 49830   0.410E-02    0.484E-03
DAV:  21    -0.260346505096E+03   -0.23606E-05   -0.22423E-06 39390   0.353E-02
   1 F= -.26034651E+03 E0= -.26034064E+03  d E =-.117328E-01  mag=    -0.2648

Electric field gradients (V/A^2)
---------------------------------------------------------------------
 ion       V_xx      V_yy      V_zz      V_xy      V_xz      V_yz
---------------------------------------------------------------------
   1       9.380   -30.587    21.207    -0.135    -0.301    12.832
   2     -27.874    -0.340    28.214    -0.358    -0.690    13.193
   3      16.422    -4.824   -11.598    -0.237     0.299    15.757
   4      26.409   -17.963    -8.447    -0.011     0.351    -9.526
   5     -35.320    19.555    15.764    -0.449    -1.371    19.677
   6     -32.751   -28.939    61.690    -0.012    -1.239     6.250
   7     -16.170    -1.322    17.493     3.452     2.368    -3.886
   8     -13.575     8.451     5.124     0.335     0.361   -32.604
   9     -14.059    -7.129    21.188    -1.893    -0.743     9.880
  10     -29.747   -23.782    53.529    -1.928    -1.137    15.997
  11    -506.313   286.197   220.116    77.866    80.243    92.991
  12    -214.768  -241.564   456.331   -16.713    97.891   -79.588
  13      60.740    44.056  -104.796    -1.451     7.073    32.415
  14      45.178    45.217   -90.395    -0.946     5.628     6.301
  15    -186.987  -182.669   369.657    25.089    58.784   199.043
  16    -478.438   227.705   250.733    24.755   130.852  -115.172
  17      51.914    24.835   -76.749    -0.838    -2.986    14.806
  18     -23.794    46.708   -22.915    -2.952    11.335   -12.905
```

For an error bar it is repeated in LAK, on a 11×6×3 mesh of k-points. Its settings, its last cycles and its gradients are:

```
ENCUT = 600
LASPH = True
EDIFF = 3.6e-06
ISMEAR = 0
SIGMA = 0.1
ISPIN = 2
METAGGA = LAK
LEFG = True

       N       E                     dE             d eps       ncg     rms          rms(c)
DAV:  21     0.650174944604E+02    0.43087E-05   -0.65814E-06 41295   0.384E-02    0.390E-03
DAV:  22     0.650174880939E+02   -0.63665E-05   -0.30391E-06 39030   0.342E-02    0.215E-03
DAV:  23     0.650174868988E+02   -0.11952E-05   -0.27147E-06 39420   0.301E-02
   1 F= 0.65017487E+02 E0= 0.65023504E+02  d E =-.120339E-01  mag=    -0.2980

Electric field gradients (V/A^2)
---------------------------------------------------------------------
 ion       V_xx      V_yy      V_zz      V_xy      V_xz      V_yz
---------------------------------------------------------------------
   1       9.842   -28.775    18.933    -0.125    -0.282    11.709
   2     -26.412     2.085    24.327    -0.302    -0.618     9.994
   3      16.019    -4.661   -11.358    -0.233     0.308    15.587
   4      22.484   -15.360    -7.124     0.011     0.269   -11.142
   5     -37.255    20.426    16.829    -0.407    -1.408    16.989
   6     -35.100   -26.988    62.089     0.056    -1.232     2.849
   7     -16.719    -2.007    18.726     3.679     2.354    -3.639
   8     -14.056     9.061     4.995     0.329     0.394   -34.065
   9     -14.795    -7.276    22.071    -1.924    -0.762    10.752
  10     -31.930   -25.059    56.988    -2.090    -1.474    17.506
  11    -524.150   312.106   212.044    80.552    79.979    93.854
  12    -217.371  -251.680   469.051   -17.622    99.772   -78.474
  13      64.446    45.447  -109.893    -1.634     5.549    30.198
  14      42.253    47.384   -89.637    -0.934     5.141    13.359
  15    -187.544  -188.520   376.064    25.337    59.718   201.645
  16    -492.890   250.591   242.299    26.553   131.470  -122.696
  17      53.248    28.529   -81.777    -0.940    -3.363    17.178
  18     -30.556    50.775   -20.218    -3.222     7.782    -7.336
```

VASP's hyperfine couplings need a net moment, so for those the cell is run in r²SCAN with its spins parallel, as a strong field would leave them.

```
       N       E                     dE             d eps       ncg     rms          rms(c)
DAV:  17    -0.260298944637E+03   -0.15078E-04   -0.34900E-04 80760   0.241E-01    0.367E-02
DAV:  18    -0.260298926575E+03    0.18061E-04   -0.87008E-05 73260   0.233E-01    0.190E-02
DAV:  19    -0.260298928615E+03   -0.20398E-05   -0.31007E-05 62580   0.456E-02
   1 F= -.26029893E+03 E0= -.26029250E+03  d E =-.128553E-01  mag=    18.3841
```

In r²SCAN, every nucleus was given a gyromagnetic ratio of 1 MHz/T, so a coupling in MHz, times half of the cell's moment of 18.384 μB, is a field in tesla.

```
Fermi contact (isotropic) hyperfine coupling parameter (MHz)
 -------------------------------------------------------------
  ion      A_pw      A_1PS     A_1AE     A_1c      A_tot
 -------------------------------------------------------------
   1       0.067     0.067     0.522    -0.043     0.522
   2       0.081     0.081     0.898    -0.035     0.898
   3       0.028     0.028     0.120    -0.024     0.120
   4       0.078     0.078     0.875    -0.033     0.875
   5       0.157     0.157     0.437    -0.223     0.437
   6       0.110     0.110     0.327    -0.155     0.327
   7       5.881     5.882     8.505    -9.743     8.505
   8       6.105     6.105     7.847   -10.128     7.847
   9       5.763     5.763     8.420    -9.558     8.420
  10       5.798     5.798     9.167    -9.599     9.167
  11      -0.010    -0.010     0.585    -0.007     0.586
  12       0.010     0.011     1.648     0.016     1.647
  13       0.022     0.024     2.436     0.030     2.434
  14       0.021     0.022     1.398     0.025     1.396
  15       0.012     0.013     1.978     0.020     1.977
  16      -0.005    -0.005     1.918     0.003     1.918
  17       0.021     0.022     1.925     0.027     1.923
  18       0.013     0.014     2.819     0.024     2.817

Dipolar hyperfine coupling parameters (MHz)
 ---------------------------------------------------------------------
  ion      A_xx      A_yy      A_zz      A_xy      A_xz      A_yz
 ---------------------------------------------------------------------
   1      -0.056    -0.022     0.078     0.001    -0.002    -0.043
   2      -0.027    -0.024     0.051     0.000    -0.001     0.009
   3      -0.056     0.054     0.002     0.001    -0.001    -0.061
   4       0.070    -0.022    -0.047    -0.000     0.002    -0.022
   5      -0.034     0.025     0.009     0.001    -0.001    -0.031
   6      -0.050     0.046     0.004     0.000    -0.001    -0.018
   7      -0.037    -0.108     0.145     0.009    -0.024     0.042
   8       0.153    -0.050    -0.103    -0.001     0.003     0.024
   9      -0.187    -0.249     0.436    -0.010    -0.009    -0.002
  10      -0.150    -0.123     0.273    -0.002    -0.003     0.039
  11      -0.248     0.130     0.118    -0.007    -0.101    -0.052
  12      -0.456     0.082     0.374     0.059    -0.090     0.055
  13      -0.640    -0.235     0.875     0.009    -0.022    -0.246
  14      -0.164    -0.350     0.514    -0.011    -0.005     0.266
  15      -0.341     0.129     0.213     0.068     0.007    -0.080
  16      -0.227     0.228    -0.000     0.019     0.071     0.037
  17      -0.396    -0.292     0.688     0.002     0.004    -0.133
  18      -0.097    -0.254     0.351    -0.009    -0.002     0.189
```

VASP's hyperfine couplings need a net moment, so for those the cell is run in LAK with its spins parallel, as a strong field would leave them.

```
       N       E                     dE             d eps       ncg     rms          rms(c)
DAV:  19     0.650598575992E+02   -0.24846E-05   -0.58350E-05 73185   0.793E-02    0.193E-02
DAV:  20     0.650598675000E+02    0.99007E-05   -0.27557E-05 64665   0.638E-02    0.905E-03
DAV:  21     0.650598656761E+02   -0.18238E-05   -0.51951E-06 43995   0.355E-02
   1 F= 0.65059866E+02 E0= 0.65066269E+02  d E =-.128058E-01  mag=    18.3296
```

In LAK, every nucleus was given a gyromagnetic ratio of 1 MHz/T, so a coupling in MHz, times half of the cell's moment of 18.330 μB, is a field in tesla.

```
Fermi contact (isotropic) hyperfine coupling parameter (MHz)
 -------------------------------------------------------------
  ion      A_pw      A_1PS     A_1AE     A_1c      A_tot
 -------------------------------------------------------------
   1       0.075     0.075     0.564    -0.049     0.564
   2       0.097     0.097     1.005    -0.047     1.004
   3       0.030     0.030     0.137    -0.025     0.137
   4       0.097     0.097     0.998    -0.047     0.997
   5       0.147     0.147     0.436    -0.208     0.436
   6       0.104     0.104     0.331    -0.145     0.331
   7       5.981     5.978     9.209    -9.857     9.212
   8       6.185     6.182     8.678   -10.208     8.681
   9       5.857     5.853     9.270    -9.664     9.273
  10       5.893     5.890     9.975    -9.707     9.978
  11      -0.007    -0.007     0.510    -0.004     0.510
  12       0.010     0.010     1.583     0.014     1.582
  13       0.025     0.025     2.282     0.029     2.281
  14       0.024     0.024     1.296     0.024     1.295
  15       0.012     0.013     1.943     0.018     1.943
  16      -0.005    -0.004     1.906     0.004     1.906
  17       0.023     0.023     1.775     0.025     1.775
  18       0.012     0.013     2.660     0.021     2.660

Dipolar hyperfine coupling parameters (MHz)
 ---------------------------------------------------------------------
  ion      A_xx      A_yy      A_zz      A_xy      A_xz      A_yz
 ---------------------------------------------------------------------
   1      -0.063    -0.027     0.090     0.001    -0.003    -0.047
   2      -0.037    -0.030     0.066    -0.000    -0.001     0.018
   3      -0.054     0.052     0.002     0.001    -0.001    -0.059
   4       0.091    -0.035    -0.056    -0.000     0.002    -0.026
   5      -0.033     0.027     0.006     0.001    -0.001    -0.031
   6      -0.045     0.044     0.001     0.000    -0.001    -0.015
   7      -0.033    -0.101     0.134     0.007    -0.027     0.044
   8       0.147    -0.046    -0.101    -0.001     0.003     0.046
   9      -0.176    -0.239     0.415    -0.010    -0.008    -0.003
  10      -0.138    -0.114     0.252    -0.002    -0.003     0.032
  11      -0.343     0.153     0.191    -0.003    -0.078    -0.039
  12      -0.438     0.110     0.328     0.060    -0.103     0.078
  13      -0.656    -0.241     0.897     0.010    -0.023    -0.199
  14      -0.131    -0.364     0.495    -0.011    -0.004     0.270
  15      -0.342     0.149     0.193     0.063     0.004    -0.100
  16      -0.267     0.218     0.049     0.001     0.063     0.050
  17      -0.399    -0.327     0.725     0.001    -0.009    -0.126
  18      -0.064    -0.255     0.319    -0.009    -0.002     0.144
```

At Mn4, atom 10 of the table, the tensor's principal values are -26.18, -30.55 and 56.73 V/Å². As 1 V/Å² is 10²⁰ V/m², Vzz = 5.673×10²¹ V/m², and η = |-2.618 − (-3.055)|/5.673 = 0.08. Its coupling is C_Q = eQVzz/h = 0.02418 × (330) × (5.673) = 45.270 MHz.

| Site | Atoms | Vzz (10²¹ V/m²) | η |
| --- | --- | --- | --- |
| O1 | 1 | -3.359 ± 0.210 | 0.44 ± 0.07 |
| O2 | 1 | +3.339 ± 0.522 | 0.67 ± 0.21 |
| O3 | 1 | -2.433 ± 0.038 | 0.35 ± 0.01 |
| O4 | 1 | +2.641 ± 0.329 | 0.81 ± 0.14 |
| Ti1 | 1 | +3.745 ± 0.016 | 0.89 ± 0.03 |
| Ti2 | 1 | +6.214 ± 0.006 | 0.05 ± 0.07 |
| Mn1 | 1 | +1.834 ± 0.108 | 0.88 ± 0.04 |
| Mn2 | 1 | +3.943 ± 0.172 | 0.31 ± 0.01 |
| Mn3 | 1 | +2.434 ± 0.130 | 0.21 ± <0.01 |
| Mn4 | 1 | +5.673 ± 0.387 | 0.08 ± <0.01 |
| Se1 | 1 | -52.078 ± 1.782 | 0.40 ± 0.01 |
| Se2 | 1 | +47.945 ± 1.245 | 0.05 ± 0.01 |
| Se3 | 1 | -11.185 ± 0.389 | 0.09 ± 0.03 |
| Se4 | 1 | -9.092 ± 0.021 | 0.02 ± 0.05 |
| Se5 | 1 | +44.037 ± 0.689 | 0.12 ± 0.01 |
| Se6 | 1 | -50.393 ± 1.472 | 0.44 ± 0.01 |
| Se7 | 1 | -7.892 ± 0.554 | 0.32 ± 0.05 |
| Se8 | 1 | +4.936 ± 0.236 | 0.43 ± 0.09 |

| Site | Nucleus | C_Q (MHz) | Lines with no applied or hyperfine field (MHz) |
| --- | --- | --- | --- |
| O1 | ¹⁷O | +2.08 ± 0.13 | 0.37, 0.60 |
| O2 | ¹⁷O | -2.07 ± 0.32 | 0.43, 0.58 |
| O3 | ¹⁷O | +1.51 ± 0.02 | 0.25, 0.44 |
| O4 | ¹⁷O | -1.63 ± 0.20 | 0.38, 0.45 |
| Ti1 | ⁴⁹Ti | +22.37 ± 0.09 | 3.92, 2.95, 4.39 |
| Ti2 | ⁴⁹Ti | +37.1 ± <0.1 | 2.7, 5.3, 7.9 |
| Mn1 | ⁵⁵Mn | +14.64 ± 0.86 | 3.57, 3.95 |
| Mn2 | ⁵⁵Mn | +31.5 ± 1.4 | 5.2, 9.3 |
| Mn3 | ⁵⁵Mn | +19.42 ± 1.03 | 3.04, 5.78 |
| Mn4 | ⁵⁵Mn | +45.3 ± 3.1 | 6.8, 13.6 |

A contact field is the valence coupling A_tot and the core's A_1c together. The table's values are r²SCAN's, but for its last column. At Mn2 the field is (7.847 + (-10.128)) × 9.192 = -20.97 T. A negative field opposes the cell's net magnetic moment. Moments are those inside a sphere round each atom.

| Site | Moment (μB) | Valence part (T) | Core part (T) | Contact field (T) | Largest dipolar part (T) | Contact field in LAK (T) |
| --- | --- | --- | --- | --- | --- | --- |
| O1 | +0.035 | +4.80 | -0.40 | +4.40 ± 0.32 | +0.86 | +4.72 |
| O2 | +0.040 | +8.25 | -0.32 | +7.93 ± 0.84 | +0.48 | +8.77 |
| O3 | +0.016 | +1.10 | -0.22 | +0.88 ± 0.14 | +0.87 | +1.03 |
| O4 | +0.037 | +8.04 | -0.30 | +7.74 ± 0.97 | +0.64 | +8.71 |
| Ti1 | +0.102 | +4.02 | -2.05 | +1.97 ± 0.12 | +0.45 | +2.09 |
| Ti2 | +0.071 | +3.01 | -1.42 | +1.58 ± 0.12 | +0.48 | +1.70 |
| Mn1 | +3.848 | +78.18 | -89.56 | -11.38 ± 5.47 | +1.42 | -5.91 |
| Mn2 | +3.972 | +72.13 | -93.10 | -20.97 ± 6.97 | +1.41 | -13.99 |
| Mn3 | +3.754 | +77.40 | -87.86 | -10.46 ± 6.88 | +4.01 | -3.58 |
| Mn4 | +3.784 | +84.26 | -88.23 | -3.97 ± 6.45 | +2.54 | +2.48 |
| Se1 | +0.044 | +5.39 | -0.06 | +5.32 ± 0.68 | -2.53 | +4.64 |
| Se2 | -0.015 | +15.14 | +0.15 | +15.29 ± 0.66 | -4.35 | +14.63 |
| Se3 | -0.051 | +22.37 | +0.28 | +22.65 ± 1.48 | +8.52 | +21.17 |
| Se4 | -0.061 | +12.83 | +0.23 | +13.06 ± 0.97 | +5.42 | +12.09 |
| Se5 | -0.021 | +18.17 | +0.18 | +18.36 ± 0.38 | -3.23 | +17.97 |
| Se6 | +0.043 | +17.63 | +0.03 | +17.66 ± 0.15 | -2.28 | +17.50 |
| Se7 | -0.052 | +17.68 | +0.25 | +17.92 ± 1.43 | +6.49 | +16.50 |
| Se8 | -0.013 | +25.89 | +0.22 | +26.11 ± 1.54 | +3.72 | +24.57 |

### MnSe, a competing phase

Within 0.02 Å its space group is Fm-3m, and its cell of 2 atoms has these vectors in Å, which fix x, y and z: a₁ = (0.0000, 2.7274, 2.7274); a₂ = (2.7274, 0.0000, 2.7274); a₃ = (2.7274, 2.7274, 0.0000). Each atom's number in VASP's tables for this cell (a supercell has its own), its site and its fractional coordinates are:

```
  1 Mn1   0.00000 0.00000 0.00000
  2 Se1   0.50000 0.50000 0.50000
```

| Site | Atoms in the cell | Neighbours (within 1.2 times either atom's nearest, as they are or scaled by covalent radii, with no atom but hydrogen between; a cation among anions lists only those) |
| --- | --- | --- |
| Mn1 | 1 | 6 Se at 2.73 Å |
| Se1 | 1 | 6 Mn at 2.73 Å |

The main run is in r²SCAN, on a 13×13×13 mesh of k-points. Its settings, its last cycles and its gradients are:

```
ENCUT = 600
LASPH = True
EDIFF = 4e-07
ISMEAR = 0
SIGMA = 0.1
ISPIN = 2
METAGGA = R2SCAN
LEFG = True
LHYPERFINE = True
NGYROMAG = 1 1

       N       E                     dE             d eps       ncg     rms          rms(c)
DAV:  20    -0.324926865380E+02   -0.83541E-06   -0.67105E-08  5048   0.569E-03    0.344E-04
DAV:  21    -0.324926871912E+02   -0.65322E-06   -0.29888E-08  4864   0.524E-03    0.746E-05
DAV:  22    -0.324926874505E+02   -0.25927E-06   -0.26412E-08  4744   0.246E-03
   1 F= -.32492687E+02 E0= -.32492324E+02  d E =-.727829E-03  mag=     4.9920

Electric field gradients (V/A^2)
---------------------------------------------------------------------
 ion       V_xx      V_yy      V_zz      V_xy      V_xz      V_yz
---------------------------------------------------------------------
   1       0.000     0.000    -0.000    -0.001    -0.001    -0.001
   2       0.000     0.000    -0.000    -0.000    -0.000    -0.000
```

For an error bar it is repeated in LAK, on a 13×13×13 mesh of k-points. Its settings, its last cycles and its gradients are:

```
ENCUT = 600
LASPH = True
EDIFF = 4e-07
ISMEAR = 0
SIGMA = 0.1
ISPIN = 2
METAGGA = LAK
LEFG = True
LHYPERFINE = True
NGYROMAG = 1 1

       N       E                     dE             d eps       ncg     rms          rms(c)
DAV:  18     0.125287871972E+02   -0.21422E-04   -0.66217E-07 10384   0.759E-03    0.243E-03
DAV:  19     0.125287812776E+02   -0.59196E-05   -0.13135E-07  6480   0.792E-03    0.114E-03
DAV:  20     0.125287814191E+02    0.14151E-06   -0.23604E-07  8256   0.661E-03
   1 F= 0.12528781E+02 E0= 0.12528800E+02  d E =-.375044E-04  mag=     4.9998

Electric field gradients (V/A^2)
---------------------------------------------------------------------
 ion       V_xx      V_yy      V_zz      V_xy      V_xz      V_yz
---------------------------------------------------------------------
   1       0.000     0.000    -0.000    -0.001    -0.001    -0.001
   2       0.000     0.000    -0.000    -0.000    -0.000    -0.000
```

In r²SCAN, every nucleus was given a gyromagnetic ratio of 1 MHz/T, so a coupling in MHz, times half of the cell's moment of 4.992 μB, is a field in tesla.

```
Fermi contact (isotropic) hyperfine coupling parameter (MHz)
 -------------------------------------------------------------
  ion      A_pw      A_1PS     A_1AE     A_1c      A_tot
 -------------------------------------------------------------
   1      22.758    22.758    35.685   -37.611    35.684
   2      -0.035    -0.033    22.209     0.063    22.207

Dipolar hyperfine coupling parameters (MHz)
 ---------------------------------------------------------------------
  ion      A_xx      A_yy      A_zz      A_xy      A_xz      A_yz
 ---------------------------------------------------------------------
   1      -0.000    -0.000     0.000    -0.000    -0.000    -0.000
   2      -0.000    -0.000     0.000     0.000     0.000     0.000
```

In LAK, every nucleus was given a gyromagnetic ratio of 1 MHz/T, so a coupling in MHz, times half of the cell's moment of 5.000 μB, is a field in tesla.

```
Fermi contact (isotropic) hyperfine coupling parameter (MHz)
 -------------------------------------------------------------
  ion      A_pw      A_1PS     A_1AE     A_1c      A_tot
 -------------------------------------------------------------
   1      22.958    22.949    37.383   -37.773    37.392
   2      -0.067    -0.061    22.040     0.046    22.034

Dipolar hyperfine coupling parameters (MHz)
 ---------------------------------------------------------------------
  ion      A_xx      A_yy      A_zz      A_xy      A_xz      A_yz
 ---------------------------------------------------------------------
   1      -0.000    -0.000     0.000    -0.000    -0.000    -0.000
   2      -0.000    -0.000     0.000    -0.000    -0.000    -0.000
```

Every gradient is under 0.005×10²¹ V/m², which is the numerical noise.

| Site | Atoms | Vzz (10²¹ V/m²) | η |
| --- | --- | --- | --- |
| Mn1 | 1 | +0.000 ± <0.001 | none |
| Se1 | 1 | +0.000 ± <0.001 | none |

A contact field is the valence coupling A_tot and the core's A_1c together. The table's values are r²SCAN's, but for its last column. At Mn1 the field is (35.684 + (-37.611)) × 2.496 = -4.81 T. A negative field opposes the cell's net magnetic moment. Moments are those inside a sphere round each atom.

| Site | Moment (μB) | Valence part (T) | Core part (T) | Contact field (T) | Largest dipolar part (T) | Contact field in LAK (T) |
| --- | --- | --- | --- | --- | --- | --- |
| Mn1 | +4.524 | +89.07 | -93.88 | -4.81 ± 3.86 | +0.00 | -0.95 |
| Se1 | +0.145 | +55.43 | +0.16 | +55.59 ± 0.39 | +0.00 | +55.20 |

### TiO2, a competing phase

Within 0.02 Å its space group is Pbcn, and its cell of 12 atoms has these vectors in Å, which fix x, y and z: a₁ = (-4.5346, 0.0000, 0.0000); a₂ = (0.0000, 0.0000, -4.8853); a₃ = (0.0000, -5.4971, 0.0000). Each atom's number in VASP's tables for this cell (a supercell has its own), its site and its fractional coordinates are:

```
  1 O1    0.27076 0.41924 0.38249
  2 O1    0.77076 0.58076 0.11751
  3 O1    0.22924 0.91924 0.11751
  4 O1    0.72924 0.08076 0.38249
  5 O1    0.27076 0.91924 0.61751
  6 O1    0.77076 0.08076 0.88249
  7 O1    0.22924 0.41924 0.88249
  8 O1    0.72924 0.58076 0.61751
  9 Ti1   0.50000 0.75000 0.32445
 10 Ti1   0.00000 0.25000 0.17555
 11 Ti1   0.50000 0.25000 0.67555
 12 Ti1   0.00000 0.75000 0.82445
```

| Site | Atoms in the cell | Neighbours (within 1.2 times either atom's nearest, as they are or scaled by covalent radii, with no atom but hydrogen between; a cation among anions lists only those) |
| --- | --- | --- |
| O1 | 8 | 3 Ti at 1.87–2.09 Å |
| Ti1 | 4 | 6 O at 1.87–2.09 Å |

The main run is in r²SCAN, on a 5×5×4 mesh of k-points. Its settings, its last cycles and its gradients are:

```
ENCUT = 600
LASPH = True
EDIFF = 2.4e-06
ISMEAR = 0
SIGMA = 0.03
METAGGA = R2SCAN
LEFG = True

       N       E                     dE             d eps       ncg     rms          rms(c)
DAV:   6    -0.148885479774E+03   -0.26575E-04   -0.17530E-04  6072   0.147E-01    0.736E-03
DAV:   7    -0.148885481603E+03   -0.18287E-05   -0.34802E-05  3976   0.701E-02    0.394E-03
DAV:   8    -0.148885481166E+03    0.43746E-06   -0.74329E-06  3176   0.376E-02
   1 F= -.14888548E+03 E0= -.14888548E+03  d E =-.283644E-26

Electric field gradients (V/A^2)
---------------------------------------------------------------------
 ion       V_xx      V_yy      V_zz      V_xy      V_xz      V_yz
---------------------------------------------------------------------
   1      -5.392     0.376     5.016    23.795    10.054    -3.105
   2      -5.392     0.376     5.016   -23.795   -10.054    -3.105
   3      -5.392     0.376     5.016    23.795   -10.054     3.105
   4      -5.392     0.376     5.016   -23.795    10.054     3.105
   5      -5.392     0.376     5.016   -23.795    10.054     3.105
   6      -5.392     0.376     5.016    23.795   -10.054     3.105
   7      -5.392     0.376     5.016   -23.795   -10.054    -3.105
   8      -5.392     0.376     5.016    23.795    10.054    -3.105
   9     -16.288    28.718   -12.430    -0.000     4.736     0.000
  10     -16.288    28.718   -12.430    -0.000    -4.736     0.000
  11     -16.288    28.718   -12.430    -0.000     4.736     0.000
  12     -16.288    28.718   -12.430    -0.000    -4.736     0.000
```

For an error bar it is repeated in LAK, on a 5×5×4 mesh of k-points. Its settings, its last cycles and its gradients are:

```
ENCUT = 600
LASPH = True
EDIFF = 2.4e-06
ISMEAR = 0
SIGMA = 0.03
METAGGA = LAK
LEFG = True

       N       E                     dE             d eps       ncg     rms          rms(c)
DAV:   8    -0.926101867705E+02    0.27022E-04   -0.80554E-05  5584   0.100E-01    0.104E-02
DAV:   9    -0.926101821122E+02    0.46583E-05   -0.94070E-06  3512   0.474E-02    0.459E-03
DAV:  10    -0.926101817452E+02    0.36703E-06   -0.35863E-06  2648   0.293E-02
   1 F= -.92610182E+02 E0= -.92610182E+02  d E =-.423262E-18

Electric field gradients (V/A^2)
---------------------------------------------------------------------
 ion       V_xx      V_yy      V_zz      V_xy      V_xz      V_yz
---------------------------------------------------------------------
   1      -5.141     0.272     4.869    22.992    10.703    -2.962
   2      -5.141     0.272     4.869   -22.992   -10.703    -2.962
   3      -5.141     0.272     4.869    22.992   -10.703     2.962
   4      -5.141     0.272     4.869   -22.992    10.703     2.962
   5      -5.141     0.272     4.869   -22.992    10.703     2.962
   6      -5.141     0.272     4.869    22.992   -10.703     2.962
   7      -5.141     0.272     4.869   -22.992   -10.703    -2.962
   8      -5.141     0.272     4.869    22.992    10.703    -2.962
   9     -15.760    28.529   -12.769    -0.000     4.387     0.000
  10     -15.760    28.529   -12.769    -0.000    -4.387     0.000
  11     -15.760    28.529   -12.769    -0.000     4.387     0.000
  12     -15.760    28.529   -12.769    -0.000    -4.387     0.000
```

At Ti1, atom 9 of the table, the tensor's principal values are -9.25, -19.47 and 28.72 V/Å². As 1 V/Å² is 10²⁰ V/m², Vzz = 2.872×10²¹ V/m², and η = |-0.925 − (-1.947)|/2.872 = 0.36. Its coupling is C_Q = eQVzz/h = 0.02418 × (247) × (2.872) = 17.152 MHz.

| Site | Atoms | Vzz (10²¹ V/m²) | η |
| --- | --- | --- | --- |
| O1 | 8 | -2.919 ± 0.059 | 0.55 ± 0.01 |
| Ti1 | 4 | +2.872 ± 0.019 | 0.36 ± 0.03 |

| Site | Nucleus | C_Q (MHz) | Lines with no applied or hyperfine field (MHz) |
| --- | --- | --- | --- |
| O1 | ¹⁷O | +1.81 ± 0.04 | 0.35, 0.51 |
| Ti1 | ⁴⁹Ti | +17.15 ± 0.11 | 1.69, 2.33, 3.63 |

### Se, a competing phase

Within 0.02 Å its space group is P3221, and its cell of 3 atoms has these vectors in Å, which fix x, y and z: a₁ = (4.3047, 0.0000, 0.0000); a₂ = (-2.1523, 3.7280, 0.0000); a₃ = (0.0000, 0.0000, 5.0348). Each atom's number in VASP's tables for this cell (a supercell has its own), its site and its fractional coordinates are:

```
  1 Se1   0.22776 0.22776 0.50000
  2 Se1   0.77224 0.00000 0.16667
  3 Se1   0.00000 0.77224 0.83333
```

| Site | Atoms in the cell | Neighbours (within 1.2 times either atom's nearest, as they are or scaled by covalent radii, with no atom but hydrogen between; a cation among anions lists only those) |
| --- | --- | --- |
| Se1 | 3 | 2 Se at 2.39 Å |

The main run is in r²SCAN, on a 6×6×5 mesh of k-points. Its settings, its last cycles and its gradients are:

```
ENCUT = 600
LASPH = True
EDIFF = 6e-07
ISMEAR = 0
SIGMA = 0.03
METAGGA = R2SCAN
LEFG = True

       N       E                     dE             d eps       ncg     rms          rms(c)
DAV:   4    -0.429248133555E+02   -0.55252E-05   -0.10344E-04  1216   0.691E-02    0.139E-02
DAV:   5    -0.429248177618E+02   -0.44062E-05   -0.18718E-05   992   0.375E-02    0.318E-03
DAV:   6    -0.429248182019E+02   -0.44012E-06   -0.18756E-06  1224   0.857E-03
   1 F= -.42924818E+02 E0= -.42924818E+02  d E =-.358650E-21

Electric field gradients (V/A^2)
---------------------------------------------------------------------
 ion       V_xx      V_yy      V_zz      V_xy      V_xz      V_yz
---------------------------------------------------------------------
   1    -236.275    37.156   199.119   236.798   297.904  -171.995
   2     173.872  -372.991   199.119    -0.000    -0.000   343.990
   3    -236.275    37.156   199.119  -236.798  -297.904  -171.995
```

For an error bar it is repeated in LAK, on a 6×6×5 mesh of k-points. Its settings, its last cycles and its gradients are:

```
ENCUT = 600
LASPH = True
EDIFF = 6e-07
ISMEAR = 0
SIGMA = 0.03
METAGGA = LAK
LEFG = True

       N       E                     dE             d eps       ncg     rms          rms(c)
DAV:   4     0.450325960944E+02   -0.73619E-04   -0.14030E-04  1272   0.968E-02    0.159E-02
DAV:   5     0.450325566963E+02   -0.39398E-04   -0.46423E-05   944   0.568E-02    0.391E-03
DAV:   6     0.450325566708E+02   -0.25465E-07   -0.16402E-06  1224   0.109E-02
   1 F= 0.45032557E+02 E0= 0.45032557E+02  d E =-.211247E-18

Electric field gradients (V/A^2)
---------------------------------------------------------------------
 ion       V_xx      V_yy      V_zz      V_xy      V_xz      V_yz
---------------------------------------------------------------------
   1    -246.380    33.004   213.376   241.953   308.730  -178.245
   2     172.696  -386.072   213.376    -0.000    -0.000   356.491
   3    -246.379    33.004   213.376  -241.954  -308.730  -178.246
```

At Se1, atom 1 of the table, the tensor's principal values are 173.87, 360.45 and -534.32 V/Å². As 1 V/Å² is 10²⁰ V/m², Vzz = -53.432×10²¹ V/m², and η = |17.387 − (36.045)|/53.432 = 0.35.

| Site | Atoms | Vzz (10²¹ V/m²) | η |
| --- | --- | --- | --- |
| Se1 | 3 | -53.432 ± 1.777 | 0.35 ± 0.03 |

### Pictures

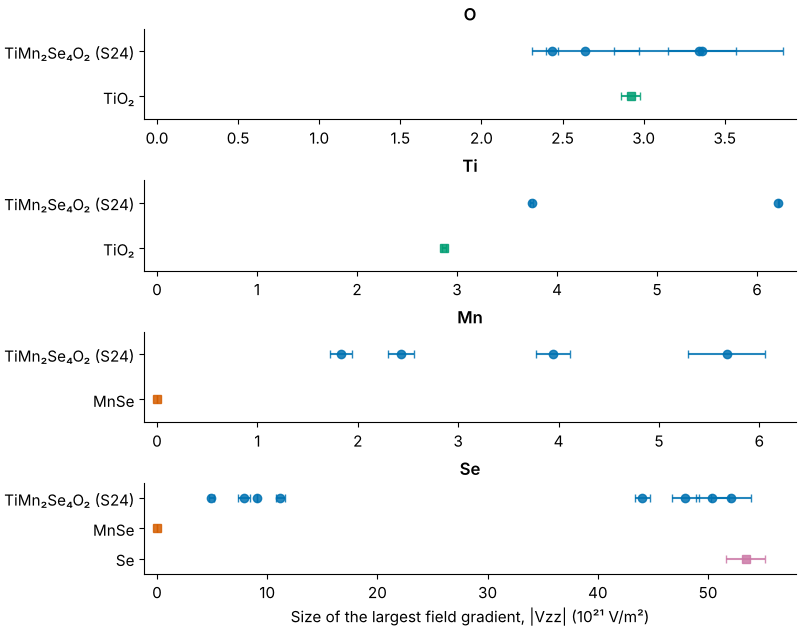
The size of the largest principal field gradient, |Vzz|, at each site of TiMn2Se4O2 (S24), as circles, and of its competing phases, as squares, in VASP's r²SCAN. A bar is the change to LAK. Each element has its own scale.


Each is the whole time from the start to the converged result. Like runs can differ several times over from one machine to another.

```
```

Further known sources of error: the PAW files or their frozen cores.

## Valence photoemission of TiMn2Se4O2, polymorph S24

An X-ray ejects a valence electron from close to a nucleus, where its orbital is much as in the free atom. So the spectrum is the density of filled states, with each element's s, p, d and f parts weighted by that atomic shell's cross-section: I(E) = Σ (σ/s) × D(E), with s the share that is explained below. The weights fall at different rates as the photons harden, so two photon energies tell the orbitals apart.

The states are from r²SCAN, at a cutoff of 500 eV, on the structure that r²SCAN+rVV10 relaxed, and are repeated in LAK, a meta-GGA of another design, for an error bar. Their energies are Kohn–Sham levels, which put localised bands at too small a binding energy. Spin–orbit splitting, satellites, lifetimes and the angle of emission are left out. Spectra are broadened to 0.6 eV at half height.

A cross-section is for a whole electron, while D(E) counts only the part of each state that lies inside the atoms' spheres. So each cross-section is divided by the share of the free atom's orbital that lies inside the same sphere. That is rough where the share is small, as for a cation's empty outer shells.

Nothing bound by more than 34 eV is shown. That limit cuts through these bands, whose peaks may be missing or too low: Ti p in TiO2.

Polymorph S24 has the space group P1 and 18 atoms in its cell. Taken as metals: TiMn2Se4O2, MnSe.

Spins in S24 are collinear and opposed, the lowest order found in this cell; in MnSe are parallel (ferromagnetic), as relaxed, which need not be the lowest order. The atoms of S24 stay where they were relaxed with parallel spins, and ± leaves out relaxing them again. No phase here has a Hubbard U.

For reference, MnSe, TiO2 and Se are relaxed in the same way and put through the same calculation. They made up the lowest mixture of competing phases at 0 K in the learned potential of the structure search. DFT may favour another mixture, so a sample that split could hold other phases, with other spectra.

The cross-sections are calculated for free atoms in their ground configurations, in the Hartree–Fock–Slater model, without relativity. For each electron of a shell l they are σ = (4π²αω/3)[l R(l − 1)² + (l + 1) R(l + 1)²]/(2l + 1), with R the radial dipole integral to the continuum. Each orbital is given the cross-section of the element's outermost shell of that kind. Where the filled s or p shell beneath is in the valence too, states within 6 eV of that deep band's peak are given the deep shell's cross-section instead. A d or f part with no such shell in the valence is mostly the neighbours' tails, and gets no weight.

| Shell | Level in the free atom (eV) | Barns per electron at 1.5 keV | Barns per electron at 6 keV | Radius set for the sphere (Å) | Share inside it |
| --- | --- | --- | --- | --- | --- |
| O 2s | -29.2 | 934 | 18.3 | 0.85 | 0.85 |
| O 2p | -14.2 | 63.5 | 0.31 | 0.85 | 0.778 |
| Ti 4s | -6.2 | 237 | 10.4 | 1.45 | 0.315 |
| Ti 4p | -3.4 | 58.3 | 0.831 | 1.45 | 0.104 |
| Ti 3d | -8.6 | 90.9 | 0.285 | 1.45 | 0.938 |
| Mn 4s | -7.2 | 308 | 14.9 | 1.39 | 0.402 |
| Mn 4p | -3.6 | 81 | 1.36 | 1.39 | 0.135 |
| Mn 3d | -12.1 | 278 | 1.03 | 1.39 | 0.973 |
| Se 4s | -20.4 | 1070 | 63.6 | 1.2 | 0.805 |
| Se 4p | -9.6 | 695 | 18 | 1.2 | 0.602 |
| Ti 3p | -44.6 | 1800 | 25.2 | 1.45 | 0.997 |

### TiMn2Se4O2, polymorph S24

In r²SCAN, on a 10×5×3 mesh, the Fermi level is at 3.9807 eV. The settings and the last cycles are below, and then, as a sample of VASP's projections, those of the highest filled band of spin up at the first k-point. The atoms are 4 O, 2 Ti, 4 Mn, 8 Se, in that order.

```
ENCUT = 500
ISMEAR = 0
SIGMA = 0.1
ISPIN = 2
METAGGA = R2SCAN
LORBIT = 1
RWIGS = 0.85 1.45 1.39 1.2

       N       E                     dE             d eps       ncg     rms          rms(c)
DAV:  24    -0.260285542321E+03   -0.31029E-04   -0.29442E-04 27408   0.983E-02    0.271E-03
DAV:  25    -0.260285559408E+03   -0.17087E-04   -0.17615E-04 26688   0.833E-02
   1 F= -.26028556E+03 E0= -.26027933E+03  d E =-.124515E-01  mag=    -0.3556

band    77 # energy    3.51949917 # occ.  1.00000000
ion      s     py     pz     px    dxy    dyz    dz2    dxz  x2-y2  fy3x2   fxyz   fyz2    fz3   fxz2   fzx2    fx3    tot
    1  0.000  0.000  0.000  0.000  0.000  0.000  0.000  0.000  0.000  0.000  0.000  0.000  0.000  0.000  0.000  0.000  0.000
    2  0.000  0.000  0.000  0.001  0.000  0.000  0.000  0.000  0.000  0.000  0.000  0.000  0.000  0.000  0.000  0.000  0.001
    3  0.000  0.000  0.000  0.001  0.000  0.000  0.000  0.000  0.000  0.000  0.000  0.000  0.000  0.000  0.000  0.000  0.001
    4  0.000  0.000  0.000  0.000  0.000  0.000  0.000  0.000  0.000  0.000  0.000  0.000  0.000  0.000  0.000  0.000  0.000
    5  0.000  0.000  0.000  0.001  0.002  0.000  0.000  0.024  0.000  0.000  0.000  0.000  0.000  0.000  0.000  0.000  0.027
    6  0.000  0.000  0.000  0.000  0.000  0.000  0.000  0.002  0.000  0.000  0.000  0.000  0.000  0.000  0.000  0.000  0.002
    7  0.000  0.000  0.000  0.029  0.010  0.000  0.010  0.016  0.001  0.000  0.000  0.000  0.000  0.000  0.000  0.004  0.071
    8  0.000  0.000  0.000  0.000  0.000  0.000  0.000  0.000  0.000  0.000  0.000  0.000  0.000  0.000  0.000  0.000  0.000
    9  0.000  0.000  0.000  0.004  0.006  0.000  0.000  0.001  0.000  0.000  0.000  0.000  0.000  0.000  0.000  0.001  0.012
   10  0.001  0.000  0.000  0.000  0.000  0.000  0.001  0.000  0.001  0.000  0.000  0.000  0.000  0.000  0.000  0.000  0.004
   11  0.000  0.000  0.001  0.127  0.001  0.000  0.000  0.000  0.000  0.000  0.000  0.000  0.000  0.000  0.000  0.000  0.130
   12  0.000  0.004  0.001  0.184  0.000  0.000  0.000  0.000  0.000  0.000  0.000  0.000  0.000  0.000  0.000  0.000  0.190
   13  0.000  0.000  0.000  0.000  0.000  0.000  0.000  0.000  0.000  0.000  0.000  0.000  0.000  0.000  0.000  0.000  0.000
   14  0.000  0.002  0.000  0.030  0.000  0.000  0.000  0.000  0.000  0.000  0.000  0.000  0.000  0.000  0.000  0.000  0.032
   15  0.000  0.000  0.000  0.097  0.000  0.000  0.000  0.001  0.000  0.000  0.000  0.000  0.000  0.000  0.000  0.000  0.100
   16  0.000  0.000  0.000  0.053  0.001  0.000  0.001  0.001  0.000  0.000  0.000  0.000  0.000  0.000  0.000  0.000  0.057
   17  0.000  0.002  0.001  0.006  0.000  0.000  0.000  0.000  0.000  0.000  0.000  0.000  0.000  0.000  0.000  0.000  0.010
   18  0.000  0.000  0.000  0.000  0.000  0.000  0.000  0.000  0.000  0.000  0.000  0.000  0.000  0.000  0.000  0.000  0.001
tot    0.002  0.009  0.005  0.534  0.020  0.001  0.012  0.046  0.003  0.000  0.000  0.000  0.000  0.001  0.000  0.005  0.638
```

In LAK, on a 10×5×3 mesh, the Fermi level is at 4.1836 eV. The settings and the last cycles are below, and then, as a sample of VASP's projections, those of the highest filled band of spin up at the first k-point. The atoms are 4 O, 2 Ti, 4 Mn, 8 Se, in that order.

```
ENCUT = 500
ISMEAR = 0
SIGMA = 0.1
ISPIN = 2
METAGGA = LAK
LORBIT = 1
RWIGS = 0.85 1.45 1.39 1.2

       N       E                     dE             d eps       ncg     rms          rms(c)
DAV:  25     0.651104062381E+02   -0.17636E-04   -0.19660E-04 27136   0.976E-02    0.153E-03
DAV:  26     0.651103947216E+02   -0.11516E-04   -0.11791E-04 26128   0.760E-02
   1 F= 0.65110395E+02 E0= 0.65115819E+02  d E =-.108480E-01  mag=    -0.3894

band    77 # energy    3.69812535 # occ.  1.00000000
ion      s     py     pz     px    dxy    dyz    dz2    dxz  x2-y2  fy3x2   fxyz   fyz2    fz3   fxz2   fzx2    fx3    tot
    1  0.000  0.000  0.000  0.000  0.000  0.000  0.000  0.000  0.000  0.000  0.000  0.000  0.000  0.000  0.000  0.000  0.000
    2  0.000  0.000  0.000  0.001  0.000  0.000  0.000  0.000  0.000  0.000  0.000  0.000  0.000  0.000  0.000  0.000  0.001
    3  0.000  0.000  0.000  0.000  0.000  0.000  0.000  0.000  0.000  0.000  0.000  0.000  0.000  0.000  0.000  0.000  0.001
    4  0.000  0.000  0.000  0.000  0.000  0.000  0.000  0.000  0.000  0.000  0.000  0.000  0.000  0.000  0.000  0.000  0.000
    5  0.000  0.000  0.000  0.001  0.002  0.000  0.000  0.020  0.000  0.000  0.000  0.000  0.000  0.000  0.000  0.000  0.023
    6  0.000  0.000  0.000  0.000  0.000  0.000  0.000  0.001  0.000  0.000  0.000  0.000  0.000  0.000  0.000  0.000  0.002
    7  0.000  0.000  0.000  0.029  0.011  0.000  0.009  0.016  0.001  0.000  0.000  0.000  0.000  0.000  0.000  0.004  0.071
    8  0.000  0.000  0.000  0.000  0.000  0.000  0.000  0.000  0.000  0.000  0.000  0.000  0.000  0.000  0.000  0.000  0.000
    9  0.000  0.000  0.000  0.004  0.005  0.000  0.000  0.001  0.000  0.000  0.000  0.000  0.000  0.000  0.000  0.001  0.011
   10  0.001  0.000  0.000  0.000  0.000  0.000  0.001  0.000  0.001  0.000  0.000  0.000  0.000  0.000  0.000  0.000  0.003
   11  0.000  0.000  0.001  0.130  0.001  0.000  0.000  0.000  0.000  0.000  0.000  0.000  0.000  0.000  0.000  0.000  0.133
   12  0.000  0.003  0.001  0.187  0.000  0.000  0.000  0.000  0.000  0.000  0.000  0.000  0.000  0.000  0.000  0.000  0.193
   13  0.000  0.000  0.000  0.000  0.000  0.000  0.000  0.000  0.000  0.000  0.000  0.000  0.000  0.000  0.000  0.000  0.001
   14  0.000  0.002  0.000  0.029  0.000  0.000  0.000  0.000  0.000  0.000  0.000  0.000  0.000  0.000  0.000  0.000  0.031
   15  0.000  0.000  0.000  0.095  0.000  0.000  0.000  0.002  0.000  0.000  0.000  0.000  0.000  0.000  0.000  0.000  0.098
   16  0.000  0.000  0.000  0.052  0.001  0.000  0.001  0.001  0.000  0.000  0.000  0.000  0.000  0.000  0.000  0.000  0.056
   17  0.000  0.002  0.001  0.006  0.000  0.000  0.000  0.000  0.000  0.000  0.000  0.000  0.000  0.000  0.000  0.000  0.010
   18  0.000  0.000  0.000  0.000  0.000  0.000  0.000  0.000  0.000  0.000  0.000  0.000  0.000  0.000  0.000  0.000  0.001
tot    0.001  0.008  0.004  0.536  0.021  0.001  0.011  0.042  0.002  0.000  0.000  0.000  0.000  0.001  0.000  0.005  0.633
```

The filled states of r²SCAN, per eV and atom, summed from VASP's projections with a Gaussian of standard deviation 0.15 eV, and the two spectra in barns per eV and atom, are below. Rows with next to no filled states are left out.

| Binding energy (eV) | O s | O p | Ti s | Ti p | Ti d | Ti f | Mn s | Mn p | Mn d | Se s | Se p | At 1.5 keV | At 6 keV |
| --- | --- | --- | --- | --- | --- | --- | --- | --- | --- | --- | --- | --- | --- |
| -0.4 | 0.000 | 0.000 | 0.000 | 0.000 | 0.000 | 0.000 | 0.000 | 0.000 | 0.000 | 0.000 | 0.000 | 4.55 | 0.108 |
| -0.2 | 0.000 | 0.000 | 0.000 | 0.000 | 0.001 | 0.000 | 0.000 | 0.000 | 0.003 | 0.000 | 0.006 | 15.9 | 0.377 |
| 0.0 | 0.000 | 0.001 | 0.000 | 0.000 | 0.002 | 0.000 | 0.000 | 0.000 | 0.015 | 0.001 | 0.024 | 37.2 | 0.883 |
| 0.2 | 0.000 | 0.002 | 0.000 | 0.000 | 0.004 | 0.000 | 0.000 | 0.001 | 0.032 | 0.002 | 0.047 | 64.2 | 1.53 |
| 0.4 | 0.000 | 0.002 | 0.000 | 0.000 | 0.004 | 0.000 | 0.000 | 0.002 | 0.038 | 0.002 | 0.066 | 91.2 | 2.17 |
| 0.6 | 0.000 | 0.005 | 0.000 | 0.000 | 0.005 | 0.000 | 0.001 | 0.004 | 0.044 | 0.002 | 0.079 | 121 | 2.86 |
| 0.8 | 0.001 | 0.009 | 0.000 | 0.001 | 0.008 | 0.000 | 0.002 | 0.007 | 0.071 | 0.002 | 0.114 | 154 | 3.65 |
| 1.0 | 0.001 | 0.009 | 0.000 | 0.001 | 0.008 | 0.001 | 0.002 | 0.009 | 0.076 | 0.002 | 0.133 | 183 | 4.35 |
| 1.2 | 0.001 | 0.008 | 0.000 | 0.001 | 0.008 | 0.001 | 0.002 | 0.010 | 0.068 | 0.002 | 0.145 | 206 | 4.92 |
| 1.4 | 0.001 | 0.012 | 0.001 | 0.001 | 0.011 | 0.001 | 0.004 | 0.012 | 0.076 | 0.003 | 0.164 | 230 | 5.52 |
| 1.6 | 0.001 | 0.017 | 0.001 | 0.002 | 0.013 | 0.001 | 0.005 | 0.013 | 0.098 | 0.004 | 0.176 | 261 | 6.23 |
| 1.8 | 0.001 | 0.024 | 0.001 | 0.003 | 0.015 | 0.002 | 0.006 | 0.014 | 0.128 | 0.005 | 0.205 | 295 | 6.99 |
| 2.0 | 0.001 | 0.033 | 0.002 | 0.004 | 0.018 | 0.002 | 0.006 | 0.016 | 0.161 | 0.006 | 0.224 | 324 | 7.58 |
| 2.2 | 0.001 | 0.038 | 0.002 | 0.004 | 0.020 | 0.003 | 0.005 | 0.015 | 0.180 | 0.006 | 0.220 | 345 | 7.94 |
| 2.4 | 0.001 | 0.039 | 0.002 | 0.004 | 0.022 | 0.002 | 0.005 | 0.016 | 0.213 | 0.006 | 0.239 | 365 | 8.27 |
| 2.6 | 0.001 | 0.038 | 0.002 | 0.004 | 0.022 | 0.002 | 0.007 | 0.017 | 0.242 | 0.006 | 0.253 | 376 | 8.41 |
| 2.8 | 0.001 | 0.034 | 0.002 | 0.004 | 0.018 | 0.002 | 0.009 | 0.015 | 0.260 | 0.006 | 0.227 | 374 | 8.14 |
| 3.0 | 0.001 | 0.038 | 0.002 | 0.004 | 0.015 | 0.002 | 0.010 | 0.013 | 0.327 | 0.007 | 0.198 | 373 | 7.78 |
| 3.2 | 0.001 | 0.050 | 0.002 | 0.005 | 0.015 | 0.003 | 0.011 | 0.013 | 0.442 | 0.008 | 0.195 | 382 | 7.57 |
| 3.4 | 0.001 | 0.057 | 0.002 | 0.005 | 0.017 | 0.003 | 0.011 | 0.013 | 0.526 | 0.008 | 0.191 | 381 | 7.32 |
| 3.6 | 0.000 | 0.053 | 0.002 | 0.004 | 0.015 | 0.003 | 0.010 | 0.010 | 0.416 | 0.007 | 0.167 | 362 | 7.05 |
| 3.8 | 0.000 | 0.068 | 0.002 | 0.004 | 0.015 | 0.004 | 0.011 | 0.011 | 0.317 | 0.007 | 0.181 | 350 | 7.11 |
| 4.0 | 0.000 | 0.101 | 0.002 | 0.004 | 0.019 | 0.005 | 0.013 | 0.012 | 0.317 | 0.008 | 0.203 | 349 | 7.3 |
| 4.2 | 0.000 | 0.127 | 0.002 | 0.005 | 0.022 | 0.005 | 0.012 | 0.011 | 0.292 | 0.007 | 0.188 | 337 | 7.14 |
| 4.4 | 0.000 | 0.144 | 0.002 | 0.007 | 0.021 | 0.006 | 0.011 | 0.010 | 0.240 | 0.007 | 0.178 | 308 | 6.62 |
| 4.6 | 0.000 | 0.139 | 0.002 | 0.007 | 0.019 | 0.005 | 0.009 | 0.008 | 0.183 | 0.006 | 0.150 | 272 | 5.94 |
| 4.8 | 0.000 | 0.140 | 0.003 | 0.008 | 0.020 | 0.006 | 0.009 | 0.007 | 0.133 | 0.006 | 0.130 | 242 | 5.44 |
| 5.0 | 0.001 | 0.167 | 0.004 | 0.011 | 0.030 | 0.007 | 0.011 | 0.007 | 0.108 | 0.006 | 0.130 | 227 | 5.23 |
| 5.2 | 0.001 | 0.177 | 0.005 | 0.013 | 0.038 | 0.007 | 0.011 | 0.007 | 0.082 | 0.006 | 0.124 | 220 | 5.16 |
| 5.4 | 0.001 | 0.191 | 0.007 | 0.013 | 0.045 | 0.007 | 0.011 | 0.009 | 0.067 | 0.006 | 0.123 | 216 | 5.08 |
| 5.6 | 0.001 | 0.231 | 0.010 | 0.015 | 0.063 | 0.007 | 0.011 | 0.011 | 0.064 | 0.005 | 0.114 | 211 | 4.92 |
| 5.8 | 0.001 | 0.242 | 0.010 | 0.016 | 0.072 | 0.007 | 0.011 | 0.010 | 0.059 | 0.004 | 0.110 | 199 | 4.59 |
| 6.0 | 0.000 | 0.213 | 0.010 | 0.014 | 0.065 | 0.006 | 0.011 | 0.007 | 0.049 | 0.003 | 0.098 | 174 | 3.97 |
| 6.2 | 0.000 | 0.206 | 0.008 | 0.012 | 0.062 | 0.005 | 0.011 | 0.007 | 0.048 | 0.002 | 0.063 | 140 | 3.08 |
| 6.4 | 0.000 | 0.209 | 0.004 | 0.010 | 0.062 | 0.005 | 0.013 | 0.008 | 0.045 | 0.001 | 0.029 | 107 | 2.25 |
| 6.6 | 0.000 | 0.231 | 0.003 | 0.012 | 0.075 | 0.004 | 0.016 | 0.009 | 0.034 | 0.002 | 0.015 | 86.3 | 1.74 |
| 6.8 | 0.001 | 0.238 | 0.005 | 0.016 | 0.081 | 0.005 | 0.015 | 0.007 | 0.023 | 0.002 | 0.010 | 72.2 | 1.45 |
| 7.0 | 0.001 | 0.182 | 0.008 | 0.014 | 0.062 | 0.004 | 0.011 | 0.004 | 0.012 | 0.001 | 0.005 | 56.7 | 1.17 |
| 7.2 | 0.001 | 0.112 | 0.011 | 0.008 | 0.040 | 0.003 | 0.005 | 0.002 | 0.005 | 0.000 | 0.002 | 41.3 | 0.903 |
| 7.4 | 0.000 | 0.092 | 0.014 | 0.006 | 0.036 | 0.002 | 0.002 | 0.001 | 0.002 | 0.000 | 0.001 | 30 | 0.697 |
| 7.6 | 0.000 | 0.072 | 0.012 | 0.005 | 0.027 | 0.002 | 0.001 | 0.000 | 0.001 | 0.000 | 0.001 | 20.2 | 0.489 |
| 7.8 | 0.000 | 0.018 | 0.003 | 0.001 | 0.007 | 0.001 | 0.000 | 0.000 | 0.000 | 0.000 | 0.000 | 10 | 0.249 |
| 8.0 | 0.000 | 0.001 | 0.000 | 0.000 | 0.000 | 0.000 | 0.000 | 0.000 | 0.000 | 0.000 | 0.000 | 3.12 | 0.0783 |
| 11.0 | 0.000 | 0.000 | 0.000 | 0.000 | 0.000 | 0.000 | 0.000 | 0.000 | 0.000 | 0.012 | 0.000 | 49.3 | 2.87 |
| 11.2 | 0.000 | 0.000 | 0.000 | 0.000 | 0.000 | 0.000 | 0.000 | 0.000 | 0.001 | 0.086 | 0.003 | 114 | 6.64 |
| 11.4 | 0.000 | 0.000 | 0.000 | 0.000 | 0.000 | 0.000 | 0.000 | 0.001 | 0.002 | 0.168 | 0.006 | 155 | 9.04 |
| 11.6 | 0.000 | 0.000 | 0.000 | 0.000 | 0.000 | 0.000 | 0.000 | 0.001 | 0.001 | 0.105 | 0.004 | 125 | 7.26 |
| 11.8 | 0.000 | 0.000 | 0.000 | 0.000 | 0.000 | 0.000 | 0.000 | 0.000 | 0.000 | 0.018 | 0.001 | 59.2 | 3.44 |
| 12.0 | 0.000 | 0.000 | 0.000 | 0.000 | 0.000 | 0.000 | 0.000 | 0.000 | 0.000 | 0.001 | 0.000 | 18.9 | 1.1 |
| 12.2 | 0.000 | 0.000 | 0.000 | 0.000 | 0.000 | 0.000 | 0.000 | 0.000 | 0.000 | 0.001 | 0.000 | 21.9 | 1.27 |
| 12.4 | 0.000 | 0.000 | 0.000 | 0.000 | 0.000 | 0.000 | 0.000 | 0.000 | 0.000 | 0.017 | 0.001 | 82.7 | 4.8 |
| 12.6 | 0.000 | 0.000 | 0.000 | 0.000 | 0.001 | 0.000 | 0.000 | 0.002 | 0.003 | 0.131 | 0.004 | 218 | 12.7 |
| 12.8 | 0.000 | 0.000 | 0.001 | 0.001 | 0.001 | 0.000 | 0.002 | 0.005 | 0.007 | 0.324 | 0.007 | 375 | 21.8 |
| 13.0 | 0.000 | 0.000 | 0.001 | 0.001 | 0.002 | 0.000 | 0.004 | 0.007 | 0.008 | 0.394 | 0.006 | 443 | 25.8 |
| 13.2 | 0.000 | 0.000 | 0.001 | 0.001 | 0.001 | 0.000 | 0.005 | 0.007 | 0.005 | 0.298 | 0.003 | 391 | 22.7 |
| 13.4 | 0.000 | 0.000 | 0.000 | 0.001 | 0.001 | 0.000 | 0.005 | 0.004 | 0.002 | 0.177 | 0.001 | 295 | 17.2 |
| 13.6 | 0.000 | 0.000 | 0.001 | 0.001 | 0.001 | 0.000 | 0.005 | 0.003 | 0.002 | 0.164 | 0.001 | 230 | 13.4 |
| 13.8 | 0.000 | 0.000 | 0.001 | 0.001 | 0.001 | 0.000 | 0.004 | 0.002 | 0.002 | 0.140 | 0.001 | 187 | 10.9 |
| 14.0 | 0.000 | 0.000 | 0.001 | 0.001 | 0.001 | 0.000 | 0.004 | 0.001 | 0.001 | 0.104 | 0.001 | 138 | 8 |
| 14.2 | 0.000 | 0.000 | 0.000 | 0.001 | 0.001 | 0.000 | 0.002 | 0.001 | 0.001 | 0.054 | 0.001 | 87 | 5.05 |
| 14.4 | 0.000 | 0.000 | 0.000 | 0.000 | 0.000 | 0.000 | 0.000 | 0.000 | 0.000 | 0.014 | 0.000 | 65.1 | 3.77 |
| 14.6 | 0.000 | 0.000 | 0.000 | 0.000 | 0.000 | 0.000 | 0.000 | 0.000 | 0.001 | 0.052 | 0.003 | 95.4 | 5.5 |
| 14.8 | 0.000 | 0.000 | 0.000 | 0.000 | 0.000 | 0.000 | 0.000 | 0.000 | 0.001 | 0.137 | 0.008 | 141 | 8.1 |
| 15.0 | 0.000 | 0.000 | 0.000 | 0.000 | 0.000 | 0.000 | 0.000 | 0.001 | 0.001 | 0.129 | 0.007 | 135 | 7.79 |
| 15.2 | 0.000 | 0.000 | 0.000 | 0.000 | 0.000 | 0.000 | 0.000 | 0.000 | 0.000 | 0.042 | 0.002 | 79.6 | 4.58 |
| 15.4 | 0.000 | 0.000 | 0.000 | 0.000 | 0.000 | 0.000 | 0.000 | 0.000 | 0.000 | 0.003 | 0.000 | 31.1 | 1.79 |
| 15.6 | 0.000 | 0.000 | 0.000 | 0.000 | 0.000 | 0.000 | 0.000 | 0.000 | 0.000 | 0.002 | 0.000 | 24.4 | 1.41 |
| 15.8 | 0.000 | 0.000 | 0.000 | 0.000 | 0.000 | 0.000 | 0.000 | 0.000 | 0.000 | 0.026 | 0.001 | 60.5 | 3.5 |
| 16.0 | 0.000 | 0.000 | 0.000 | 0.000 | 0.000 | 0.000 | 0.000 | 0.000 | 0.000 | 0.100 | 0.005 | 115 | 6.64 |
| 16.2 | 0.000 | 0.000 | 0.000 | 0.000 | 0.000 | 0.000 | 0.001 | 0.000 | 0.000 | 0.134 | 0.007 | 136 | 7.87 |
| 16.4 | 0.000 | 0.000 | 0.000 | 0.000 | 0.000 | 0.000 | 0.001 | 0.000 | 0.000 | 0.078 | 0.004 | 101 | 5.83 |
| 16.6 | 0.000 | 0.000 | 0.000 | 0.000 | 0.000 | 0.000 | 0.000 | 0.000 | 0.000 | 0.014 | 0.001 | 45.8 | 2.65 |
| 16.8 | 0.000 | 0.000 | 0.000 | 0.000 | 0.000 | 0.000 | 0.000 | 0.000 | 0.000 | 0.001 | 0.000 | 12.4 | 0.715 |
| 19.6 | 0.008 | 0.000 | 0.000 | 0.001 | 0.001 | 0.000 | 0.000 | 0.000 | 0.000 | 0.000 | 0.000 | 53.5 | 1.05 |
| 19.8 | 0.098 | 0.000 | 0.002 | 0.006 | 0.007 | 0.002 | 0.001 | 0.002 | 0.002 | 0.000 | 0.000 | 154 | 3.02 |
| 20.0 | 0.286 | 0.000 | 0.005 | 0.019 | 0.020 | 0.006 | 0.002 | 0.005 | 0.005 | 0.000 | 0.000 | 279 | 5.47 |
| 20.2 | 0.344 | 0.000 | 0.006 | 0.025 | 0.024 | 0.008 | 0.004 | 0.005 | 0.004 | 0.000 | 0.000 | 346 | 6.8 |
| 20.4 | 0.297 | 0.000 | 0.005 | 0.021 | 0.020 | 0.008 | 0.002 | 0.002 | 0.002 | 0.000 | 0.000 | 326 | 6.41 |
| 20.6 | 0.222 | 0.000 | 0.005 | 0.013 | 0.016 | 0.006 | 0.001 | 0.001 | 0.001 | 0.000 | 0.000 | 253 | 5 |
| 20.8 | 0.131 | 0.000 | 0.005 | 0.007 | 0.008 | 0.003 | 0.000 | 0.000 | 0.000 | 0.000 | 0.000 | 175 | 3.5 |
| 21.0 | 0.085 | 0.000 | 0.006 | 0.004 | 0.003 | 0.002 | 0.000 | 0.000 | 0.000 | 0.000 | 0.000 | 122 | 2.48 |
| 21.2 | 0.087 | 0.000 | 0.008 | 0.003 | 0.003 | 0.002 | 0.000 | 0.000 | 0.000 | 0.000 | 0.000 | 88.7 | 1.84 |
| 21.4 | 0.044 | 0.000 | 0.004 | 0.001 | 0.002 | 0.001 | 0.000 | 0.000 | 0.000 | 0.000 | 0.000 | 54.2 | 1.13 |
| 21.6 | 0.005 | 0.000 | 0.001 | 0.000 | 0.000 | 0.000 | 0.000 | 0.000 | 0.000 | 0.000 | 0.000 | 22 | 0.462 |

The peaks at 1.5 keV are below. A peak's place in LAK is the energy that has the same share of the electrons above it.

| Phase | Binding energy (eV) | In LAK (eV) | Height (b/eV per atom) | Made of |
| --- | --- | --- | --- | --- |
| S24 | 3.3 ± 0.1 | 3.4 | 384 | Se p 57%, Mn d 33% |
| S24 | 11.4 ± 0.1 | 11.3 | 155 | Se s 97% |
| S24 | 13.0 ± <0.1 | 13.0 | 443 | Se s 97% |
| S24 | 14.9 ± <0.1 | 14.9 | 146 | Se s 95% |
| S24 | 16.2 ± <0.1 | 16.2 | 136 | Se s 95% |
| S24 | 20.2 ± 0.6 | 20.8 | 346 | O s 93% |

### MnSe, a competing phase

In r²SCAN, on a 12×12×12 mesh, the Fermi level is at 5.6703 eV. The settings and the last cycles are below, and then, as a sample of VASP's projections, those of the highest filled band of spin up at the first k-point. The atoms are 1 Mn, 1 Se, in that order.

```
ENCUT = 500
ISMEAR = 0
SIGMA = 0.1
ISPIN = 2
METAGGA = R2SCAN
LORBIT = 1
RWIGS = 1.39 1.2

       N       E                     dE             d eps       ncg     rms          rms(c)
DAV:  17    -0.324819291223E+02    0.38020E-05   -0.34013E-06  6536   0.692E-02    0.151E-03
DAV:  18    -0.324819310323E+02   -0.19100E-05   -0.17511E-06  4520   0.142E-02
   1 F= -.32481931E+02 E0= -.32481563E+02  d E =-.735348E-03  mag=     4.9917

band    13 # energy    3.99684102 # occ.  1.00000000
ion      s     py     pz     px    dxy    dyz    dz2    dxz  x2-y2  fy3x2   fxyz   fyz2    fz3   fxz2   fzx2    fx3    tot
    1  0.000  0.015  0.015  0.015  0.000  0.000  0.000  0.000  0.000  0.004  0.000  0.002  0.006  0.002  0.000  0.004  0.062
    2  0.000  0.190  0.189  0.188  0.000  0.000  0.000  0.000  0.000  0.000  0.000  0.000  0.000  0.000  0.000  0.000  0.568
tot    0.000  0.205  0.204  0.203  0.000  0.000  0.000  0.000  0.000  0.004  0.000  0.002  0.006  0.002  0.000  0.004  0.631
```

In LAK, on a 12×12×12 mesh, the Fermi level is at 5.9113 eV. The settings and the last cycles are below, and then, as a sample of VASP's projections, those of the highest filled band of spin up at the first k-point. The atoms are 1 Mn, 1 Se, in that order.

```
ENCUT = 500
ISMEAR = 0
SIGMA = 0.1
ISPIN = 2
METAGGA = LAK
LORBIT = 1
RWIGS = 1.39 1.2

       N       E                     dE             d eps       ncg     rms          rms(c)
DAV:  19     0.125482021999E+02   -0.66144E-05   -0.20679E-07  3532   0.117E-02    0.125E-03
DAV:  20     0.125482028541E+02    0.65419E-06   -0.20889E-07  3516   0.982E-03
   1 F= 0.12548203E+02 E0= 0.12548223E+02  d E =-.405687E-04  mag=     4.9998

band    13 # energy    4.13067337 # occ.  1.00000000
ion      s     py     pz     px    dxy    dyz    dz2    dxz  x2-y2  fy3x2   fxyz   fyz2    fz3   fxz2   fzx2    fx3    tot
    1  0.000  0.021  0.002  0.019  0.000  0.000  0.000  0.000  0.000  0.006  0.000  0.003  0.001  0.003  0.000  0.005  0.060
    2  0.000  0.284  0.030  0.250  0.000  0.000  0.000  0.000  0.000  0.000  0.000  0.000  0.000  0.000  0.000  0.000  0.565
tot    0.000  0.305  0.033  0.269  0.000  0.000  0.000  0.000  0.000  0.006  0.000  0.003  0.001  0.003  0.000  0.005  0.625
```

The filled states of r²SCAN, per eV and atom, summed from VASP's projections with a Gaussian of standard deviation 0.15 eV, and the two spectra in barns per eV and atom, are below. Rows with next to no filled states are left out.

| Binding energy (eV) | Mn s | Mn p | Mn d | Mn f | Se s | Se p | Se d | At 1.5 keV | At 6 keV |
| --- | --- | --- | --- | --- | --- | --- | --- | --- | --- |
| -0.2 | 0.000 | 0.000 | 0.004 | 0.000 | 0.000 | 0.004 | 0.000 | 18.1 | 0.395 |
| 0.0 | 0.000 | 0.000 | 0.026 | 0.000 | 0.000 | 0.028 | 0.000 | 48.2 | 1.07 |
| 0.2 | 0.000 | 0.001 | 0.053 | 0.000 | 0.000 | 0.063 | 0.000 | 90.8 | 2.03 |
| 0.4 | 0.000 | 0.005 | 0.087 | 0.001 | 0.001 | 0.102 | 0.001 | 129 | 2.9 |
| 0.6 | 0.001 | 0.007 | 0.097 | 0.001 | 0.002 | 0.115 | 0.001 | 143 | 3.21 |
| 0.8 | 0.001 | 0.006 | 0.064 | 0.001 | 0.001 | 0.079 | 0.001 | 138 | 3.13 |
| 1.0 | 0.002 | 0.009 | 0.077 | 0.001 | 0.002 | 0.087 | 0.001 | 146 | 3.33 |
| 1.2 | 0.002 | 0.014 | 0.114 | 0.001 | 0.004 | 0.120 | 0.002 | 167 | 3.81 |
| 1.4 | 0.003 | 0.014 | 0.103 | 0.002 | 0.003 | 0.118 | 0.002 | 179 | 4.12 |
| 1.6 | 0.004 | 0.014 | 0.085 | 0.002 | 0.002 | 0.116 | 0.001 | 190 | 4.4 |
| 1.8 | 0.004 | 0.018 | 0.108 | 0.003 | 0.003 | 0.140 | 0.002 | 216 | 4.99 |
| 2.0 | 0.006 | 0.022 | 0.154 | 0.003 | 0.005 | 0.169 | 0.002 | 243 | 5.6 |
| 2.2 | 0.007 | 0.020 | 0.146 | 0.003 | 0.004 | 0.161 | 0.002 | 261 | 6.01 |
| 2.4 | 0.008 | 0.020 | 0.151 | 0.003 | 0.004 | 0.171 | 0.002 | 292 | 6.72 |
| 2.6 | 0.012 | 0.023 | 0.214 | 0.003 | 0.006 | 0.212 | 0.002 | 361 | 8.32 |
| 2.8 | 0.014 | 0.027 | 0.264 | 0.004 | 0.008 | 0.294 | 0.002 | 469 | 10.8 |
| 3.0 | 0.019 | 0.031 | 0.357 | 0.004 | 0.010 | 0.401 | 0.002 | 589 | 13.4 |
| 3.2 | 0.032 | 0.038 | 0.553 | 0.005 | 0.014 | 0.445 | 0.003 | 661 | 14.4 |
| 3.4 | 0.042 | 0.032 | 0.771 | 0.003 | 0.011 | 0.331 | 0.003 | 656 | 12.9 |
| 3.6 | 0.031 | 0.022 | 0.920 | 0.002 | 0.007 | 0.213 | 0.002 | 638 | 10.2 |
| 3.8 | 0.014 | 0.019 | 1.684 | 0.002 | 0.006 | 0.165 | 0.003 | 648 | 8.21 |
| 4.0 | 0.009 | 0.018 | 1.866 | 0.001 | 0.005 | 0.142 | 0.005 | 596 | 6.74 |
| 4.2 | 0.006 | 0.015 | 0.846 | 0.001 | 0.003 | 0.110 | 0.004 | 451 | 5.53 |
| 4.4 | 0.008 | 0.014 | 0.389 | 0.001 | 0.003 | 0.113 | 0.003 | 338 | 5.09 |
| 4.6 | 0.010 | 0.016 | 0.429 | 0.001 | 0.004 | 0.137 | 0.003 | 331 | 5.7 |
| 4.8 | 0.012 | 0.016 | 0.520 | 0.001 | 0.004 | 0.161 | 0.003 | 408 | 7.45 |
| 5.0 | 0.021 | 0.026 | 0.700 | 0.002 | 0.006 | 0.273 | 0.003 | 525 | 10.1 |
| 5.2 | 0.033 | 0.039 | 0.730 | 0.002 | 0.007 | 0.379 | 0.002 | 579 | 11.9 |
| 5.4 | 0.040 | 0.039 | 0.366 | 0.001 | 0.007 | 0.320 | 0.002 | 499 | 11.1 |
| 5.6 | 0.035 | 0.021 | 0.111 | 0.001 | 0.005 | 0.180 | 0.001 | 362 | 8.82 |
| 5.8 | 0.037 | 0.019 | 0.080 | 0.001 | 0.004 | 0.154 | 0.001 | 280 | 7.3 |
| 6.0 | 0.045 | 0.018 | 0.100 | 0.001 | 0.005 | 0.164 | 0.000 | 249 | 6.68 |
| 6.2 | 0.046 | 0.011 | 0.091 | 0.000 | 0.004 | 0.135 | 0.000 | 211 | 5.76 |
| 6.4 | 0.035 | 0.005 | 0.056 | 0.000 | 0.003 | 0.083 | 0.000 | 154 | 4.29 |
| 6.6 | 0.024 | 0.002 | 0.031 | 0.000 | 0.001 | 0.051 | 0.000 | 99.4 | 2.83 |
| 6.8 | 0.016 | 0.001 | 0.016 | 0.000 | 0.001 | 0.031 | 0.000 | 59.3 | 1.72 |
| 7.0 | 0.008 | 0.000 | 0.008 | 0.000 | 0.000 | 0.015 | 0.000 | 31.1 | 0.916 |
| 7.2 | 0.002 | 0.000 | 0.002 | 0.000 | 0.000 | 0.004 | 0.000 | 12.8 | 0.379 |
| 7.4 | 0.000 | 0.000 | 0.000 | 0.000 | 0.000 | 0.000 | 0.000 | 3.61 | 0.107 |
| 13.0 | 0.000 | 0.000 | 0.000 | 0.000 | 0.002 | 0.000 | 0.000 | 52.3 | 3.07 |
| 13.2 | 0.000 | 0.001 | 0.002 | 0.000 | 0.056 | 0.000 | 0.000 | 205 | 12 |
| 13.4 | 0.001 | 0.006 | 0.009 | 0.001 | 0.342 | 0.000 | 0.000 | 500 | 29.3 |
| 13.6 | 0.004 | 0.014 | 0.018 | 0.002 | 0.709 | 0.000 | 0.000 | 805 | 47.1 |
| 13.8 | 0.008 | 0.019 | 0.020 | 0.002 | 0.818 | 0.001 | 0.000 | 901 | 52.8 |
| 14.0 | 0.010 | 0.014 | 0.010 | 0.002 | 0.556 | 0.001 | 0.000 | 744 | 43.5 |
| 14.2 | 0.011 | 0.007 | 0.003 | 0.001 | 0.314 | 0.001 | 0.000 | 499 | 29.2 |
| 14.4 | 0.010 | 0.004 | 0.001 | 0.000 | 0.198 | 0.001 | 0.000 | 311 | 18.2 |
| 14.6 | 0.009 | 0.002 | 0.000 | 0.000 | 0.127 | 0.000 | 0.000 | 191 | 11.2 |
| 14.8 | 0.006 | 0.001 | 0.000 | 0.000 | 0.070 | 0.000 | 0.000 | 109 | 6.4 |
| 15.0 | 0.003 | 0.000 | 0.000 | 0.000 | 0.027 | 0.000 | 0.000 | 52.6 | 3.08 |
| 15.2 | 0.001 | 0.000 | 0.000 | 0.000 | 0.006 | 0.000 | 0.000 | 19.3 | 1.13 |

The peaks at 1.5 keV are below. A peak's place in LAK is the energy that has the same share of the electrons above it.

| Phase | Binding energy (eV) | In LAK (eV) | Height (b/eV per atom) | Made of |
| --- | --- | --- | --- | --- |
| MnSe | 3.3 ± <0.1 | 3.3 | 665 | Se p 62%, Mn d 29% |
| MnSe | 5.2 ± <0.1 | 5.2 | 579 | Se p 62%, Mn d 29% |
| MnSe | 13.8 ± <0.1 | 13.8 | 901 | Se s 98% |

### TiO2, a competing phase

In r²SCAN, on a 6×6×5 mesh, the highest filled level is at 5.1369 eV. The settings and the last cycles are below, and then, as a sample of VASP's projections, those of the highest filled band at the first k-point. The atoms are 8 O, 4 Ti, in that order.

```
ENCUT = 500
ISMEAR = 0
SIGMA = 0.03
METAGGA = R2SCAN
LORBIT = 1
RWIGS = 0.85 1.45

       N       E                     dE             d eps       ncg     rms          rms(c)
DAV:   7    -0.148838106926E+03   -0.12155E-04   -0.16427E-04  7872   0.155E-01    0.241E-02
DAV:   8    -0.148838100389E+03    0.65369E-05   -0.11204E-05  4632   0.705E-02
   1 F= -.14883810E+03 E0= -.14883810E+03  d E =-.105754E-10

band    48 # energy    5.13686279 # occ.  1.99999998
ion      s     py     pz     px    dxy    dyz    dz2    dxz  x2-y2  fy3x2   fxyz   fyz2    fz3   fxz2   fzx2    fx3    tot
    1  0.000  0.003  0.021  0.067  0.000  0.000  0.000  0.000  0.000  0.000  0.000  0.000  0.000  0.000  0.000  0.000  0.091
    2  0.000  0.003  0.021  0.067  0.000  0.000  0.000  0.000  0.000  0.000  0.000  0.000  0.000  0.000  0.000  0.000  0.091
    3  0.000  0.003  0.021  0.067  0.000  0.000  0.000  0.000  0.000  0.000  0.000  0.000  0.000  0.000  0.000  0.000  0.091
    4  0.000  0.003  0.021  0.067  0.000  0.000  0.000  0.000  0.000  0.000  0.000  0.000  0.000  0.000  0.000  0.000  0.091
    5  0.000  0.003  0.021  0.067  0.000  0.000  0.000  0.000  0.000  0.000  0.000  0.000  0.000  0.000  0.000  0.000  0.091
    6  0.000  0.003  0.021  0.067  0.000  0.000  0.000  0.000  0.000  0.000  0.000  0.000  0.000  0.000  0.000  0.000  0.091
    7  0.000  0.003  0.021  0.067  0.000  0.000  0.000  0.000  0.000  0.000  0.000  0.000  0.000  0.000  0.000  0.000  0.091
    8  0.000  0.003  0.021  0.067  0.000  0.000  0.000  0.000  0.000  0.000  0.000  0.000  0.000  0.000  0.000  0.000  0.091
    9  0.000  0.000  0.001  0.000  0.000  0.006  0.000  0.000  0.000  0.000  0.000  0.000  0.005  0.002  0.001  0.005  0.019
   10  0.000  0.000  0.001  0.000  0.000  0.006  0.000  0.000  0.000  0.000  0.000  0.000  0.005  0.002  0.001  0.005  0.019
   11  0.000  0.000  0.001  0.000  0.000  0.006  0.000  0.000  0.000  0.000  0.000  0.000  0.005  0.002  0.001  0.005  0.019
   12  0.000  0.000  0.001  0.000  0.000  0.006  0.000  0.000  0.000  0.000  0.000  0.000  0.005  0.002  0.001  0.005  0.019
tot    0.001  0.022  0.169  0.541  0.001  0.024  0.000  0.000  0.000  0.000  0.000  0.000  0.019  0.007  0.004  0.019  0.807
```

In LAK, on a 6×6×5 mesh, the highest filled level is at 5.3363 eV. The settings and the last cycles are below, and then, as a sample of VASP's projections, those of the highest filled band at the first k-point. The atoms are 8 O, 4 Ti, in that order.

```
ENCUT = 500
ISMEAR = 0
SIGMA = 0.03
METAGGA = LAK
LORBIT = 1
RWIGS = 0.85 1.45

       N       E                     dE             d eps       ncg     rms          rms(c)
DAV:   9    -0.925571634583E+02    0.66246E-04   -0.22304E-04  9264   0.172E-01    0.199E-02
DAV:  10    -0.925571604242E+02    0.30341E-05   -0.18902E-05  4560   0.762E-02
   1 F= -.92557160E+02 E0= -.92557160E+02  d E =-.802945E-40

band    48 # energy    5.33632447 # occ.  2.00000000
ion      s     py     pz     px    dxy    dyz    dz2    dxz  x2-y2  fy3x2   fxyz   fyz2    fz3   fxz2   fzx2    fx3    tot
    1  0.000  0.003  0.021  0.067  0.000  0.000  0.000  0.000  0.000  0.000  0.000  0.000  0.000  0.000  0.000  0.000  0.091
    2  0.000  0.003  0.021  0.067  0.000  0.000  0.000  0.000  0.000  0.000  0.000  0.000  0.000  0.000  0.000  0.000  0.091
    3  0.000  0.003  0.021  0.067  0.000  0.000  0.000  0.000  0.000  0.000  0.000  0.000  0.000  0.000  0.000  0.000  0.091
    4  0.000  0.003  0.021  0.067  0.000  0.000  0.000  0.000  0.000  0.000  0.000  0.000  0.000  0.000  0.000  0.000  0.091
    5  0.000  0.003  0.021  0.067  0.000  0.000  0.000  0.000  0.000  0.000  0.000  0.000  0.000  0.000  0.000  0.000  0.091
    6  0.000  0.003  0.021  0.067  0.000  0.000  0.000  0.000  0.000  0.000  0.000  0.000  0.000  0.000  0.000  0.000  0.091
    7  0.000  0.003  0.021  0.067  0.000  0.000  0.000  0.000  0.000  0.000  0.000  0.000  0.000  0.000  0.000  0.000  0.091
    8  0.000  0.003  0.021  0.067  0.000  0.000  0.000  0.000  0.000  0.000  0.000  0.000  0.000  0.000  0.000  0.000  0.091
    9  0.000  0.000  0.001  0.000  0.000  0.005  0.000  0.000  0.000  0.000  0.000  0.000  0.005  0.002  0.001  0.005  0.019
   10  0.000  0.000  0.001  0.000  0.000  0.005  0.000  0.000  0.000  0.000  0.000  0.000  0.005  0.002  0.001  0.005  0.019
   11  0.000  0.000  0.001  0.000  0.000  0.005  0.000  0.000  0.000  0.000  0.000  0.000  0.005  0.002  0.001  0.005  0.019
   12  0.000  0.000  0.001  0.000  0.000  0.005  0.000  0.000  0.000  0.000  0.000  0.000  0.005  0.002  0.001  0.005  0.019
tot    0.000  0.023  0.173  0.536  0.001  0.022  0.000  0.000  0.000  0.000  0.000  0.000  0.019  0.007  0.004  0.019  0.804
```

The filled states of r²SCAN, per eV and atom, summed from VASP's projections with a Gaussian of standard deviation 0.15 eV, and the two spectra in barns per eV and atom, are below. Rows with next to no filled states are left out.

| Binding energy (eV) | O s | O p | Ti s | Ti p | Ti d | Ti f | At 1.5 keV | At 6 keV |
| --- | --- | --- | --- | --- | --- | --- | --- | --- |
| -0.2 | 0.000 | 0.010 | 0.000 | 0.000 | 0.001 | 0.000 | 5.71 | 0.0392 |
| 0.0 | 0.000 | 0.102 | 0.000 | 0.002 | 0.007 | 0.004 | 18.5 | 0.13 |
| 0.2 | 0.001 | 0.392 | 0.002 | 0.008 | 0.034 | 0.015 | 38.5 | 0.277 |
| 0.4 | 0.001 | 0.595 | 0.003 | 0.013 | 0.060 | 0.025 | 55.2 | 0.407 |
| 0.6 | 0.002 | 0.534 | 0.002 | 0.016 | 0.063 | 0.027 | 62.6 | 0.482 |
| 0.8 | 0.002 | 0.522 | 0.003 | 0.022 | 0.064 | 0.031 | 66.4 | 0.545 |
| 1.0 | 0.002 | 0.520 | 0.003 | 0.029 | 0.068 | 0.032 | 71.9 | 0.637 |
| 1.2 | 0.002 | 0.534 | 0.004 | 0.039 | 0.074 | 0.032 | 79.9 | 0.768 |
| 1.4 | 0.003 | 0.581 | 0.007 | 0.051 | 0.082 | 0.035 | 88 | 0.918 |
| 1.6 | 0.003 | 0.556 | 0.010 | 0.054 | 0.081 | 0.033 | 92.5 | 1.05 |
| 1.8 | 0.004 | 0.506 | 0.013 | 0.052 | 0.084 | 0.030 | 94.4 | 1.15 |
| 2.0 | 0.004 | 0.514 | 0.016 | 0.055 | 0.101 | 0.030 | 95.6 | 1.23 |
| 2.2 | 0.004 | 0.485 | 0.017 | 0.051 | 0.111 | 0.027 | 94.9 | 1.26 |
| 2.4 | 0.004 | 0.454 | 0.018 | 0.045 | 0.116 | 0.024 | 91.9 | 1.27 |
| 2.6 | 0.005 | 0.443 | 0.021 | 0.040 | 0.125 | 0.022 | 86.6 | 1.25 |
| 2.8 | 0.004 | 0.350 | 0.020 | 0.029 | 0.108 | 0.016 | 80.1 | 1.2 |
| 3.0 | 0.003 | 0.346 | 0.020 | 0.027 | 0.120 | 0.014 | 77.5 | 1.16 |
| 3.2 | 0.004 | 0.396 | 0.021 | 0.032 | 0.150 | 0.015 | 77.2 | 1.12 |
| 3.4 | 0.003 | 0.331 | 0.016 | 0.026 | 0.142 | 0.010 | 75.1 | 1.03 |
| 3.6 | 0.002 | 0.337 | 0.014 | 0.024 | 0.171 | 0.008 | 77.2 | 1.01 |
| 3.8 | 0.002 | 0.405 | 0.017 | 0.031 | 0.210 | 0.008 | 89.5 | 1.17 |
| 4.0 | 0.002 | 0.494 | 0.024 | 0.045 | 0.240 | 0.009 | 108 | 1.5 |
| 4.2 | 0.003 | 0.565 | 0.033 | 0.058 | 0.267 | 0.009 | 124 | 1.87 |
| 4.4 | 0.003 | 0.560 | 0.045 | 0.054 | 0.264 | 0.008 | 126 | 2.13 |
| 4.6 | 0.002 | 0.450 | 0.054 | 0.034 | 0.208 | 0.007 | 110 | 2.09 |
| 4.8 | 0.002 | 0.300 | 0.048 | 0.016 | 0.134 | 0.005 | 77.6 | 1.63 |
| 5.0 | 0.001 | 0.098 | 0.019 | 0.004 | 0.041 | 0.002 | 40.4 | 0.915 |
| 5.2 | 0.000 | 0.014 | 0.003 | 0.000 | 0.005 | 0.000 | 14.3 | 0.342 |
| 5.4 | 0.000 | 0.001 | 0.000 | 0.000 | 0.000 | 0.000 | 3.28 | 0.0821 |
| 16.6 | 0.006 | 0.000 | 0.000 | 0.001 | 0.000 | 0.000 | 94.5 | 1.83 |
| 16.8 | 0.128 | 0.000 | 0.001 | 0.014 | 0.005 | 0.005 | 343 | 6.63 |
| 17.0 | 0.700 | 0.000 | 0.005 | 0.071 | 0.037 | 0.025 | 750 | 14.5 |
| 17.2 | 1.167 | 0.001 | 0.011 | 0.101 | 0.082 | 0.036 | 1050 | 20.3 |
| 17.4 | 0.943 | 0.001 | 0.014 | 0.061 | 0.091 | 0.023 | 1030 | 20.1 |
| 17.6 | 0.699 | 0.001 | 0.020 | 0.035 | 0.073 | 0.012 | 812 | 16 |
| 17.8 | 0.443 | 0.001 | 0.025 | 0.022 | 0.036 | 0.007 | 575 | 11.5 |
| 18.0 | 0.310 | 0.001 | 0.027 | 0.015 | 0.016 | 0.005 | 392 | 8.02 |
| 18.2 | 0.200 | 0.000 | 0.022 | 0.009 | 0.007 | 0.003 | 262 | 5.46 |
| 18.4 | 0.126 | 0.000 | 0.017 | 0.005 | 0.002 | 0.002 | 167 | 3.54 |
| 18.6 | 0.072 | 0.000 | 0.011 | 0.002 | 0.001 | 0.001 | 98.3 | 2.11 |
| 18.8 | 0.032 | 0.000 | 0.005 | 0.001 | 0.000 | 0.000 | 49.3 | 1.07 |
| 19.0 | 0.006 | 0.000 | 0.001 | 0.000 | 0.000 | 0.000 | 18.8 | 0.412 |
| 33.2 | 0.000 | 0.000 | 0.000 | 0.009 | 0.000 | 0.000 | 467 | 6.55 |
| 33.4 | 0.001 | 0.002 | 0.000 | 0.339 | 0.000 | 0.000 | 1830 | 25.6 |
| 33.6 | 0.009 | 0.011 | 0.000 | 2.532 | 0.000 | 0.000 | 4080 | 57.3 |
| 33.8 | 0.028 | 0.016 | 0.000 | 4.320 | 0.000 | 0.000 | 5540 | 77.7 |
| 34.0 | 0.022 | 0.006 | 0.000 | 2.115 | 0.000 | 0.000 | 5620 | 78.9 |

The peaks at 1.5 keV are below. A peak's place in LAK is the energy that has the same share of the electrons above it.

| Phase | Binding energy (eV) | In LAK (eV) | Height (b/eV per atom) | Made of |
| --- | --- | --- | --- | --- |
| TiO2 | 2.0 ± <0.1 | 2.0 | 95.6 | O p 43%, Ti p 31%, Ti s 12%, Ti d 10% |
| TiO2 | 4.3 ± <0.1 | 4.3 | 127 | O p 34%, Ti s 23%, Ti p 22%, Ti d 19% |
| TiO2 | 17.3 ± 0.6 | 17.9 | 1080 | O s 95% |
| TiO2 | 33.9 | none | 5670 | Ti p 100% |

### Se, a competing phase

In r²SCAN, on a 7×7×6 mesh, the highest filled level is at 2.4986 eV. The settings and the last cycles are below, and then, as a sample of VASP's projections, those of the highest filled band at the first k-point. The atoms are 3 Se, in that order.

```
ENCUT = 500
ISMEAR = 0
SIGMA = 0.03
METAGGA = R2SCAN
LORBIT = 1
RWIGS = 1.2

       N       E                     dE             d eps       ncg     rms          rms(c)
DAV:   5    -0.429236024196E+02   -0.65789E-05   -0.18640E-05  1536   0.359E-02    0.323E-03
DAV:   6    -0.429236017704E+02    0.64926E-06   -0.17445E-06  1136   0.849E-03
   1 F= -.42923602E+02 E0= -.42923602E+02  d E =-.219253E-20

band     9 # energy    2.04829383 # occ.  2.00000000
ion      s     py     pz     px    dxy    dyz    dz2    dxz  x2-y2    tot
    1  0.000  0.036  0.051  0.108  0.000  0.000  0.000  0.000  0.000  0.196
    2  0.000  0.145  0.051  0.000  0.000  0.000  0.000  0.000  0.000  0.196
    3  0.000  0.036  0.051  0.108  0.000  0.000  0.000  0.000  0.000  0.196
tot    0.000  0.217  0.154  0.217  0.000  0.000  0.000  0.000  0.000  0.589
```

In LAK, on a 7×7×6 mesh, the highest filled level is at 2.6879 eV. The settings and the last cycles are below, and then, as a sample of VASP's projections, those of the highest filled band at the first k-point. The atoms are 3 Se, in that order.

```
ENCUT = 500
ISMEAR = 0
SIGMA = 0.03
METAGGA = LAK
LORBIT = 1
RWIGS = 1.2

       N       E                     dE             d eps       ncg     rms          rms(c)
DAV:   5     0.450333511593E+02   -0.27900E-04   -0.45043E-05  1496   0.529E-02    0.376E-03
DAV:   6     0.450333506972E+02   -0.46214E-06   -0.13593E-06  1208   0.970E-03
   1 F= 0.45033351E+02 E0= 0.45033351E+02  d E =-.150772E-17

band     9 # energy    2.18071500 # occ.  2.00000000
ion      s     py     pz     px    dxy    dyz    dz2    dxz  x2-y2    tot
    1  0.000  0.036  0.051  0.108  0.000  0.000  0.000  0.000  0.000  0.195
    2  0.000  0.144  0.051  0.000  0.000  0.000  0.000  0.000  0.000  0.195
    3  0.000  0.036  0.051  0.108  0.000  0.000  0.000  0.000  0.000  0.195
tot    0.000  0.217  0.152  0.217  0.000  0.000  0.000  0.000  0.000  0.585
```

The filled states of r²SCAN, per eV and atom, summed from VASP's projections with a Gaussian of standard deviation 0.15 eV, and the two spectra in barns per eV and atom, are below. Rows with next to no filled states are left out.

| Binding energy (eV) | Se s | Se p | Se d | At 1.5 keV | At 6 keV |
| --- | --- | --- | --- | --- | --- |
| -0.4 | 0.000 | 0.001 | 0.000 | 9.14 | 0.259 |
| -0.2 | 0.001 | 0.011 | 0.000 | 37.4 | 1.06 |
| 0.0 | 0.004 | 0.059 | 0.001 | 103 | 2.88 |
| 0.2 | 0.010 | 0.174 | 0.004 | 195 | 5.44 |
| 0.4 | 0.013 | 0.238 | 0.006 | 285 | 7.88 |
| 0.6 | 0.011 | 0.281 | 0.006 | 376 | 10.3 |
| 0.8 | 0.014 | 0.433 | 0.009 | 466 | 12.7 |
| 1.0 | 0.014 | 0.454 | 0.010 | 520 | 14.1 |
| 1.2 | 0.013 | 0.428 | 0.010 | 548 | 14.8 |
| 1.4 | 0.016 | 0.502 | 0.013 | 585 | 15.9 |
| 1.6 | 0.020 | 0.511 | 0.013 | 624 | 17.1 |
| 1.8 | 0.026 | 0.555 | 0.016 | 641 | 17.7 |
| 2.0 | 0.028 | 0.554 | 0.017 | 588 | 16.3 |
| 2.2 | 0.018 | 0.369 | 0.011 | 446 | 12.4 |
| 2.4 | 0.010 | 0.174 | 0.005 | 294 | 8.22 |
| 2.6 | 0.012 | 0.153 | 0.004 | 209 | 5.96 |
| 2.8 | 0.012 | 0.144 | 0.004 | 175 | 5.05 |
| 3.0 | 0.010 | 0.104 | 0.003 | 171 | 4.95 |
| 3.2 | 0.009 | 0.108 | 0.002 | 241 | 6.93 |
| 3.4 | 0.026 | 0.347 | 0.005 | 384 | 11 |
| 3.6 | 0.035 | 0.493 | 0.007 | 468 | 13.3 |
| 3.8 | 0.021 | 0.311 | 0.004 | 426 | 12.1 |
| 4.0 | 0.021 | 0.267 | 0.004 | 355 | 10.1 |
| 4.2 | 0.019 | 0.233 | 0.004 | 326 | 9.34 |
| 4.4 | 0.019 | 0.250 | 0.004 | 351 | 10 |
| 4.6 | 0.025 | 0.343 | 0.007 | 421 | 11.9 |
| 4.8 | 0.023 | 0.383 | 0.008 | 521 | 14.6 |
| 5.0 | 0.026 | 0.569 | 0.012 | 618 | 17.1 |
| 5.2 | 0.022 | 0.603 | 0.013 | 629 | 17.2 |
| 5.4 | 0.014 | 0.446 | 0.009 | 520 | 14.1 |
| 5.6 | 0.008 | 0.268 | 0.006 | 373 | 10.1 |
| 5.8 | 0.005 | 0.222 | 0.005 | 256 | 6.86 |
| 6.0 | 0.002 | 0.132 | 0.003 | 158 | 4.22 |
| 6.2 | 0.000 | 0.041 | 0.001 | 74.7 | 1.98 |
| 6.4 | 0.000 | 0.004 | 0.000 | 24.1 | 0.637 |
| 9.6 | 0.004 | 0.000 | 0.000 | 13.5 | 0.788 |
| 9.8 | 0.020 | 0.001 | 0.000 | 34.7 | 2.03 |
| 10.0 | 0.044 | 0.001 | 0.000 | 69.2 | 4.03 |
| 10.2 | 0.083 | 0.003 | 0.000 | 115 | 6.69 |
| 10.4 | 0.119 | 0.005 | 0.000 | 168 | 9.76 |
| 10.6 | 0.154 | 0.007 | 0.001 | 235 | 13.6 |
| 10.8 | 0.227 | 0.011 | 0.001 | 323 | 18.7 |
| 11.0 | 0.333 | 0.018 | 0.002 | 396 | 22.9 |
| 11.2 | 0.314 | 0.018 | 0.002 | 404 | 23.4 |
| 11.4 | 0.239 | 0.016 | 0.002 | 362 | 20.9 |
| 11.6 | 0.250 | 0.016 | 0.002 | 304 | 17.5 |
| 11.8 | 0.134 | 0.009 | 0.001 | 245 | 14.1 |
| 12.0 | 0.127 | 0.010 | 0.001 | 236 | 13.5 |
| 12.2 | 0.234 | 0.018 | 0.003 | 263 | 15.1 |
| 12.4 | 0.190 | 0.015 | 0.002 | 250 | 14.3 |
| 12.6 | 0.140 | 0.011 | 0.001 | 189 | 10.8 |
| 12.8 | 0.050 | 0.004 | 0.000 | 150 | 8.59 |
| 13.0 | 0.076 | 0.006 | 0.001 | 211 | 12.1 |
| 13.2 | 0.337 | 0.026 | 0.004 | 315 | 18.1 |
| 13.4 | 0.276 | 0.021 | 0.003 | 293 | 16.8 |
| 13.6 | 0.040 | 0.003 | 0.000 | 178 | 10.2 |
| 13.8 | 0.036 | 0.002 | 0.000 | 162 | 9.29 |
| 14.0 | 0.221 | 0.015 | 0.002 | 259 | 14.9 |
| 14.2 | 0.316 | 0.022 | 0.003 | 307 | 17.7 |
| 14.4 | 0.137 | 0.010 | 0.001 | 252 | 14.5 |
| 14.6 | 0.089 | 0.006 | 0.001 | 224 | 12.9 |
| 14.8 | 0.232 | 0.014 | 0.002 | 276 | 15.9 |
| 15.0 | 0.256 | 0.015 | 0.002 | 322 | 18.6 |
| 15.2 | 0.208 | 0.012 | 0.002 | 346 | 20 |
| 15.4 | 0.282 | 0.015 | 0.002 | 403 | 23.3 |
| 15.6 | 0.353 | 0.017 | 0.002 | 487 | 28.3 |
| 15.8 | 0.459 | 0.021 | 0.003 | 525 | 30.5 |
| 16.0 | 0.360 | 0.015 | 0.002 | 449 | 26.1 |
| 16.2 | 0.197 | 0.007 | 0.001 | 291 | 17 |
| 16.4 | 0.077 | 0.003 | 0.000 | 143 | 8.35 |
| 16.6 | 0.013 | 0.000 | 0.000 | 51.2 | 2.99 |
| 16.8 | 0.001 | 0.000 | 0.000 | 12.3 | 0.721 |

The peaks at 1.5 keV are below. A peak's place in LAK is the energy that has the same share of the electrons above it.

| Phase | Binding energy (eV) | In LAK (eV) | Height (b/eV per atom) | Made of |
| --- | --- | --- | --- | --- |
| Se | 1.8 ± <0.1 | 1.8 | 641 | Se p 95% |
| Se | 3.6 ± <0.1 | 3.6 | 468 | Se p 92% |
| Se | 5.1 ± <0.1 | 5.1 | 639 | Se p 95% |
| Se | 11.1 ± 0.1 | 11.0 | 409 | Se s 95% |
| Se | 13.3 ± 0.1 | 13.2 | 325 | Se s 94% |
| Se | 14.2 ± 0.1 | 14.1 | 307 | Se s 94% |
| Se | 15.8 ± <0.1 | 15.8 | 525 | Se s 96% |

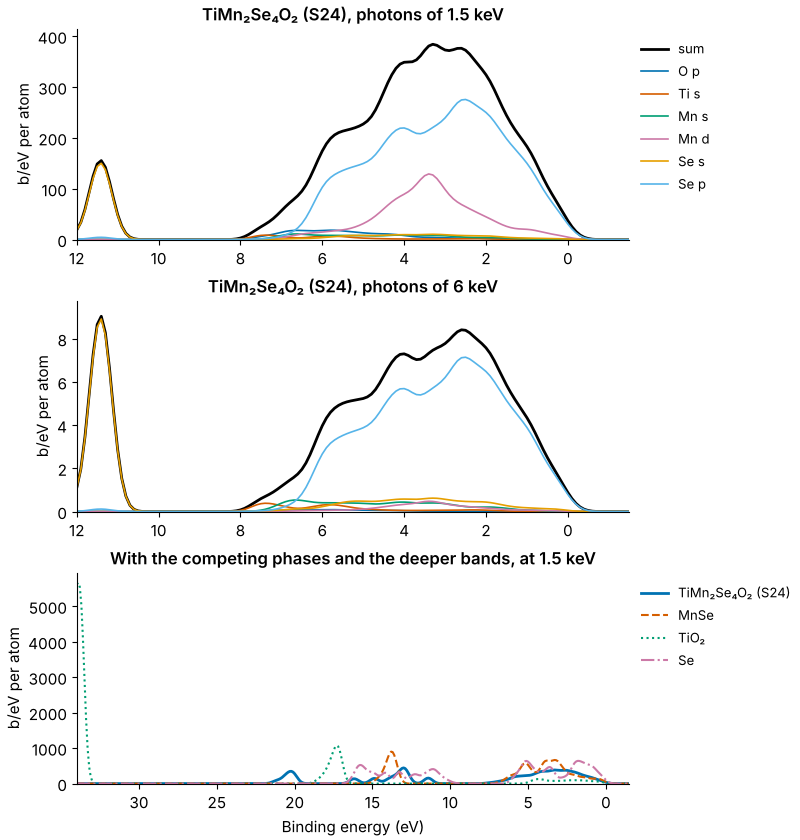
The valence photoemission of TiMn2Se4O2 (S24) in r²SCAN without spin–orbit coupling, by orbital at two photon energies, and beside its competing phases. Each crystal's energies are counted from its own valence top, or Fermi level if it has no gap, and lines are drawn 0.6 eV wide. The first two panels are scaled to the upper band, so a deeper peak may run off them.


Each is the whole time from the start to the converged result. Like runs can differ several times over from one machine to another.

```
```

